# Simulated properties of Lu2Cr3I12F3, polymorph S1 (part 1 of 2)

The nominal charges in Lu2Cr3I12F3 are Lu +3, Cr +3, I -1 and F -1. A structure search gave the polymorphs and their orderings their names. “The learned potential” is the interatomic potential of that search. PET-MAD and PET-OMat are open learned potentials, and are named wherever they're used. Our DFT code, like VASP, is a plane-wave DFT code. These logs supplement a report on the compound, whose other calculations supply the inputs that aren't derived here.

S1, an ordered state, as relaxed in r²SCAN+rVV10 with no U, in fractional coordinates:
C2/m; a 29.090, b 11.757, c 8.087, α 90.0, β 95.0, γ 90.0
Lu 8j 0.791 0.338 0.922
Cr 8j 0.601 0.331 0.301
Cr 4h 0.000 0.332 0.500
I 4i 0.800 0.500 0.209
I 8j 0.906 0.326 0.459
I 8j 0.696 0.687 0.366
I 4i 0.601 0.500 0.534
I 4i 0.606 0.500 0.071
I 8j 0.993 0.173 0.742
I 4i 0.501 0.000 0.733
I 8j 0.605 0.826 0.052
F 4i 0.782 0.500 0.802
F 8j 0.719 0.300 0.907
Lu has 6 I/F at 2.14–3.00 Å; Cr has 6 I at 2.71–2.76 Å.
By those neighbours, the Lu polyhedra share edges with one another and form chains; the Cr polyhedra share edges with one another and form chains. All the bonds between cations and anions together form sheets.

A calculation below may use another cell or other axes, or relax the structure again.

## Magnetism of Lu2Cr3I12F3, polymorph S1

The report has this polymorph's magnetic study, which fixed its Hubbard U as follows.

Our DFT code, linear response in r²SCAN+U, polymorph S1, in a first state, with U in = Cr 4.0 eV, cell repeated 1×1×1
Crystal: 40 atoms, lattice volume = 1377.724 Å³
Cr (atom 6 and its equivalents): n₀ = 4.6625, χ₀ = -0.3421 eV⁻¹, χ = -0.1487 eV⁻¹, U = 3.800 eV
Cr (atom 7 and its equivalents): n₀ = 4.6622, χ₀ = -0.3418 eV⁻¹, χ = -0.1488 eV⁻¹, U = 3.796 eV
Cr (atom 8 and its equivalents): n₀ = 4.6715, χ₀ = -0.3393 eV⁻¹, χ = -0.1483 eV⁻¹, U = 3.796 eV

Our DFT code, linear response in r²SCAN+U, polymorph S1, in the lowest state of that study, with U in = Cr 3.8 eV, cell repeated 1×1×1
Crystal: 40 atoms, lattice volume = 1377.724 Å³
Cr (atom 6 and its equivalents): n₀ = 4.6625, χ₀ = -0.3488 eV⁻¹, χ = -0.1504 eV⁻¹, U = 3.782 eV
Cr (atom 7 and its equivalents): n₀ = 4.6622, χ₀ = -0.3485 eV⁻¹, χ = -0.1504 eV⁻¹, U = 3.780 eV
Cr (atom 8 and its equivalents): n₀ = 4.6718, χ₀ = -0.3460 eV⁻¹, χ = -0.1499 eV⁻¹, U = 3.781 eV

U by element, polymorph S1. The U used comes from the state before the last search, as the mean over that element's sites, and the last column is how far it moves when recalculated in that search's lowest state
element  U used (eV)  from             change (eV)
Cr       3.8          linear response  -0.02

## The Hubbard U of Lu2Cr3I12F3, polymorph S1

Semilocal functionals spread the electrons of a partly filled d or f shell too far, because each electron partly repels itself. DFT+U adds a penalty on fractional occupations of that shell, and its strength U has to come from somewhere. Here it is calculated in two ways, in VASP 6.6.1 with r²SCAN.

The structure is polymorph S1. These are its lattice vectors in Å, and its atoms with their fractional coordinates:

```
   0.7113    0.0000   -8.0559
   0.0000  -11.7573    0.0000
 -14.5451    5.8786   -0.0098
1 F 0.1980 0.7180 0.4359
2 F 0.8020 0.2820 0.5641
3 F 0.0933 0.9811 0.5615
4 F 0.0933 0.5804 0.5615
5 F 0.9067 0.0189 0.4385
6 F 0.9067 0.4196 0.4385
7 Cr 0.6985 0.0673 0.7971
8 Cr 0.6985 0.7299 0.7971
9 Cr 0.5000 0.6679 1.0000
10 Cr 0.5000 0.3321 1.0000
11 Cr 0.3015 0.2701 0.2029
12 Cr 0.3015 0.9327 0.2029
13 I 0.7910 0.6995 0.3991
14 I 0.5414 0.7673 0.1871
15 I 0.6337 0.6171 0.6079
16 I 0.5414 0.4197 0.1871
17 I 0.6337 0.9908 0.6079
18 I 0.2090 0.3005 0.6009
19 I 0.3663 0.3829 0.3921
20 I 0.4586 0.2327 0.8129
21 I 0.3663 0.0092 0.3921
22 I 0.4586 0.5803 0.8129
23 I 0.4663 0.8988 0.7977
24 I 0.9289 0.8941 0.7881
25 I 0.2581 0.8344 0.0141
26 I 0.2581 0.1797 0.0141
27 I 0.2666 0.4994 0.9989
28 I 0.7334 0.5006 0.0011
29 I 0.9475 0.5690 0.7893
30 I 0.0525 0.4310 0.2107
31 I 0.9475 0.2203 0.7893
32 I 0.0525 0.7797 0.2107
33 I 0.0711 0.1059 0.2119
34 I 0.5337 0.1012 0.2023
35 I 0.7419 0.1656 0.9859
36 I 0.7419 0.8203 0.9859
37 Lu 0.0779 0.8710 0.4171
38 Lu 0.0779 0.5461 0.4171
39 Lu 0.9221 0.4539 0.5829
40 Lu 0.9221 0.1290 0.5829
```

### The U that matches a hybrid functional

A hybrid functional removes part of the same self-interaction error as a U does, with no parameter for each element. So one way to fix U is to ask at which value r²SCAN+U leaves the same moment on the open shell as HSE06 does. That moment measures how far the shell's electrons are shared with its neighbours. All these runs have the cell of 40 atoms, a 2×2×1 k-mesh and a cutoff of 500 eV, so that they can be compared directly. The U has Dudarev's form, in which it stands for U − J. Every run starts from the orbitals at U = 4 eV, directly or through its neighbours in U, and is restarted if it doesn't settle, sometimes from free atoms. The inputs shown are excerpts, and the cycles shown are the last start's last. HSE06 has PRECFOCK = Fast. In the tables of moments, ion 7 is Cr, ion 8 is Cr, ion 9 is Cr, ion 10 is Cr, ion 11 is Cr, ion 12 is Cr.

#### r²SCAN+U at U = 0 eV

```
DAV:  24    -0.921985014877E+03    0.25992E-03   -0.23238E-04  3664   0.303E-01    0.495E-02
DAV:  25    -0.921984995807E+03    0.19070E-04   -0.22502E-04  3744   0.117E-01
   1 F= -.92198500E+03 E0= -.92198500E+03  d E =-.432764E-19  mag=    18.0000

 magnetization (x)
# of ion       s       p       d       f       tot
    7        0.017   0.022   2.838   0.000   2.876
    8        0.017   0.022   2.838   0.000   2.876
    9        0.018   0.023   2.823   0.000   2.864
   10        0.018   0.023   2.823   0.000   2.864
   11        0.017   0.022   2.838   0.000   2.876
   12        0.017   0.022   2.838   0.000   2.876
```

| Spin | Highest filled level (eV) | Lowest empty level (eV) |
| --- | --- | --- |
| 1 | 1.9655 | 3.2631 |
| 2 | 1.7431 | 4.3926 |

The gap is 3.2631 − (1.9655) = 1.2976 eV.

#### r²SCAN+U at U = 2 eV

```
DAV:  29    -0.915221103123E+03    0.43498E-04   -0.86571E-05  2624   0.673E-02    0.957E-02
DAV:  30    -0.915221099039E+03    0.40844E-05   -0.33250E-05  2448   0.366E-02
   1 F= -.91522110E+03 E0= -.91522110E+03  d E =-.440070E-27  mag=    18.0000

 magnetization (x)
# of ion       s       p       d       f       tot
    7        0.018   0.023   2.938   0.000   2.979
    8        0.018   0.023   2.938   0.000   2.979
    9        0.019   0.024   2.926   0.000   2.969
   10        0.019   0.024   2.926   0.000   2.969
   11        0.018   0.023   2.938   0.000   2.979
   12        0.018   0.023   2.938   0.000   2.979
```

| Spin | Highest filled level (eV) | Lowest empty level (eV) |
| --- | --- | --- |
| 1 | 1.9347 | 3.2896 |
| 2 | 1.7550 | 4.8463 |

The gap is 3.2896 − (1.9347) = 1.3549 eV.

#### r²SCAN+U at U = 4 eV

```
ENCUT = 500
LASPH = True
LMAXMIX = 6
EDIFF = 3.9999999999999996e-05
ISMEAR = 0
SIGMA = 0.03
ISPIN = 2
LDAU = True
LDAUTYPE = 2
LDAUL = -1 2 -1 -1
LDAUU = 0 4 0 0
LDAUJ = 0 0 0 0
METAGGA = R2SCAN
ISTART = 0
ICHARG = 2
```

```
DAV:  22    -0.908918201962E+03    0.98279E-04   -0.37717E-04  4456   0.890E-02    0.833E-02
DAV:  23    -0.908918186414E+03    0.15547E-04   -0.89716E-05  3712   0.662E-02
   1 F= -.90891819E+03 E0= -.90891819E+03  d E =-.864197E-78  mag=    18.0001

 magnetization (x)
# of ion       s       p       d       f       tot
    7        0.019   0.024   3.016   0.000   3.059
    8        0.019   0.024   3.016   0.000   3.059
    9        0.019   0.025   3.005   0.000   3.050
   10        0.019   0.025   3.005   0.000   3.050
   11        0.019   0.024   3.016   0.000   3.059
   12        0.019   0.024   3.016   0.000   3.059
```

| Spin | Highest filled level (eV) | Lowest empty level (eV) |
| --- | --- | --- |
| 1 | 1.9264 | 3.3325 |
| 2 | 1.7661 | 5.2515 |

The gap is 3.3325 − (1.9264) = 1.4061 eV.

#### r²SCAN+U at U = 6 eV

```
DAV:  13    -0.903030361332E+03    0.46186E-04   -0.15818E-04  4040   0.729E-02    0.348E-02
DAV:  14    -0.903030338126E+03    0.23206E-04   -0.84627E-05  3288   0.571E-02
   1 F= -.90303034E+03 E0= -.90303034E+03  d E =-.221055E-50  mag=    18.0000

 magnetization (x)
# of ion       s       p       d       f       tot
    7        0.019   0.025   3.066   0.000   3.110
    8        0.019   0.025   3.066   0.000   3.110
    9        0.020   0.026   3.057   0.000   3.103
   10        0.020   0.026   3.057   0.000   3.103
   11        0.019   0.025   3.066   0.000   3.110
   12        0.019   0.025   3.066   0.000   3.110
```

| Spin | Highest filled level (eV) | Lowest empty level (eV) |
| --- | --- | --- |
| 1 | 1.9264 | 3.4022 |
| 2 | 1.7789 | 5.5893 |

The gap is 3.4022 − (1.9264) = 1.4758 eV.

#### r²SCAN+U at U = 8 eV

```
DAV:  13    -0.897525330333E+03    0.24712E-04   -0.50647E-04  4400   0.107E-01    0.266E-02
DAV:  14    -0.897525347668E+03   -0.17335E-04   -0.76414E-05  3224   0.907E-02
   1 F= -.89752535E+03 E0= -.89752535E+03  d E =-.569817E-31  mag=    18.0000

 magnetization (x)
# of ion       s       p       d       f       tot
    7        0.020   0.025   3.087   0.000   3.132
    8        0.020   0.025   3.087   0.000   3.132
    9        0.020   0.026   3.079   0.000   3.126
   10        0.020   0.026   3.079   0.000   3.126
   11        0.020   0.025   3.087   0.000   3.132
   12        0.020   0.025   3.087   0.000   3.132
```

| Spin | Highest filled level (eV) | Lowest empty level (eV) |
| --- | --- | --- |
| 1 | 1.9288 | 3.5004 |
| 2 | 1.7940 | 5.7272 |

The gap is 3.5004 − (1.9288) = 1.5716 eV.

#### r²SCAN+U at U = 10 eV

```
DAV:  13    -0.892392123877E+03    0.12259E-03   -0.58407E-04  5168   0.154E-01    0.709E-02
DAV:  14    -0.892392135020E+03   -0.11142E-04   -0.23324E-04  3912   0.888E-02
   1 F= -.89239214E+03 E0= -.89239214E+03  d E =-.897859E-20  mag=    18.0000

 magnetization (x)
# of ion       s       p       d       f       tot
    7        0.020   0.025   3.079   0.000   3.124
    8        0.020   0.025   3.079   0.000   3.124
    9        0.020   0.026   3.072   0.000   3.118
   10        0.020   0.026   3.072   0.000   3.118
   11        0.020   0.025   3.079   0.000   3.124
   12        0.020   0.025   3.079   0.000   3.124
```

| Spin | Highest filled level (eV) | Lowest empty level (eV) |
| --- | --- | --- |
| 1 | 1.9341 | 3.6283 |
| 2 | 1.8145 | 5.7936 |

The gap is 3.6283 − (1.9341) = 1.6942 eV.

#### HSE06

```
ENCUT = 500
LASPH = True
LMAXMIX = 6
EDIFF = 0.00015999999999999999
ISMEAR = 0
SIGMA = 0.03
ISPIN = 2
GGA = PE
LHFCALC = True
HFSCREEN = 0.20787
PRECFOCK = Fast
ISTART = 1
ICHARG = 0
```

```
DAV:   4    -0.233609153301E+03    0.17146E-03   -0.16636E-04  3048   0.115E-01    0.608E-02
DAV:   5    -0.233609040761E+03    0.11254E-03   -0.21273E-04  2928   0.105E-01
   1 F= -.23360904E+03 E0= -.23360904E+03  d E =-.431940E-17  mag=    18.0000

 magnetization (x)
# of ion       s       p       d       f       tot
    7        0.015   0.021   2.938   0.000   2.974
    8        0.015   0.021   2.938   0.000   2.974
    9        0.015   0.022   2.926   0.000   2.964
   10        0.015   0.022   2.926   0.000   2.964
   11        0.015   0.021   2.938   0.000   2.974
   12        0.015   0.021   2.938   0.000   2.974
```

| Spin | Highest filled level (eV) | Lowest empty level (eV) |
| --- | --- | --- |
| 1 | 1.5764 | 3.4833 |
| 2 | 1.3786 | 4.9678 |

The gap is 3.4833 − (1.5764) = 1.9069 eV.

#### Matching

HSE06's gap is 1.9069 eV, and the scan's gaps run from 1.2976 to 1.6942 eV. No two neighbouring runs with a gap and HSE06's spin state lie on either side of it, so the gap fixes no U.

Cr's mean moment is 2.9340 μB in HSE06, and 2.8330 and 2.9340 at U = 0 and 2 eV. So U = 0 + 2 × (2.9340 − 2.8330) / (2.9340 − 2.8330) = 2.00 eV. Atom by atom the same working gives 2.00, 2.00, 2.00, 2.00, 2.00, 2.00, and those that match have a standard deviation of 0.00 eV. The moment changes by 0.0505 μB per eV there, so its last printed digit is worth 0.02 eV. In quadrature these give ± 0.02 eV, which is numerical only.

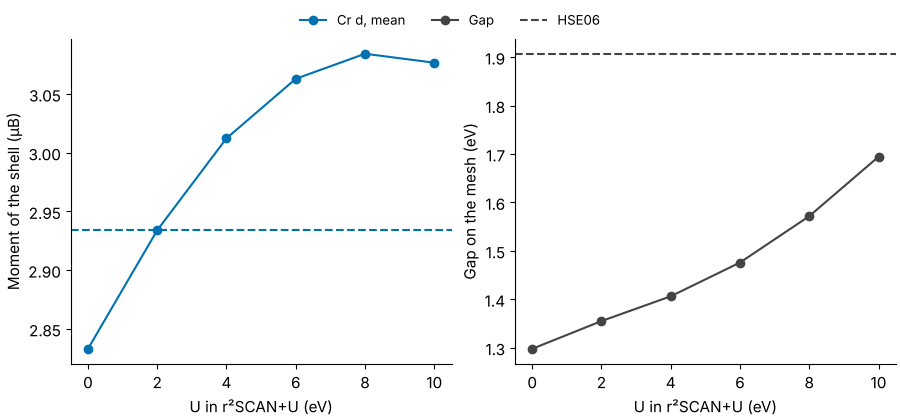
The open shell's moment (left) and the gap (right) in r²SCAN+U against U. The dashed lines are HSE06's values on the same cell and k-mesh.

### Linear response

The exact energy is straight between whole numbers of electrons, and a semilocal functional's is curved. DFT+U assumes that the same should hold for one shell. Linear response measures that curvature. The levels of one atom's shell are lowered by a small amount α, and the shell's electrons N are counted. With the density held the answer is χ₀ = dN/dα, which comes from the orbitals mixing anew, and in a metal also from their refilling. Once the density is self-consistent it is χ, which the electrons' repulsion has made smaller. Then U = 1/χ − 1/χ₀. In VASP the shift is LDAUTYPE = 3, whose LDAUU and LDAUJ lower the two spins' levels. It can't be joined with a U, so the state that answers is plain r²SCAN's. A meta-GGA's potential depends on the kinetic-energy density too, so that is held along with the density. The occupation matrices are held with them, which is why the bare count is read from the table of charges. Only the shifted atom's own answer is inverted, and not the matrix over all sites.

#### Cr (atom 7), in a cell of 40 atoms

The cell is the primitive one, which puts the shifted atom's nearest image 8.09 Å away, and the k-mesh is 2×2×1. The shifted atom is made a species of its own, so these outputs number the ions anew, with it as ion 1. Of the other Cr, ion 36 lies 3.97 Å from it, ion 37 lies 6.82 Å from it, ion 38 lies 3.98 Å from it, ion 39 lies 6.96 Å from it, ion 40 lies 8.01 Å from it.

The main lines of the ground state's input and its cycles, both from its last start if it needed several, the shell's occupation matrix for each spin, and the charges and moments:

```
ENCUT = 500
LASPH = True
LMAXMIX = 6
EDIFF = 8e-07
ISMEAR = 0
SIGMA = 0.03
ISPIN = 2
METAGGA = R2SCAN
LDAU = True
LDAUTYPE = 3
LDAUL = 2 -1 -1 -1 2
LDAUU = 0 0 0 0 0
LDAUJ = 0 0 0 0 0
ISTART = 0
ICHARG = 2
```

```
       N       E                     dE             d eps       ncg     rms          rms(c)
DAV:   1     0.849753012420E+04    0.84975E+04   -0.10613E+05  6440   0.296E+03
DAV:   2     0.263340109638E+04   -0.58641E+04   -0.51986E+04  5528   0.139E+03
DAV:   3    -0.634812027033E+02   -0.26969E+04   -0.25572E+04  6440   0.657E+02
DAV:   4    -0.843144357324E+03   -0.77966E+03   -0.72939E+03  7440   0.373E+02
DAV:   5    -0.100256824694E+04   -0.15942E+03   -0.15359E+03  7408   0.227E+02
DAV:   6    -0.102392468694E+04   -0.21356E+02   -0.20543E+02  7760   0.603E+01    0.519E+01
DAV:   7    -0.917674055498E+03    0.10625E+03   -0.15068E+02  7064   0.789E+01    0.287E+01
DAV:   8    -0.920149746033E+03   -0.24757E+01   -0.36915E+01  7560   0.299E+01    0.214E+01
DAV:   9    -0.921090409950E+03   -0.94066E+00   -0.11566E+01  7248   0.298E+01    0.133E+01
DAV:  10    -0.921610912107E+03   -0.52050E+00   -0.75756E+00  7488   0.179E+01    0.691E+00
DAV:  11    -0.921895756703E+03   -0.28484E+00   -0.35099E+00  6696   0.143E+01    0.476E+00
DAV:  12    -0.921882316276E+03    0.13440E-01   -0.19560E+00  7032   0.130E+01    0.198E+00
DAV:  13    -0.921964590482E+03   -0.82274E-01   -0.88939E-01  6864   0.619E+00    0.143E+00
DAV:  14    -0.921974716817E+03   -0.10126E-01   -0.25532E-01  7432   0.228E+00    0.129E+00
DAV:  15    -0.921983032721E+03   -0.83159E-02   -0.12863E-01  7416   0.124E+00    0.114E+00
DAV:  16    -0.921979773374E+03    0.32593E-02   -0.18521E-02  6688   0.163E+00    0.433E-01
DAV:  17    -0.921981646973E+03   -0.18736E-02   -0.25592E-02  7016   0.772E-01    0.283E-01
DAV:  18    -0.921981676256E+03   -0.29283E-04   -0.10088E-02  6632   0.784E-01    0.222E-01
DAV:  19    -0.921981666251E+03    0.10004E-04   -0.45221E-03  6704   0.342E-01    0.150E-01
DAV:  20    -0.921981488319E+03    0.17793E-03   -0.25261E-03  7288   0.190E-01    0.851E-02
DAV:  21    -0.921981377264E+03    0.11105E-03   -0.41242E-04  6640   0.132E-01    0.474E-02
DAV:  22    -0.921981245776E+03    0.13149E-03   -0.18662E-04  6800   0.811E-02    0.283E-02
DAV:  23    -0.921981234004E+03    0.11773E-04   -0.60632E-05  6200   0.684E-02    0.222E-02
DAV:  24    -0.921981216792E+03    0.17212E-04   -0.46818E-05  6312   0.343E-02    0.131E-02
DAV:  25    -0.921981209909E+03    0.68825E-05   -0.32317E-05  5080   0.258E-02    0.988E-03
DAV:  26    -0.921981188072E+03    0.21838E-04   -0.80267E-06  4200   0.217E-02    0.542E-03
DAV:  27    -0.921981151287E+03    0.36785E-04   -0.60813E-06  4808   0.138E-02    0.298E-03
DAV:  28    -0.921981144830E+03    0.64568E-05   -0.23503E-06  3976   0.108E-02    0.241E-03
DAV:  29    -0.921981147393E+03   -0.25633E-05   -0.63606E-07  2968   0.997E-03    0.147E-03
DAV:  30    -0.921981146042E+03    0.13514E-05   -0.58281E-07  2968   0.931E-03    0.114E-03
DAV:  31    -0.921981146840E+03   -0.79811E-06   -0.73256E-07  3000   0.695E-03
   1 F= -.92198115E+03 E0= -.92198115E+03  d E =-.179858E-32  mag=    17.9999
```

```
spin component  1
  0.8384  0.0724 -0.0126  0.0112  0.0242
  0.0724  0.3557 -0.0073 -0.0116  0.0046
 -0.0126 -0.0073  0.7338  0.0648  0.2027
  0.0112 -0.0116  0.0648  0.8136 -0.1140
  0.0242  0.0046  0.2027 -0.1140  0.4936
spin component  2
  0.0279 -0.0189  0.0028 -0.0019 -0.0068
 -0.0189  0.1558  0.0012  0.0037  0.0003
  0.0028  0.0012  0.0533 -0.0175 -0.0512
 -0.0019  0.0037 -0.0175  0.0326  0.0288
 -0.0068  0.0003 -0.0512  0.0288  0.1128
```

```
 total charge
# of ion       s       p       d       f       tot
    1        2.073   6.050   3.593   0.005  11.721
   36        2.073   6.050   3.593   0.005  11.721
   37        2.074   6.053   3.595   0.005  11.728
   38        2.074   6.053   3.595   0.005  11.728
   39        2.073   6.050   3.593   0.005  11.721
   40        2.073   6.050   3.593   0.005  11.721

 magnetization (x)
# of ion       s       p       d       f       tot
    1        0.017   0.022   2.838   0.000   2.876
   36        0.017   0.022   2.838   0.000   2.876
   37        0.018   0.023   2.823   0.000   2.864
   38        0.018   0.023   2.823   0.000   2.864
   39        0.017   0.022   2.838   0.000   2.876
   40        0.017   0.022   2.838   0.000   2.876
```

The two traces add to 3.2351 + 0.3824 = 3.6175 d electrons. The table of charges is a slightly different projection, and has 3.593. A run with the density held has this input, and a self-consistent one ICHARG = 1 in place of 11:

```
ENCUT = 500
LASPH = True
LMAXMIX = 6
EDIFF = 8e-07
ISMEAR = 0
SIGMA = 0.03
ISPIN = 2
METAGGA = R2SCAN
LDAU = True
LDAUTYPE = 3
LDAUL = 2 -1 -1 -1 2
LDAUU = 0.4 0.0 0.0 0.0 0.0
LDAUJ = 0.4 0.0 0.0 0.0 0.0
ISTART = 1
ICHARG = 11
```

With the density held, and LDAUU = 0 and LDAUJ = 0, which should give back the ground state:

```
DAV:   5    -0.921981146650E+03   -0.13875E-07   -0.14026E-07  2504   0.406E-03
DAV:   6    -0.921981146662E+03   -0.11947E-07   -0.11736E-07  2480   0.302E-03
   1 F= -.92198115E+03 E0= -.92198115E+03  d E =-.153173E-30  mag=    17.9999

 total charge
# of ion       s       p       d       f       tot
    1        2.073   6.050   3.593   0.005  11.721
   36        2.073   6.050   3.593   0.005  11.721
   37        2.074   6.053   3.595   0.005  11.728
   38        2.074   6.053   3.595   0.005  11.728
   39        2.073   6.050   3.593   0.005  11.721
   40        2.073   6.050   3.593   0.005  11.721

 magnetization (x)
# of ion       s       p       d       f       tot
    1        0.017   0.022   2.838   0.000   2.876
   36        0.017   0.022   2.838   0.000   2.876
   37        0.018   0.023   2.823   0.000   2.864
   38        0.018   0.023   2.823   0.000   2.864
   39        0.017   0.022   2.838   0.000   2.876
   40        0.017   0.022   2.838   0.000   2.876
```

With the density held, and LDAUU = 0.4 and LDAUJ = 0.4:

```
DAV:   5    -0.923456504669E+03   -0.28262E-06   -0.28267E-06  3040   0.125E-02
DAV:   6    -0.923456504808E+03   -0.13883E-06   -0.13875E-06  2904   0.109E-02
   1 F= -.92345650E+03 E0= -.92345650E+03  d E =-.208171E-31  mag=    17.9999

 total charge
# of ion       s       p       d       f       tot
    1        2.073   6.050   3.736   0.005  11.864
   36        2.073   6.050   3.592   0.005  11.719
   37        2.074   6.053   3.595   0.005  11.728
   38        2.074   6.053   3.594   0.005  11.727
   39        2.073   6.050   3.593   0.005  11.721
   40        2.073   6.050   3.593   0.005  11.721

 magnetization (x)
# of ion       s       p       d       f       tot
    1        0.017   0.022   2.888   0.000   2.927
   36        0.017   0.022   2.837   0.000   2.875
   37        0.018   0.023   2.823   0.000   2.864
   38        0.018   0.023   2.823   0.000   2.863
   39        0.017   0.022   2.837   0.000   2.876
   40        0.017   0.022   2.837   0.000   2.876
```

With the density held, and LDAUU = -0.4 and LDAUJ = -0.4:

```
DAV:   5    -0.920561077209E+03   -0.29150E-06   -0.29164E-06  3072   0.123E-02
DAV:   6    -0.920561077350E+03   -0.14113E-06   -0.14112E-06  2888   0.111E-02
   1 F= -.92056108E+03 E0= -.92056108E+03  d E =-.533250E-29  mag=    17.9999

 total charge
# of ion       s       p       d       f       tot
    1        2.073   6.050   3.461   0.005  11.589
   36        2.073   6.050   3.595   0.005  11.722
   37        2.074   6.053   3.596   0.005  11.729
   38        2.074   6.053   3.597   0.005  11.730
   39        2.073   6.050   3.594   0.005  11.721
   40        2.073   6.050   3.593   0.005  11.721

 magnetization (x)
# of ion       s       p       d       f       tot
    1        0.017   0.022   2.785   0.000   2.824
   36        0.017   0.022   2.839   0.000   2.878
   37        0.018   0.023   2.824   0.000   2.864
   38        0.018   0.023   2.825   0.000   2.865
   39        0.017   0.022   2.838   0.000   2.877
   40        0.017   0.022   2.838   0.000   2.876
```

Self-consistent, with LDAUU = 0.4 and LDAUJ = 0.4:

```
DAV:   9    -0.923434752745E+03    0.16802E-06   -0.70918E-07  3200   0.148E-02    0.278E-03
DAV:  10    -0.923434753306E+03   -0.56063E-06   -0.10638E-06  2952   0.111E-02
   1 F= -.92343475E+03 E0= -.92343475E+03  d E =-.509689E-30  mag=    18.0000

spin component  1
  0.8400  0.0710 -0.0123  0.0109  0.0238
  0.0710  0.3666 -0.0071 -0.0114  0.0045
 -0.0123 -0.0071  0.7373  0.0636  0.1988
  0.0109 -0.0114  0.0636  0.8156 -0.1118
  0.0238  0.0045  0.1988 -0.1118  0.5020
spin component  2
  0.0284 -0.0193  0.0029 -0.0019 -0.0070
 -0.0193  0.1586  0.0012  0.0038  0.0003
  0.0029  0.0012  0.0543 -0.0178 -0.0521
 -0.0019  0.0038 -0.0178  0.0332  0.0293
 -0.0070  0.0003 -0.0521  0.0293  0.1148
```

The traces are 3.2615 + 0.3893 = 3.6508.

Self-consistent, with LDAUU = -0.4 and LDAUJ = -0.4:

```
DAV:  10    -0.920540860352E+03    0.97893E-06   -0.81653E-07  3000   0.830E-03    0.105E-03
DAV:  11    -0.920540860020E+03    0.33178E-06   -0.47924E-07  2832   0.781E-03
   1 F= -.92054086E+03 E0= -.92054086E+03  d E =-.422898E-23  mag=    18.0000

spin component  1
  0.8368  0.0739 -0.0128  0.0114  0.0247
  0.0739  0.3450 -0.0075 -0.0118  0.0047
 -0.0128 -0.0075  0.7303  0.0660  0.2065
  0.0114 -0.0118  0.0660  0.8116 -0.1162
  0.0247  0.0047  0.2065 -0.1162  0.4852
spin component  2
  0.0273 -0.0186  0.0028 -0.0018 -0.0067
 -0.0186  0.1530  0.0012  0.0037  0.0003
  0.0028  0.0012  0.0523 -0.0171 -0.0503
 -0.0018  0.0037 -0.0171  0.0320  0.0283
 -0.0067  0.0003 -0.0503  0.0283  0.1108
```

The traces are 3.2089 + 0.3754 = 3.5843.

With the density held, and LDAUU = 0.2 and LDAUJ = 0.2:

```
DAV:   5    -0.922711645240E+03   -0.18151E-06   -0.18147E-06  2912   0.123E-02
DAV:   6    -0.922711645356E+03   -0.11594E-06   -0.11623E-06  2776   0.848E-03
   1 F= -.92271165E+03 E0= -.92271165E+03  d E =-.495305E-31  mag=    17.9999

 total charge
# of ion       s       p       d       f       tot
    1        2.073   6.050   3.663   0.005  11.791
   36        2.073   6.050   3.593   0.005  11.720
   37        2.074   6.053   3.595   0.005  11.728
   38        2.074   6.053   3.595   0.005  11.728
   39        2.073   6.050   3.593   0.005  11.721
   40        2.073   6.050   3.593   0.005  11.721

 magnetization (x)
# of ion       s       p       d       f       tot
    1        0.017   0.022   2.863   0.000   2.902
   36        0.017   0.022   2.837   0.000   2.876
   37        0.018   0.023   2.823   0.000   2.864
   38        0.018   0.023   2.823   0.000   2.864
   39        0.017   0.022   2.838   0.000   2.876
   40        0.017   0.022   2.837   0.000   2.876
```

With the density held, and LDAUU = -0.2 and LDAUJ = -0.2:

```
DAV:   5    -0.921264466881E+03   -0.19482E-06   -0.19516E-06  2840   0.121E-02
DAV:   6    -0.921264467003E+03   -0.12216E-06   -0.12198E-06  2792   0.918E-03
   1 F= -.92126447E+03 E0= -.92126447E+03  d E =-.688789E-30  mag=    17.9999

 total charge
# of ion       s       p       d       f       tot
    1        2.073   6.050   3.526   0.005  11.653
   36        2.073   6.050   3.594   0.005  11.722
   37        2.074   6.053   3.596   0.005  11.729
   38        2.074   6.053   3.596   0.005  11.729
   39        2.073   6.050   3.593   0.005  11.721
   40        2.073   6.050   3.593   0.005  11.721

 magnetization (x)
# of ion       s       p       d       f       tot
    1        0.017   0.022   2.811   0.000   2.850
   36        0.017   0.022   2.838   0.000   2.877
   37        0.018   0.023   2.824   0.000   2.864
   38        0.018   0.023   2.824   0.000   2.865
   39        0.017   0.022   2.838   0.000   2.877
   40        0.017   0.022   2.838   0.000   2.876
```

Self-consistent, with LDAUU = 0.2 and LDAUJ = 0.2:

```
DAV:   9    -0.922706282097E+03    0.17985E-06   -0.54411E-07  2992   0.933E-03    0.168E-03
DAV:  10    -0.922706282403E+03   -0.30555E-06   -0.48974E-07  2528   0.720E-03
   1 F= -.92270628E+03 E0= -.92270628E+03  d E =-.971846E-30  mag=    18.0000

spin component  1
  0.8392  0.0717 -0.0125  0.0110  0.0240
  0.0717  0.3612 -0.0072 -0.0115  0.0046
 -0.0125 -0.0072  0.7356  0.0642  0.2008
  0.0110 -0.0115  0.0642  0.8146 -0.1129
  0.0240  0.0046  0.2008 -0.1129  0.4978
spin component  2
  0.0281 -0.0191  0.0029 -0.0019 -0.0069
 -0.0191  0.1572  0.0012  0.0038  0.0003
  0.0029  0.0012  0.0538 -0.0176 -0.0516
 -0.0019  0.0038 -0.0176  0.0329  0.0290
 -0.0069  0.0003 -0.0516  0.0290  0.1138
```

The traces are 3.2484 + 0.3858 = 3.6342.

Self-consistent, with LDAUU = -0.2 and LDAUJ = -0.2:

```
DAV:   9    -0.921259343310E+03    0.33312E-06   -0.39562E-07  2960   0.759E-03    0.176E-03
DAV:  10    -0.921259342866E+03    0.44443E-06   -0.41282E-07  2528   0.526E-03
   1 F= -.92125934E+03 E0= -.92125934E+03  d E =-.280460E-26  mag=    18.0000

spin component  1
  0.8376  0.0732 -0.0127  0.0113  0.0244
  0.0732  0.3504 -0.0074 -0.0117  0.0047
 -0.0127 -0.0074  0.7320  0.0654  0.2046
  0.0113 -0.0117  0.0654  0.8126 -0.1151
  0.0244  0.0047  0.2046 -0.1151  0.4894
spin component  2
  0.0276 -0.0188  0.0028 -0.0018 -0.0068
 -0.0188  0.1544  0.0012  0.0037  0.0003
  0.0028  0.0012  0.0528 -0.0173 -0.0507
 -0.0018  0.0037 -0.0173  0.0323  0.0285
 -0.0068  0.0003 -0.0507  0.0285  0.1118
```

The traces are 3.2220 + 0.3789 = 3.6009.

With the density held, and LDAUU = 0.4 and LDAUJ = -0.4:

```
DAV:   5    -0.923149751639E+03   -0.27814E-06   -0.27827E-06  3040   0.126E-02
DAV:   6    -0.923149751776E+03   -0.13722E-06   -0.13708E-06  2856   0.105E-02
   1 F= -.92314975E+03 E0= -.92314975E+03  d E =-.136867E-31  mag=    17.9999

 total charge
# of ion       s       p       d       f       tot
    1        2.073   6.050   3.650   0.005  11.778
   36        2.073   6.050   3.592   0.005  11.720
   37        2.074   6.053   3.595   0.005  11.728
   38        2.074   6.053   3.594   0.005  11.727
   39        2.073   6.050   3.593   0.005  11.721
   40        2.073   6.050   3.593   0.005  11.721

 magnetization (x)
# of ion       s       p       d       f       tot
    1        0.017   0.022   2.974   0.000   3.013
   36        0.017   0.022   2.836   0.000   2.875
   37        0.018   0.023   2.823   0.000   2.864
   38        0.018   0.023   2.822   0.000   2.863
   39        0.017   0.022   2.837   0.000   2.876
   40        0.017   0.022   2.837   0.000   2.876
```

With the density held, and LDAUU = -0.4 and LDAUJ = 0.4:

```
DAV:   5    -0.920867830239E+03   -0.29636E-06   -0.29605E-06  3072   0.123E-02
DAV:   6    -0.920867830381E+03   -0.14236E-06   -0.14278E-06  2936   0.114E-02
   1 F= -.92086783E+03 E0= -.92086783E+03  d E =-.795739E-29  mag=    17.9999

 total charge
# of ion       s       p       d       f       tot
    1        2.073   6.050   3.547   0.005  11.675
   36        2.073   6.050   3.594   0.005  11.722
   37        2.074   6.053   3.596   0.005  11.729
   38        2.074   6.053   3.596   0.005  11.729
   39        2.073   6.050   3.593   0.005  11.721
   40        2.073   6.050   3.593   0.005  11.721

 magnetization (x)
# of ion       s       p       d       f       tot
    1        0.017   0.022   2.699   0.000   2.738
   36        0.017   0.022   2.839   0.000   2.878
   37        0.018   0.023   2.824   0.000   2.864
   38        0.018   0.023   2.825   0.000   2.865
   39        0.017   0.022   2.838   0.000   2.877
   40        0.017   0.022   2.838   0.000   2.877
```

Self-consistent, with LDAUU = 0.4 and LDAUJ = -0.4:

```
DAV:  11    -0.923161199036E+03   -0.15406E-05   -0.50653E-07  2904   0.628E-03    0.133E-03
DAV:  12    -0.923161199821E+03   -0.78493E-06   -0.33325E-07  2768   0.711E-03
   1 F= -.92316120E+03 E0= -.92316120E+03  d E =-.242763E-29  mag=    18.0000

spin component  1
  0.8426  0.0660 -0.0115  0.0102  0.0221
  0.0660  0.4018 -0.0065 -0.0107  0.0042
 -0.0115 -0.0065  0.7469  0.0593  0.1852
  0.0102 -0.0107  0.0593  0.8199 -0.1042
  0.0221  0.0042  0.1852 -0.1042  0.5281
spin component  2
  0.0224 -0.0148  0.0022 -0.0015 -0.0052
 -0.0148  0.1218  0.0009  0.0029  0.0003
  0.0022  0.0009  0.0421 -0.0135 -0.0395
 -0.0015  0.0029 -0.0135  0.0261  0.0222
 -0.0052  0.0003 -0.0395  0.0222  0.0882
```

The traces are 3.3393 + 0.3006 = 3.6399.

Self-consistent, with LDAUU = -0.4 and LDAUJ = 0.4:

```
DAV:   9    -0.920886660449E+03   -0.36014E-05   -0.28160E-06  3936   0.131E-02    0.481E-03
DAV:  10    -0.920886660748E+03   -0.29977E-06   -0.10777E-06  3208   0.999E-03
   1 F= -.92088666E+03 E0= -.92088666E+03  d E =-.604079E-29  mag=    18.0000

spin component  1
  0.8323  0.0801 -0.0137  0.0123  0.0267
  0.0801  0.2998 -0.0082 -0.0126  0.0052
 -0.0137 -0.0082  0.7172  0.0713  0.2235
  0.0123 -0.0126  0.0713  0.8052 -0.1257
  0.0267  0.0052  0.2235 -0.1257  0.4514
spin component  2
  0.0353 -0.0248  0.0038 -0.0023 -0.0092
 -0.0248  0.2034  0.0017  0.0048  0.0001
  0.0038  0.0017  0.0688 -0.0232 -0.0679
 -0.0023  0.0048 -0.0232  0.0415  0.0381
 -0.0092  0.0001 -0.0679  0.0381  0.1476
```

The traces are 3.1059 + 0.4966 = 3.6025.

For shifts of ±0.4 eV, χ₀ = (3.736 − 3.461) / 0.8 = 0.34375 and χ = (3.6508 − 3.5843) / 0.8 = 0.08313 electrons per eV. So U = 1/χ − 1/χ₀ = 12.03 − 2.91 = 9.12 eV, which the rounding of the printed numbers leaves uncertain by 0.02.

The energy falls by Nα + χα²/2, so the last cycles' energies give the same quantities by another road: χ₀ = (2 × (-921.9811467) − (-923.4565048) − (-920.5610774)) / 0.4² = 0.34556, and χ = (2 × (-921.9811468) − (-923.4347533) − (-920.5408600)) / 0.4² = 0.08325. From these U = 9.12 eV.

For shifts of ±0.2 eV, χ₀ = (3.663 − 3.526) / 0.4 = 0.34250 and χ = (3.6342 − 3.6009) / 0.4 = 0.08325 electrons per eV. So U = 1/χ − 1/χ₀ = 12.01 − 2.92 = 9.09 eV, which the rounding of the printed numbers leaves uncertain by 0.05.

The energy falls by Nα + χα²/2, so the last cycles' energies give the same quantities by another road: χ₀ = (2 × (-921.9811467) − (-922.7116454) − (-921.2644670)) / 0.2² = 0.34548, and χ = (2 × (-921.9811468) − (-922.7062824) − (-921.2593429)) / 0.2² = 0.08329. From these U = 9.11 eV.

For Hund's J the two spins are counted apart. With the density held they are half the sum and half the difference of the charge and the moment.

| Run | Lowering of ↑ (eV) | Of ↓ (eV) | ↑ electrons | ↓ electrons |
| --- | --- | --- | --- | --- |
| bare | 0.4 | 0.4 | 3.3120 | 0.4240 |
| bare | -0.4 | -0.4 | 3.1230 | 0.3380 |
| bare | 0.4 | -0.4 | 3.3120 | 0.3380 |
| bare | -0.4 | 0.4 | 3.1230 | 0.4240 |
| screened | 0.4 | 0.4 | 3.2615 | 0.3893 |
| screened | -0.4 | -0.4 | 3.2089 | 0.3754 |
| screened | 0.4 | -0.4 | 3.3393 | 0.3006 |
| screened | -0.4 | 0.4 | 3.1059 | 0.4966 |

Half the sum of the two kinds of shift's slopes is the answer to ↑ alone, and half their difference that to ↓ alone. With a row for each spin that answers and a column for each that is shifted, χ₀ = [[0.2363, 0.0000], [0.0000, 0.1075]] and χ = [[0.1788, -0.1130], [-0.1138, 0.1312]]. Then f = χ⁻¹ − χ₀⁻¹ = [[8.16, 10.67], [10.75, 7.58]] eV, and J = (f↑↓ + f↓↑ − f↑↑ − f↓↓) / 4 = 1.42 eV. With no numerical error f↑↓ and f↓↑ would be equal. That formula weighs the two spins equally. Under opposite shifts they really change by a = 0.2918 and b = -0.2450 per eV, and with those weights J = −((f↑↑ − f↓↑)a + (f↑↓ − f↓↓)b) / (2(a − b)) = 1.41 eV. The latter is the one quoted, and moving the printed numbers at random by their rounding moves it by 0.006 eV.

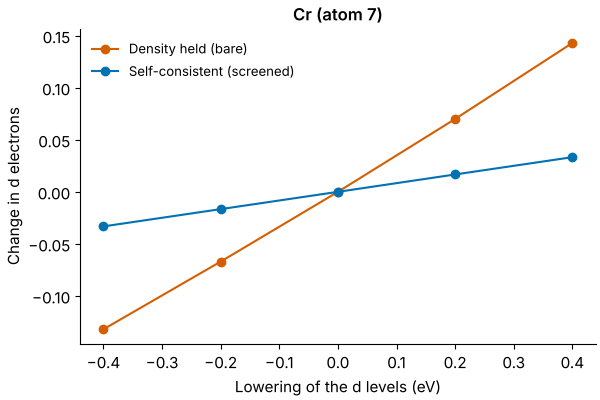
The electrons that one atom's shell gains as its levels are lowered, in the cell of 40 atoms. U is the inverse slope of the screened line less that of the bare one.

#### Results of the linear response

Cr (atom 7) has U = 9.12 eV in the cell of 40 atoms, from the counts. Its errors are 0.02 eV from the printed digits, 0.00 eV from the difference between counts and energies, 0.01 eV from halving the shift (by the energies), or 0.02 eV in quadrature. Its J is 1.41 ± 0.01 eV, with 0.01 from the printed digits, 0.01 from the weighting of the spins.

### The U that is adopted

All of this crystal's polymorphs share one U for each element, so that their results can be compared. It was fixed on polymorph S1, and is rounded to 0.1 eV. Cr takes the U that matches HSE06's moment, since a d shell's sharing of electrons with its neighbours sets bond lengths and magnetic couplings.

| Element | U (eV) | Fixed by |
| --- | --- | --- |
| Cr | 2.0 | HSE06's moment |


```
```

### Limits

The open shells' moments start parallel. That need not be the lowest spin order, so gaps in another order or on another k-mesh will differ. There is no spin–orbit coupling, and the atoms are held where r²SCAN+rVV10 put them. The runs leave out rVV10. A U belongs to the projectors on which it acts, here those of VASP's Cr_sv_GW, and doesn't carry over to another code or another PAW file. Only the atoms named were shifted. Any other kind of site may answer differently, which the errors leave out. A matched U is a fit to HSE06, and the linear response's is a curvature of r²SCAN's energy, so the two need not agree, and neither's error covers their difference. The response is from one cell only, whose size is untested, for Cr (atom 7).

## Charges and bonding of Lu2Cr3I12F3 in polymorph S1

It is one ordered structure, in space group C2/m.

Bader's analysis divides space at the surfaces across which the electron density has no gradient, so that each nucleus has a basin. The basins were found in the density of all electrons, rebuilt from the projector-augmented waves, with the weights of Yu and Trinkle in critic2. The smooth valence density was then added up in them, since a grid can't resolve the cusps at the nuclei.

The cell has 40 atoms, and these vectors in Å, which fix the axes x, y and z and all fractional coordinates: a₁ = (0.7113, 0.0000, -8.0559); a₂ = (0.0000, -11.7573, 0.0000); a₃ = (-14.5451, 5.8786, -0.0098). The density is that of r²SCAN+rVV10 in VASP at 600 eV, on a 2×2×2 mesh of k-points, and is tabulated on a grid of 144×200×270 points. A Hubbard U − J of 2 eV on the d shell of Cr is added, as calculated in VASP for this composition, chosen within the range tried to match HSE06's moment, and the structure is kept as it was relaxed, without a U and with the relaxation's own spins. The spins are in the lowest collinear order that was found for a cell of 40 atoms, with all parallel.

```
       N       E                     dE             d eps       ncg     rms          rms(c)
DAV:   1     0.915423313698E+04    0.91542E+04   -0.11836E+05  9768   0.330E+03
DAV:   2     0.314260329008E+04   -0.60116E+04   -0.52616E+04  7952   0.152E+03
DAV:   3     0.109862579985E+03   -0.30327E+04   -0.28848E+04  9760   0.741E+02
DAV:   4    -0.773178285574E+03   -0.88304E+03   -0.82685E+03 11376   0.421E+02
DAV:   5    -0.968934454873E+03   -0.19576E+03   -0.18819E+03 11560   0.254E+02
DAV:   6    -0.998462282123E+03   -0.29528E+02   -0.28456E+02 11656   0.759E+01    0.516E+01
DAV:   7    -0.894584639709E+03    0.10388E+03   -0.17852E+02 10704   0.888E+01    0.299E+01
DAV:   8    -0.899467138459E+03   -0.48825E+01   -0.47921E+01 11528   0.381E+01    0.221E+01
DAV:   9    -0.901190998057E+03   -0.17239E+01   -0.16774E+01 11264   0.312E+01    0.136E+01
DAV:  10    -0.902077209754E+03   -0.88621E+00   -0.96554E+00 11696   0.176E+01    0.785E+00
DAV:  11    -0.902405373448E+03   -0.32816E+00   -0.36889E+00 10288   0.138E+01    0.513E+00
DAV:  12    -0.902437368396E+03   -0.31995E-01   -0.19865E+00 10656   0.136E+01    0.204E+00
DAV:  13    -0.902538775141E+03   -0.10141E+00   -0.10545E+00 10376   0.666E+00    0.166E+00
DAV:  14    -0.902559336476E+03   -0.20561E-01   -0.36204E-01 11504   0.218E+00    0.169E+00
DAV:  15    -0.902577815063E+03   -0.18479E-01   -0.82517E-02 10824   0.144E+00    0.195E+00
DAV:  16    -0.902552305916E+03    0.25509E-01   -0.44012E-02  9496   0.204E+00    0.102E+00
DAV:  17    -0.902569055555E+03   -0.16750E-01   -0.21405E-01 10352   0.244E+00    0.100E+00
DAV:  18    -0.902559730108E+03    0.93254E-02   -0.93271E-02  9264   0.207E+00    0.750E-01
DAV:  19    -0.902555481694E+03    0.42484E-02   -0.43841E-02 10312   0.100E+00    0.366E-01
DAV:  20    -0.902556148999E+03   -0.66730E-03   -0.18287E-02 10680   0.600E-01    0.218E-01
DAV:  21    -0.902556274360E+03   -0.12536E-03   -0.23053E-03  8992   0.391E-01    0.163E-01
DAV:  22    -0.902556264035E+03    0.10325E-04   -0.28758E-03 11008   0.243E-01    0.168E-01
DAV:  23    -0.902555664159E+03    0.59988E-03   -0.13339E-03  8312   0.345E-01    0.604E-02
DAV:  24    -0.902555972507E+03   -0.30835E-03   -0.40841E-03 10272   0.191E-01    0.124E-01
DAV:  25    -0.902555851367E+03    0.12114E-03   -0.80457E-04  8440   0.154E-01    0.112E-01
DAV:  26    -0.902555634479E+03    0.21689E-03   -0.26246E-04  6512   0.109E-01    0.590E-02
DAV:  27    -0.902555551378E+03    0.83101E-04   -0.12383E-03  7184   0.178E-01    0.603E-02
DAV:  28    -0.902555543200E+03    0.81777E-05   -0.31137E-04  7792   0.915E-02    0.488E-02
DAV:  29    -0.902555545943E+03   -0.27424E-05   -0.51603E-05  6112   0.367E-02
   1 F= -.90255555E+03 E0= -.90255555E+03  d E =-.136329E-21  mag=    18.0000
```

This is critic2's table, with the atoms in order of atomic number. Volumes are in bohr³, each of 0.14818 Å³. The last column has the valence electrons in each basin, and the columns cp, ncp and mult, which label the sites, aren't used. Nor are Pop and Lap, the sums of the whole density and its Laplacian, which the cusps spoil.

```
* Integrated atomic properties
# Integrable properties 1 to 4
# Id   cp   ncp   Name  Z   mult     Volume            Pop             Lap          electrons
  1    1    1      F    9   --   1.52831753E+02  9.76375887E+00  1.00701196E+00  7.79897895E+00
  2    2    1      F    9   --   1.52831753E+02  9.76375887E+00  1.00701196E+00  7.79897895E+00
  3    3    2      F    9   --   1.40581068E+02  9.75424607E+00  2.09440197E-01  7.78976248E+00
  4    4    2      F    9   --   1.40749020E+02  9.76012941E+00  4.39247439E-01  7.78929721E+00
  5    5    2      F    9   --   1.40581068E+02  9.75424607E+00  2.09440196E-01  7.78976248E+00
  6    6    2      F    9   --   1.40749020E+02  9.76012941E+00  4.39247439E-01  7.78929721E+00
  7    7    3      Cr   24  --   7.73150995E+01  2.19863772E+01  6.79313009E-01  1.27134769E+01
  8    8    3      Cr   24  --   7.73173946E+01  2.24154644E+01  9.36949112E-01  1.27135892E+01
  9    9    4      Cr   24  --   7.65487674E+01  2.26561226E+01  2.31594983E-01  1.27203333E+01
  10   10   4      Cr   24  --   7.65487674E+01  2.26561226E+01  2.31594983E-01  1.27203333E+01
  11   11   3      Cr   24  --   7.73173946E+01  2.24154644E+01  9.36949112E-01  1.27135892E+01
  12   12   3      Cr   24  --   7.73150995E+01  2.19863772E+01  6.79313008E-01  1.27134769E+01
  13   13   5      I    53  --   3.55696863E+02  5.79739575E+01 -2.50125100E+00  7.62492377E+00
  14   14   6      I    53  --   2.97230500E+02  5.18218835E+01  5.04567489E-01  7.41968954E+00
  15   15   7      I    53  --   3.44395632E+02  5.20566004E+01 -2.82593209E+00  7.54066144E+00
  16   16   6      I    53  --   2.97497882E+02  5.20488109E+01  2.58045971E+00  7.42027670E+00
  17   17   7      I    53  --   3.44807949E+02  5.50127057E+01  3.48053037E+00  7.54099569E+00
  18   18   5      I    53  --   3.55696863E+02  5.79739575E+01 -2.50125100E+00  7.62492377E+00
  19   19   7      I    53  --   3.44395632E+02  5.20566004E+01 -2.82593210E+00  7.54066144E+00
  20   20   6      I    53  --   2.97230500E+02  5.18218835E+01  5.04567491E-01  7.41968954E+00
  21   21   7      I    53  --   3.44807949E+02  5.50127057E+01  3.48053037E+00  7.54099569E+00
  22   22   6      I    53  --   2.97497882E+02  5.20488109E+01  2.58045971E+00  7.42027670E+00
  23   23   8      I    53  --   3.24926463E+02  5.18723050E+01 -3.99012066E+00  7.42522824E+00
  24   24   9      I    53  --   3.30791072E+02  5.39551338E+01 -9.16252720E+00  7.44066723E+00
  25   25   10     I    53  --   2.86645867E+02  5.68283966E+01  4.78118545E+00  7.42147123E+00
  26   26   10     I    53  --   2.86804831E+02  5.72377121E+01  4.66666782E+00  7.42160725E+00
  27   27   11     I    53  --   2.87351870E+02  5.18747042E+01 -9.51118133E+00  7.42526207E+00
  28   28   11     I    53  --   2.87351870E+02  5.18747042E+01 -9.51118133E+00  7.42526207E+00
  29   29   12     I    53  --   3.17598868E+02  5.20029272E+01  9.87540378E-01  7.55149512E+00
  30   30   12     I    53  --   3.17598868E+02  5.20029272E+01  9.87540379E-01  7.55149512E+00
  31   31   12     I    53  --   3.17780057E+02  5.22572939E+01  7.76816110E+00  7.55176803E+00
  32   32   12     I    53  --   3.17780057E+02  5.22572939E+01  7.76816110E+00  7.55176803E+00
  33   33   9      I    53  --   3.30791072E+02  5.39551338E+01 -9.16252720E+00  7.44066723E+00
  34   34   8      I    53  --   3.24926463E+02  5.18723050E+01 -3.99012066E+00  7.42522824E+00
  35   35   10     I    53  --   2.86645867E+02  5.68283966E+01  4.78118545E+00  7.42147123E+00
  36   36   10     I    53  --   2.86804831E+02  5.72377121E+01  4.66666781E+00  7.42160725E+00
  37   37   13     Lu   71  --   9.58069497E+01  6.66365909E+01 -1.05118197E-01  2.28450247E+01
  38   38   13     Lu   71  --   9.59967550E+01  6.65227692E+01 -1.76538535E-01  2.28454916E+01
  39   39   13     Lu   71  --   9.59967550E+01  6.65227692E+01 -1.76538535E-01  2.28454916E+01
  40   40   13     Lu   71  --   9.58069497E+01  6.66365909E+01 -1.05118196E-01  2.28450247E+01
------------------------------------------------------------------------------------------------
  Sum                            9.29734932E+03  1.74887578E+03 -1.28089053E-10  3.94000001E+02
```

critic2 took 37.3 s, reading the grids included, with 16 threads (AMD EPYC).

The basins hold 394.000 of the cell's 394 valence electrons, and fill 1377.73 of its 1377.73 Å³. An atom's charge is the valence count that the calculation gives it, less the electrons N in its basin. Its radius is that of a sphere of the basin's volume.

The moments are sums of VASP's spin density in soft-edged spheres round the atoms, as large as can be without overlapping (radii Cr 1.23 Å). They miss the spin between the spheres, so they can lie below VASP's projected moments.

| Site | Atoms | Fractional position | Valence | N | Charge (e) | Volume (Å³) | Radius (Å) | Moment in a sphere (μB) |
| --- | --- | --- | --- | --- | --- | --- | --- | --- |
| Lu | 4 | 0.078 0.871 0.417 | 25 | 22.845 | +2.155 | 14.21 | 1.50 | 0.00, 0.00, 0.00, 0.00 |
| Cr1 | 4 | 0.699 0.067 0.797 | 14 | 12.714 | +1.286 | 11.46 | 1.40 | +3.15, +3.15, +3.15, +3.15 |
| Cr2 | 2 | 0.500 0.668 0.000 | 14 | 12.720 | +1.280 | 11.34 | 1.39 | +3.14, +3.14 |
| I1 | 2 | 0.791 0.700 0.399 | 7 | 7.625 | -0.625 | 52.71 | 2.33 | -0.01, -0.01 |
| I2 | 4 | 0.541 0.767 0.187 | 7 | 7.420 | -0.420 | 44.06 | 2.19 | -0.09, -0.09, -0.09, -0.09 |
| I3 | 4 | 0.634 0.617 0.608 | 7 | 7.541 | -0.541 | 51.06 | 2.30 | -0.04, -0.04, -0.04, -0.04 |
| I4 | 2 | 0.466 0.899 0.798 | 7 | 7.425 | -0.425 | 48.15 | 2.26 | -0.09, -0.09 |
| I5 | 2 | 0.929 0.894 0.788 | 7 | 7.441 | -0.441 | 49.02 | 2.27 | -0.08, -0.08 |
| I6 | 4 | 0.258 0.834 0.014 | 7 | 7.422 | -0.422 | 42.49 | 2.16 | -0.09, -0.09, -0.09, -0.09 |
| I7 | 2 | 0.267 0.499 0.999 | 7 | 7.425 | -0.425 | 42.58 | 2.17 | -0.09, -0.09 |
| I8 | 4 | 0.948 0.569 0.789 | 7 | 7.552 | -0.552 | 47.08 | 2.24 | -0.04, -0.04, -0.04, -0.04 |
| F1 | 2 | 0.198 0.718 0.436 | 7 | 7.799 | -0.799 | 22.65 | 1.76 | 0.00, 0.00 |
| F2 | 4 | 0.093 0.981 0.561 | 7 | 7.790 | -0.790 | 20.84 | 1.71 | 0.00, 0.00, 0.00, 0.00 |

For an error bar the charges were found again in r²SCAN+U with lighter settings: 500 eV, a 1×1×1 mesh, a grid of 120×162×216 points and no rVV10.

```
* Integrated atomic properties
# Integrable properties 1 to 4
# Id   cp   ncp   Name  Z   mult     Volume            Pop             Lap          electrons
  1    1    1      F    9   --   1.54184238E+02  9.81386787E+00  1.03188933E+00  7.79905891E+00
  2    2    1      F    9   --   1.54184238E+02  9.81386787E+00  1.03188929E+00  7.79905891E+00
  3    3    2      F    9   --   1.40351693E+02  9.82306859E+00 -2.01631528E+00  7.78973452E+00
  4    4    2      F    9   --   1.40674757E+02  9.84640593E+00  6.72544850E-01  7.78944279E+00
  5    5    2      F    9   --   1.40351693E+02  9.82306859E+00 -2.01631528E+00  7.78973452E+00
  6    6    2      F    9   --   1.40674757E+02  9.84640593E+00  6.72544851E-01  7.78944279E+00
  7    7    3      Cr   24  --   7.69852929E+01  2.38774615E+01 -1.02894516E-01  1.27043770E+01
  8    8    3      Cr   24  --   7.69891984E+01  2.38558394E+01  7.14962490E-01  1.27045036E+01
  9    9    4      Cr   24  --   7.61941433E+01  2.67883108E+01  8.03854091E-01  1.27106089E+01
  10   10   4      Cr   24  --   7.61941433E+01  2.67883108E+01  8.03854091E-01  1.27106089E+01
  11   11   3      Cr   24  --   7.69891984E+01  2.38558394E+01  7.14962489E-01  1.27045036E+01
  12   12   3      Cr   24  --   7.69852929E+01  2.38774615E+01 -1.02894518E-01  1.27043770E+01
  13   13   5      I    53  --   3.55571139E+02  5.31778052E+01  1.58302014E+00  7.62841636E+00
  14   14   6      I    53  --   2.97112063E+02  5.19198564E+01  2.40569542E+00  7.42446224E+00
  15   15   7      I    53  --   3.44444105E+02  5.33768021E+01 -8.02191698E-01  7.54568335E+00
  16   16   6      I    53  --   2.97346416E+02  5.22042489E+01  3.13040226E+00  7.42496364E+00
  17   17   7      I    53  --   3.44853965E+02  5.18185629E+01  2.45696527E+00  7.54604656E+00
  18   18   5      I    53  --   3.55571139E+02  5.31778052E+01  1.58302014E+00  7.62841636E+00
  19   19   7      I    53  --   3.44444105E+02  5.33768021E+01 -8.02191688E-01  7.54568335E+00
  20   20   6      I    53  --   2.97112063E+02  5.19198564E+01  2.40569541E+00  7.42446224E+00
  21   21   7      I    53  --   3.44853965E+02  5.18185629E+01  2.45696525E+00  7.54604656E+00
  22   22   6      I    53  --   2.97346416E+02  5.22042489E+01  3.13040226E+00  7.42496364E+00
  23   23   8      I    53  --   3.24591211E+02  5.16839920E+01 -4.40861736E+00  7.42302494E+00
  24   24   9      I    53  --   3.31014397E+02  5.15651750E+01 -5.69998390E+00  7.43959614E+00
  25   25   10     I    53  --   2.86763787E+02  7.14661249E+01  2.78249726E+01  7.42591621E+00
  26   26   10     I    53  --   2.86908288E+02  9.57921223E+01  2.36431174E+01  7.42600545E+00
  27   27   11     I    53  --   2.87514415E+02  5.89170217E+01 -5.55637458E+01  7.42546988E+00
  28   28   11     I    53  --   2.87514415E+02  5.89170217E+01 -5.55637458E+01  7.42546988E+00
  29   29   12     I    53  --   3.17533447E+02  5.15600378E+01  2.88188654E+00  7.55113717E+00
  30   30   12     I    53  --   3.17533447E+02  5.15600378E+01  2.88188653E+00  7.55113717E+00
  31   31   12     I    53  --   3.17760922E+02  5.13611172E+01  1.65277437E+00  7.55133632E+00
  32   32   12     I    53  --   3.17760922E+02  5.13611172E+01  1.65277437E+00  7.55133632E+00
  33   33   9      I    53  --   3.31014397E+02  5.15651750E+01 -5.69998388E+00  7.43959614E+00
  34   34   8      I    53  --   3.24591211E+02  5.16839920E+01 -4.40861733E+00  7.42302494E+00
  35   35   10     I    53  --   2.86763787E+02  7.14661249E+01  2.78249726E+01  7.42591621E+00
  36   36   10     I    53  --   2.86908288E+02  9.57921223E+01  2.36431174E+01  7.42600545E+00
  37   37   13     Lu   71  --   9.58461507E+01  7.04603228E+01  2.15762042E+00  2.28448904E+01
  38   38   13     Lu   71  --   9.60350326E+01  6.46396839E+01 -2.36595664E+00  2.28453292E+01
  39   39   13     Lu   71  --   9.60350326E+01  6.46396839E+01 -2.36595664E+00  2.28453292E+01
  40   40   13     Lu   71  --   9.58461507E+01  7.04603228E+01  2.15762042E+00  2.28448904E+01
------------------------------------------------------------------------------------------------
  Sum                            9.29734932E+03  1.86789565E+03 -2.04645190E-10  3.94000007E+02
```

critic2 took 18.7 s, reading the grids included, with 16 threads (AMD EPYC).

Then they were found with those settings in the hybrid HSE06, with no U.

```
       N       E                     dE             d eps       ncg     rms          rms(c)
DAV:   1    -0.231370372974E+03   -0.23137E+03   -0.66185E+00  1344   0.542E+01    0.244E+00
DAV:   2    -0.231596648075E+03   -0.22628E+00   -0.22314E+00  1616   0.785E+00    0.187E+00
DAV:   3    -0.231610841173E+03   -0.14193E-01   -0.22233E-01  1776   0.330E+00    0.145E+00
DAV:   4    -0.231603553181E+03    0.72880E-02   -0.49969E-02  1568   0.136E+00    0.110E+00
DAV:   5    -0.231597516388E+03    0.60368E-02   -0.16149E-02  1136   0.803E-01    0.870E-01
DAV:   6    -0.231594664736E+03    0.28517E-02   -0.88310E-03  1104   0.443E-01    0.648E-01
DAV:   7    -0.231592771783E+03    0.18930E-02   -0.12440E-03   688   0.493E-01    0.475E-01
DAV:   8    -0.231591735146E+03    0.10366E-02   -0.10944E-03   592   0.369E-01    0.354E-01
DAV:   9    -0.231591262882E+03    0.47226E-03   -0.18746E-03   656   0.378E-01    0.265E-01
DAV:  10    -0.231591073742E+03    0.18914E-03   -0.17128E-03   688   0.344E-01    0.197E-01
DAV:  11    -0.231590986055E+03    0.87688E-04   -0.77562E-04   592   0.310E-01    0.145E-01
DAV:  12    -0.231590956536E+03    0.29519E-04   -0.70809E-04   592   0.306E-01    0.107E-01
DAV:  13    -0.231590968059E+03   -0.11524E-04   -0.67121E-04   544   0.279E-01    0.788E-02
DAV:  14    -0.231590996077E+03   -0.28017E-04   -0.57253E-04   544   0.276E-01
   1 F= -.23159100E+03 E0= -.23159100E+03  d E =-.116487E-54  mag=    18.0000
```

```
* Integrated atomic properties
# Integrable properties 1 to 4
# Id   cp   ncp   Name  Z   mult     Volume            Pop             Lap          electrons
  1    1    1      F    9   --   1.54951640E+02  9.82730713E+00  7.77336555E-01  7.81262118E+00
  2    2    1      F    9   --   1.54951742E+02  9.82730949E+00  7.77156426E-01  7.81262537E+00
  3    3    2      F    9   --   1.41061212E+02  9.83681913E+00 -1.59047827E+00  7.80348473E+00
  4    4    2      F    9   --   1.41547386E+02  9.86011752E+00  5.90305594E-01  7.80317147E+00
  5    5    2      F    9   --   1.41061642E+02  9.83681578E+00 -1.59019754E+00  7.80348590E+00
  6    6    2      F    9   --   1.41546936E+02  9.86011866E+00  5.90443597E-01  7.80317048E+00
  7    7    3      Cr   24  --   7.86958511E+01  2.39195682E+01  1.44866331E-01  1.27459934E+01
  8    8    3      Cr   24  --   7.86988845E+01  2.38979522E+01  8.47831105E-01  1.27461291E+01
  9    9    4      Cr   24  --   7.79063220E+01  2.68310129E+01  2.07923340E+00  1.27526805E+01
  10   10   4      Cr   24  --   7.79063397E+01  2.68310118E+01  2.07921947E+00  1.27526808E+01
  11   11   3      Cr   24  --   7.86989541E+01  2.38979510E+01  8.47820175E-01  1.27461288E+01
  12   12   3      Cr   24  --   7.86959144E+01  2.39195660E+01  1.44815982E-01  1.27459937E+01
  13   13   5      I    53  --   3.55982851E+02  5.31848126E+01  1.81483683E+00  7.63686188E+00
  14   14   6      I    53  --   2.96389157E+02  5.19055797E+01  1.71176654E+00  7.40973080E+00
  15   15   7      I    53  --   3.43984482E+02  5.33739438E+01 -1.17982038E+00  7.54321561E+00
  16   16   6      I    53  --   2.96592428E+02  5.21899478E+01  3.09439434E+00  7.41021606E+00
  17   17   7      I    53  --   3.44403616E+02  5.18157615E+01  2.42955701E+00  7.54358683E+00
  18   18   5      I    53  --   3.55983136E+02  5.31848166E+01  1.81479034E+00  7.63686684E+00
  19   19   7      I    53  --   3.43984253E+02  5.33739472E+01 -1.17984519E+00  7.54321516E+00
  20   20   6      I    53  --   2.96389102E+02  5.19055675E+01  1.71186112E+00  7.40973046E+00
  21   21   7      I    53  --   3.44403503E+02  5.18157498E+01  2.42960078E+00  7.54358252E+00
  22   22   6      I    53  --   2.96592411E+02  5.21899363E+01  3.09446878E+00  7.41021728E+00
  23   23   8      I    53  --   3.23968138E+02  5.16678751E+01 -4.43659125E+00  7.40667601E+00
  24   24   9      I    53  --   3.30240725E+02  5.15511501E+01 -6.22456745E+00  7.42520888E+00
  25   25   10     I    53  --   2.86101541E+02  7.14515550E+01  2.72661038E+01  7.41080063E+00
  26   26   10     I    53  --   2.86247190E+02  9.57774299E+01  2.20015936E+01  7.41087731E+00
  27   27   11     I    53  --   2.86940507E+02  5.89032682E+01 -5.39826036E+01  7.41097548E+00
  28   28   11     I    53  --   2.86940560E+02  5.89031954E+01 -5.39826676E+01  7.41097752E+00
  29   29   12     I    53  --   3.17309415E+02  5.15569687E+01  2.75474916E+00  7.54810428E+00
  30   30   12     I    53  --   3.17309585E+02  5.15569784E+01  2.75480465E+00  7.54810387E+00
  31   31   12     I    53  --   3.17425338E+02  5.13580246E+01  1.82989733E+00  7.54825147E+00
  32   32   12     I    53  --   3.17425341E+02  5.13580243E+01  1.82999297E+00  7.54825209E+00
  33   33   9      I    53  --   3.30240821E+02  5.15511763E+01 -6.22484331E+00  7.42520818E+00
  34   34   8      I    53  --   3.23968220E+02  5.16678768E+01 -4.43656818E+00  7.40667600E+00
  35   35   10     I    53  --   2.86101482E+02  7.14515315E+01  2.72662548E+01  7.41080034E+00
  36   36   10     I    53  --   2.86247248E+02  9.57774283E+01  2.20015843E+01  7.41087658E+00
  37   37   13     Lu   71  --   9.50286995E+01  7.04299584E+01  2.33104193E+00  2.28154936E+01
  38   38   13     Lu   71  --   9.51991869E+01  6.46096532E+01 -2.25966786E+00  2.28159319E+01
  39   39   13     Lu   71  --   9.51992622E+01  6.46095662E+01 -2.25974295E+00  2.28159260E+01
  40   40   13     Lu   71  --   9.50283014E+01  7.04299259E+01  2.33126671E+00  2.28154780E+01
------------------------------------------------------------------------------------------------
  Sum                            9.29734932E+03  1.86789720E+03 -1.79881443E-10  3.94000007E+02
```

The error bar is the root of the sum of the squares of the two changes in each element's mean. It covers the settings and the choice between these two functionals, and not the choice of how to divide space.

| Element | First run (e) | Lighter settings (e) | HSE06 (e) | ± |
| --- | --- | --- | --- | --- |
| Lu | +2.155 | +2.155 | +2.184 | 0.029 |
| Cr | +1.284 | +1.294 | +1.252 | 0.043 |
| I | -0.482 | -0.484 | -0.475 | 0.009 |
| F | -0.793 | -0.793 | -0.806 | 0.014 |

Hirshfeld's rule divides space otherwise. It shares the density at each point among the atoms in proportion to their free, neutral densities, and usually gives smaller charges. Here it was applied to the smooth valence density of the first run.

```
* Integrated atomic properties
# Integrable properties 1 to 4
# Id   cp   ncp   Name  Z   mult     Volume            Pop             Lap          electrons
  1    1    1      F    9   --   8.37321319E+01  9.21597498E+00 -2.17386570E+00  7.26002802E+00
  2    2    1      F    9   --   8.37321319E+01  9.21597498E+00 -2.17386570E+00  7.26002802E+00
  3    3    2      F    9   --   8.39482713E+01  9.22259703E+00 -2.10368538E+00  7.26679746E+00
  4    4    2      F    9   --   8.39482311E+01  9.22895034E+00 -2.10415752E+00  7.26679739E+00
  5    5    2      F    9   --   8.39482713E+01  9.22259703E+00 -2.10368538E+00  7.26679746E+00
  6    6    2      F    9   --   8.39482311E+01  9.22895034E+00 -2.10415752E+00  7.26679739E+00
  7    7    3      Cr   24  --   1.40021670E+02  2.29995730E+01  8.67208092E-01  1.36573617E+01
  8    8    3      Cr   24  --   1.40021680E+02  2.34285487E+01  8.60870866E-01  1.36573623E+01
  9    9    4      Cr   24  --   1.33968458E+02  2.36724963E+01  8.54258523E-01  1.36652735E+01
  10   10   4      Cr   24  --   1.33968458E+02  2.36724963E+01  8.54258523E-01  1.36652735E+01
  11   11   3      Cr   24  --   1.40021680E+02  2.34285487E+01  8.60870866E-01  1.36573623E+01
  12   12   3      Cr   24  --   1.40021670E+02  2.29995730E+01  8.67208092E-01  1.36573617E+01
  13   13   5      I    53  --   3.02495992E+02  5.74382214E+01 -6.34706676E-01  7.12027679E+00
  14   14   6      I    53  --   2.74801954E+02  5.14817471E+01 -2.84813131E-01  7.10422172E+00
  15   15   7      I    53  --   2.98374357E+02  5.15992471E+01 -5.17266902E-01  7.11076353E+00
  16   16   6      I    53  --   2.74801971E+02  5.17080876E+01 -2.83350259E-01  7.10422213E+00
  17   17   7      I    53  --   2.98374465E+02  5.45550179E+01 -5.21915661E-01  7.11076399E+00
  18   18   5      I    53  --   3.02495992E+02  5.74382214E+01 -6.34706676E-01  7.12027679E+00
  19   19   7      I    53  --   2.98374357E+02  5.15992471E+01 -5.17266902E-01  7.11076353E+00
  20   20   6      I    53  --   2.74801954E+02  5.14817471E+01 -2.84813131E-01  7.10422172E+00
  21   21   7      I    53  --   2.98374465E+02  5.45550179E+01 -5.21915661E-01  7.11076399E+00
  22   22   6      I    53  --   2.74801971E+02  5.17080876E+01 -2.83350259E-01  7.10422213E+00
  23   23   8      I    53  --   2.97475082E+02  5.15303153E+01 -2.91529563E-01  7.10665025E+00
  24   24   9      I    53  --   3.00756197E+02  5.35964970E+01 -3.23789141E-01  7.10563731E+00
  25   25   10     I    53  --   2.68263099E+02  5.64924228E+01 -2.91745736E-01  7.10882374E+00
  26   26   10     I    53  --   2.68262851E+02  5.69016065E+01 -2.90994646E-01  7.10882782E+00
  27   27   11     I    53  --   2.67873925E+02  5.15332302E+01 -2.86488814E-01  7.10730848E+00
  28   28   11     I    53  --   2.67873925E+02  5.15332302E+01 -2.86488814E-01  7.10730848E+00
  29   29   12     I    53  --   2.79665800E+02  5.15557395E+01 -4.94756288E-01  7.13151261E+00
  30   30   12     I    53  --   2.79665800E+02  5.15557395E+01 -4.94756288E-01  7.13151261E+00
  31   31   12     I    53  --   2.79666019E+02  5.18098357E+01 -4.95842482E-01  7.13151463E+00
  32   32   12     I    53  --   2.79666019E+02  5.18098357E+01 -4.95842482E-01  7.13151463E+00
  33   33   9      I    53  --   3.00756197E+02  5.35964970E+01 -3.23789141E-01  7.10563731E+00
  34   34   8      I    53  --   2.97475082E+02  5.15303153E+01 -2.91529563E-01  7.10665025E+00
  35   35   10     I    53  --   2.68263099E+02  5.64924228E+01 -2.91745738E-01  7.10882374E+00
  36   36   10     I    53  --   2.68262851E+02  5.69016065E+01 -2.90994649E-01  7.10882782E+00
  37   37   13     Lu   71  --   2.86111319E+02  6.82910360E+01  4.25895833E+00  2.44379276E+01
  38   38   13     Lu   71  --   2.86111191E+02  6.81767452E+01  4.25761210E+00  2.44379296E+01
  39   39   13     Lu   71  --   2.86111191E+02  6.81767452E+01  4.25761210E+00  2.44379296E+01
  40   40   13     Lu   71  --   2.86111319E+02  6.82910360E+01  4.25895833E+00  2.44379276E+01
------------------------------------------------------------------------------------------------
  Sum                            9.29734932E+03  1.74887578E+03 -3.86119137E-09  3.94000001E+02
```

critic2 took 53.5 s, reading the grids included, with 16 threads (AMD EPYC).

| Element | Valence | Mean N | Hirshfeld charge (e) | Bader charge (e) |
| --- | --- | --- | --- | --- |
| Lu | 25 | 24.438 | +0.562 | +2.155 |
| Cr | 14 | 13.660 | +0.340 | +1.284 |
| I | 7 | 7.113 | -0.113 | -0.482 |
| F | 7 | 7.265 | -0.265 | -0.793 |

The nominal charges are oxidation states that were assumed with the composition, and not calculated, so they need not be this structure's. Against them the mean Bader charges are Lu +2.15 for +3 (72%), Cr +1.28 for +3 (43%), I -0.48 for -1 (48%) and F -0.79 for -1 (79%).

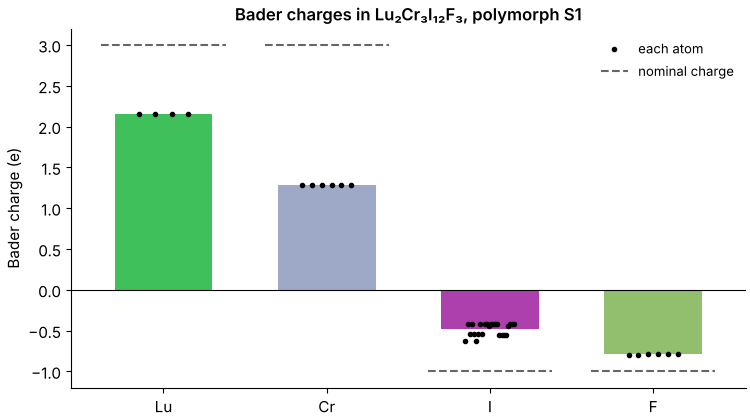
The Bader charge of each atom (dots) and each element's mean (bars), with the assumed nominal charges (dashed).

Neighbours are pairs with no third atom in the sphere that they span, and within 1.2 times either atom's nearest distance, with each distance scaled by the two covalent radii. A contact with under a fifth of the density of the densest one between the same elements is left out, as is one whose line dips twice. Along each pair's straight line the density of all electrons was interpolated, and its least value found. That lies close to the bond critical point of an unbent bond. It is low where closed shells touch, and higher where electrons are shared. Its place divides the distance into two radii.

| Pair | Distance (Å) | In the cell | Least density (e/Å³) | First radius (Å) | Second radius (Å) |
| --- | --- | --- | --- | --- | --- |
| Lu–F2 | 2.140 | 4 | 0.513 | 1.13 | 1.01 |
| Lu–F1 | 2.149 | 4 | 0.492 | 1.14 | 1.01 |
| Lu–F2 | 2.166 | 4 | 0.477 | 1.15 | 1.02 |
| Cr1–I2 | 2.707 | 4 | 0.343 | 1.14 | 1.57 |
| Cr2–I2 | 2.713 | 4 | 0.337 | 1.14 | 1.57 |
| Cr2–I6 | 2.730 | 4 | 0.327 | 1.15 | 1.58 |
| Cr2–I7 | 2.730 | 4 | 0.327 | 1.15 | 1.58 |
| Cr1–I4 | 2.732 | 4 | 0.327 | 1.15 | 1.58 |
| Cr1–I5 | 2.732 | 4 | 0.326 | 1.15 | 1.58 |
| Cr1–I6 | 2.738 | 4 | 0.324 | 1.15 | 1.59 |
| Cr1–I8 | 2.741 | 4 | 0.319 | 1.15 | 1.59 |
| Cr1–I3 | 2.764 | 4 | 0.302 | 1.13 | 1.63 |
| Lu–I3 | 2.977 | 4 | 0.265 | 1.34 | 1.64 |
| Lu–I8 | 2.994 | 4 | 0.253 | 1.32 | 1.68 |
| Lu–I1 | 2.999 | 4 | 0.251 | 1.35 | 1.65 |

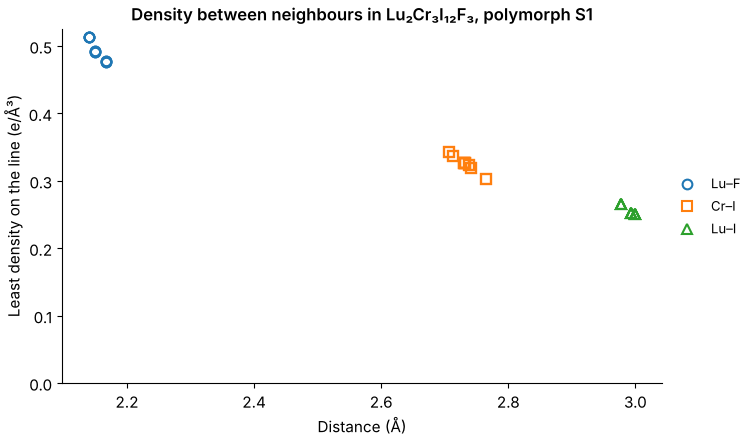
The least electron density on the straight line between each pair of neighbours, against their distance.

This is the density in e/Å³ along the densest contact of each pair of elements, against the share of the way from the first atom to the second.

| Share | Lu–F, 2.14 Å | Cr–I, 2.71 Å | Lu–I, 2.98 Å |
| --- | --- | --- | --- |
| 0.15 | 71.9 | 11 | 17.5 |
| 0.20 | 20.9 | 4.91 | 6.11 |
| 0.25 | 8.88 | 1.92 | 2.55 |
| 0.30 | 4.61 | 0.808 | 1.08 |
| 0.35 | 2.45 | 0.441 | 0.503 |
| 0.40 | 1.32 | 0.348 | 0.302 |
| 0.45 | 0.766 | 0.356 | 0.265 |
| 0.50 | 0.545 | 0.413 | 0.3 |
| 0.55 | 0.521 | 0.511 | 0.382 |
| 0.60 | 0.678 | 0.664 | 0.513 |
| 0.65 | 1.04 | 0.901 | 0.711 |
| 0.70 | 1.75 | 1.38 | 1.04 |
| 0.75 | 3.01 | 2.85 | 1.88 |
| 0.80 | 5.23 | 8.41 | 5.3 |
| 0.85 | 8.68 | 25 | 18.6 |

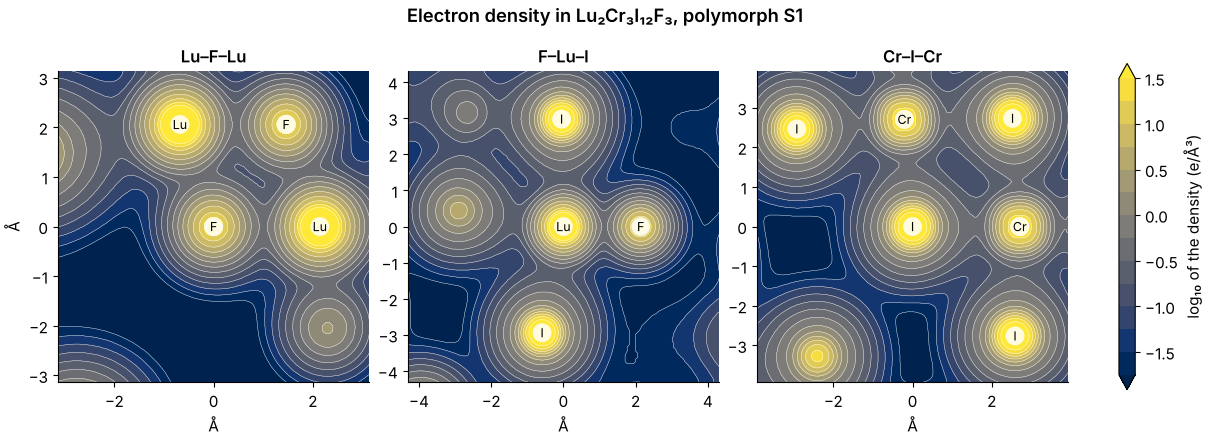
The density of all electrons in planes through Lu–F–Lu, F–Lu–I and Cr–I–Cr, with contours a quarter of a decade apart. Atoms within 0.35 Å of a plane are labelled.

The electron localisation function, ELF, is near 1 where electrons pair, 0.5 in a uniform gas, and near 0 between closed shells. It was found from the smooth valence orbitals, as the mean of the two spins', on a grid of 48×70×96 points, so it is only qualitative near a nucleus, and means nothing inside the cores. These are its values along the same lines.

| Share | Lu–F | Cr–I | Lu–I |
| --- | --- | --- | --- |
| 0.25 | 0.69 | 0.48 | 0.62 |
| 0.30 | 0.67 | 0.22 | 0.46 |
| 0.35 | 0.58 | 0.12 | 0.25 |
| 0.40 | 0.40 | 0.22 | 0.15 |
| 0.45 | 0.22 | 0.50 | 0.25 |
| 0.50 | 0.13 | 0.76 | 0.57 |
| 0.55 | 0.16 | 0.86 | 0.80 |
| 0.60 | 0.38 | 0.88 | 0.87 |
| 0.65 | 0.67 | 0.88 | 0.88 |
| 0.70 | 0.81 | 0.86 | 0.88 |
| 0.75 | 0.83 | 0.81 | 0.84 |

| Pair | Mean ELF where the density is least |
| --- | --- |
| Lu–F | 0.12 |
| Cr–I | 0.30 |
| Lu–I | 0.23 |

Its maxima above 0.6 that lie over 0.45 Å from every nucleus mark bonding pairs, lone pairs, or the closed outer shell of an anion or a cation. One this close to a heavy atom can lie inside its core. In a void with almost no density the function is unreliable. Those over 0.5 Å beyond the nearest atom's covalent radius aren't listed. This is the highest beside each site.

| Nearest site | ELF | Fractional position | Distance (Å) | Next nearest | Its distance (Å) |
| --- | --- | --- | --- | --- | --- |
| I4 | 0.93 | 0.562 0.071 0.135 | 1.02 | Cr1 | 3.09 |
| I7 | 0.92 | 0.229 0.529 0.062 | 1.00 | Cr2 | 3.12 |
| I2 | 0.92 | 0.500 0.500 0.792 | 0.95 | Cr1 | 3.11 |
| I6 | 0.92 | 0.312 0.100 0.000 | 0.99 | Cr1 | 3.07 |
| I5 | 0.92 | 0.958 0.857 0.719 | 1.06 | Cr1 | 3.16 |
| I3 | 0.92 | 0.646 0.900 0.583 | 1.00 | Cr1 | 3.18 |
| I8 | 0.92 | 0.042 0.200 0.823 | 0.97 | Cr1 | 3.11 |
| I1 | 0.91 | 0.312 0.286 0.573 | 0.96 | I3 | 3.48 |
| F2 | 0.85 | 0.125 0.614 0.594 | 0.56 | Lu | 2.45 |
| F1 | 0.85 | 0.250 0.743 0.458 | 0.53 | Lu | 2.28 |
| Cr2 | 0.77 | 0.458 0.343 0.021 | 0.47 | I2 | 2.45 |
| Cr1 | 0.77 | 0.646 0.057 0.781 | 0.47 | I4 | 2.46 |
| Lu | 0.71 | 0.958 0.500 0.594 | 0.58 | F2 | 1.67 |

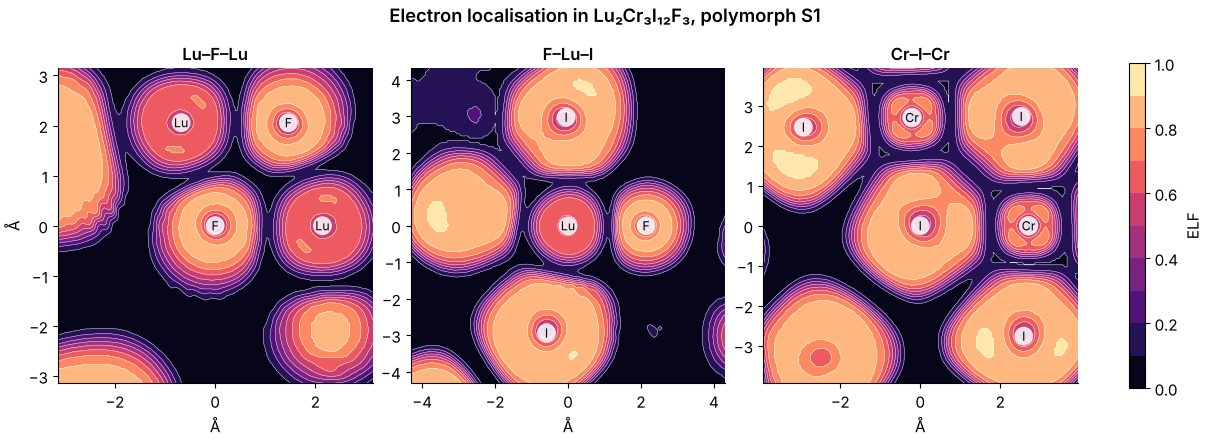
The electron localisation function of the valence electrons in planes through Lu–F–Lu, F–Lu–I and Cr–I–Cr. Atoms within 0.35 Å of a plane are labelled, and values inside their cores mean nothing. Any specks or ragged edges where the density is low are numerical noise.

VASP averages an electron's electrostatic energy in the smooth density over a small sphere round each nucleus. Between atoms of one element, a lower energy tends to bind the core electrons more tightly. It isn't a core level, which also feels exchange and correlation, and the true shape of the atom's own shells inside its sphere. So calculated core levels can split by more or less. These are VASP's values in eV, with the atoms in order of atomic number.

```
 average (electrostatic) potential at core
       1-120.9069       2-120.9069       3-120.6675       4-120.6675       5-120.6675
       6-120.6675       7-101.4815       8-101.4816       9-101.4310      10-101.4310
      11-101.4816      12-101.4815      13 -97.8963      14 -98.1269      15 -98.0253
      16 -98.1269      17 -98.0253      18 -97.8963      19 -98.0253      20 -98.1269
      21 -98.0253      22 -98.1269      23 -98.0768      24 -98.1208      25 -98.0722
      26 -98.0722      27 -98.0919      28 -98.0919      29 -97.9255      30 -97.9255
      31 -97.9255      32 -97.9255      33 -98.1208      34 -98.0768      35 -98.0722
      36 -98.0722      37 -41.0691      38 -41.0690      39 -41.0690      40 -41.0691
```

| Site | Energy at the core (eV) | Below the element's mean (eV) | Madelung potential of the Bader charges (V) | Of the nominal charges (V) |
| --- | --- | --- | --- | --- |
| Lu | -41.069 | 0.00 | -15.14 | -21.23 |
| Cr1 | -101.482 | +0.02 | -8.75 | -19.60 |
| Cr2 | -101.431 | -0.03 | -8.72 | -19.67 |
| I1 | -97.896 | -0.14 | +5.24 | +7.05 |
| I2 | -98.127 | +0.09 | +3.88 | +9.86 |
| I3 | -98.025 | -0.02 | +4.81 | +8.82 |
| I4 | -98.077 | +0.04 | +3.84 | +9.98 |
| I5 | -98.121 | +0.08 | +4.04 | +9.99 |
| I6 | -98.072 | +0.03 | +3.71 | +9.69 |
| I7 | -98.092 | +0.05 | +3.57 | +9.29 |
| I8 | -97.925 | -0.11 | +4.87 | +8.63 |
| F1 | -120.907 | +0.16 | +12.42 | +16.06 |
| F2 | -120.668 | -0.08 | +11.84 | +15.44 |

The Madelung potentials are Ewald sums over point charges at the other nuclei. A higher one binds electrons more tightly, but it leaves out the atom's own charge and the shapes of its neighbours, so it need not follow small shifts. Their energy, E = ½ Σ qV, is -3.82 eV per atom with the Bader charges and -11.53 with the nominal ones.

## Elastic constants of Lu2Cr3I12F3, polymorph S1

The elastic tensor says how hard the crystal is to deform in each way, and so whether it is mechanically stable, how stiff a polycrystal or a film of it would be, and how fast sound travels in it. It is found here by straining the cell a little, relaxing the atoms and reading the stress.

### The set-up

The calculations are in VASP, with the projector augmented-wave method, plane waves up to 600 eV and r²SCAN+rVV10 with a Hubbard U of 2 eV on Cr's d shell (fitted to HSE06's moment). The cell has 40 atoms, and its k-mesh is 3×2×2, centred on Γ. There is no spin–orbit coupling. Every distorted cell keeps that mesh and the same Fourier grids, of which the finer is 216×300×400, so that the errors of the grids cancel between cells. VASP calculates one fixed geometry at a time, which is called a point, and a quasi-Newton optimiser outside it moves the atoms between points, with a first guess at the curvatures that it corrects as it goes. The U comes from a separate calculation on this compound, and is held fixed as the cell is strained. No error bar here covers its uncertainty. The spins are in the lowest collinear order that fits this cell. A larger cell may hold a lower one. The cell's moment is 18.00 μB, and the moments within the atoms' spheres are 3.18, 3.18, 3.17, 3.17, 3.18, 3.18 μB on Cr.

The U and these settings move the minimum a little, so the cell was relaxed again, from where an earlier relaxation had ended, and then the atoms alone. The points' volumes were 1377.72, 1403.92, 1384.42, 1384.42, 1388.20, 1390.43, 1390.43, 1390.43, 1390.43, 1390.43, 1390.43, 1390.43 and 1390.43 Å³. The second is a deliberate change, which tests the stress against the energy. A soft crystal's stress depends strongly on where its atoms sit, so the limit on forces is 3 meV/Å, or 6 after eight points. VASP's input for the last of these points was:

```
ENCUT = 600
PREC = Normal
LASPH = True
GGA_COMPAT = False
LMAXMIX = 6
LREAL = False
ISIF = 2
ALGO = Normal
EDIFF = 2e-06
NELM = 100
NELMIN = 14
NBANDS = 242
ISMEAR = 0
SIGMA = 0.03
NGXF = 216
NGYF = 300
NGZF = 400
NGX = 50
NGY = 80
NGZ = 100
AMIX = 0.2
AMIX_MAG = 0.6
BMIX_MAG = 0.3
AMIN = 0.03
ISPIN = 2
MAGMOM = 0.0 0.0 0.0 0.0 0.0 0.0 2.87 2.87 2.859 2.859 2.87 2.87 0.0 0.0 0.0 0.0 0.0 0.0 0.0 0.0 0.0 0.0 0.0 0.0 0.0 0.0 0.0 0.0 0.0 0.0 0.0 0.0 0.0 0.0 0.0 0.0 0.0 0.0 0.0 0.0
LDAU = True
LDAUTYPE = 2
LDAUL = -1 2 -1 -1
LDAUU = 0 2 0 0
LDAUJ = 0 0 0 0
METAGGA = R2SCAN
LUSE_VDW = True
IVDW_NL = 2
BPARAM = 11.95
CPARAM = 0.0093
```

The run was last resumed at point 7, which starts the electrons afresh. There they settled in these cycles, whose columns are the step, the energy in eV, its change, the change of the band energy, the number of evaluations, and the residuals of the orbitals and of the density:

```
DAV:   1     0.910126646117E+04    0.91013E+04   -0.11835E+05  9760   0.329E+03
DAV:   2     0.310995074178E+04   -0.59913E+04   -0.52351E+04  8056   0.152E+03
DAV:   3     0.968541860704E+02   -0.30131E+04   -0.28642E+04  9880   0.741E+02
DAV:   4    -0.778172182089E+03   -0.87503E+03   -0.81971E+03 11368   0.418E+02
DAV:   5    -0.970639776776E+03   -0.19247E+03   -0.18530E+03 11528   0.252E+02
DAV:   6    -0.999399137497E+03   -0.28759E+02   -0.27678E+02 11672   0.755E+01    0.511E+01
DAV:   7    -0.894386264313E+03    0.10501E+03   -0.18097E+02 10664   0.882E+01    0.300E+01
DAV:   8    -0.899478128347E+03   -0.50919E+01   -0.47196E+01 11488   0.380E+01    0.220E+01
DAV:   9    -0.901264567250E+03   -0.17864E+01   -0.16476E+01 11248   0.313E+01    0.135E+01
DAV:  10    -0.902110281769E+03   -0.84571E+00   -0.94958E+00 11696   0.180E+01    0.788E+00
DAV:  11    -0.902470907386E+03   -0.36063E+00   -0.37969E+00 10280   0.137E+01    0.524E+00
DAV:  12    -0.902500112368E+03   -0.29205E-01   -0.19502E+00 10680   0.138E+01    0.208E+00
DAV:  13    -0.902607176980E+03   -0.10706E+00   -0.10727E+00 10456   0.675E+00    0.166E+00
DAV:  14    -0.902619680094E+03   -0.12503E-01   -0.29611E-01 11360   0.231E+00    0.163E+00
DAV:  15    -0.902631442215E+03   -0.11762E-01   -0.10028E-01 11072   0.128E+00    0.171E+00
DAV:  16    -0.902632821262E+03   -0.13790E-02   -0.13147E-02  9960   0.140E+00    0.183E+00
DAV:  17    -0.902653924463E+03   -0.21103E-01   -0.67429E-02  7680   0.351E+00    0.202E+00
DAV:  18    -0.902738995291E+03   -0.85071E-01   -0.10783E+00  9152   0.670E+00    0.299E+00
DAV:  19    -0.902700649194E+03    0.38346E-01   -0.15959E-01 10488   0.231E+00    0.251E+00
DAV:  20    -0.902667361485E+03    0.33288E-01   -0.36426E-02  9480   0.144E+00    0.205E+00
DAV:  21    -0.902629175941E+03    0.38186E-01   -0.92808E-02  9832   0.176E+00    0.105E+00
DAV:  22    -0.902620454199E+03    0.87217E-02   -0.45223E-02 10472   0.128E+00    0.551E-01
DAV:  23    -0.902624740530E+03   -0.42863E-02   -0.16696E-02  8440   0.114E+00    0.661E-01
DAV:  24    -0.902622444828E+03    0.22957E-02   -0.40427E-03  8336   0.673E-01    0.508E-01
DAV:  25    -0.902620490167E+03    0.19547E-02   -0.30309E-03  9800   0.382E-01    0.314E-01
DAV:  26    -0.902619424081E+03    0.10661E-02   -0.45788E-03  9792   0.399E-01    0.136E-01
DAV:  27    -0.902619394889E+03    0.29192E-04   -0.19729E-03  9248   0.208E-01    0.812E-02
DAV:  28    -0.902619347597E+03    0.47292E-04   -0.36560E-04 10664   0.900E-02    0.692E-02
DAV:  29    -0.902619207899E+03    0.13970E-03   -0.11674E-04  8344   0.956E-02    0.575E-02
DAV:  30    -0.902619041192E+03    0.16671E-03   -0.12639E-04  9712   0.895E-02    0.182E-02
DAV:  31    -0.902619133617E+03   -0.92426E-04   -0.34029E-04  8024   0.113E-01    0.491E-02
DAV:  32    -0.902619109747E+03    0.23870E-04   -0.79169E-05  8640   0.520E-02    0.473E-02
DAV:  33    -0.902619100511E+03    0.92362E-05   -0.29830E-05  8176   0.246E-02    0.457E-02
DAV:  34    -0.902619084908E+03    0.15603E-04   -0.28061E-06  5016   0.166E-02    0.423E-02
DAV:  35    -0.902619017793E+03    0.67115E-04   -0.71364E-05  6264   0.576E-02    0.141E-02
DAV:  36    -0.902619012663E+03    0.51297E-05   -0.34163E-05  8832   0.227E-02    0.846E-03
DAV:  37    -0.902619002531E+03    0.10132E-04   -0.19079E-06  4560   0.142E-02    0.614E-03
DAV:  38    -0.902619000599E+03    0.19321E-05   -0.16309E-06  4568   0.104E-02
```

For each point the next listing has VASP's last cycle, its energy in eV and its stress, and then the largest force. The stress is in kbar, in the order xx, yy, zz, xy, yz, zx, and is positive in compression. Below, stresses are multiplied by −0.1, to be in GPa and positive in tension, and are put in the order xx, yy, zz, yz, xz, xy.

```
point 1
DAV:  41    -0.902586637741E+03   -0.74718E-06   -0.14767E-06  4128   0.150E-02
   1 F= -.90258664E+03 E0= -.90258664E+03  d E =-.113780E-24  mag=    18.0000
  in kB       1.86522     1.83243     1.29189     0.00000    -0.00000     0.07229
  largest force 165.5 meV/Å
point 2
DAV:  40    -0.902577048448E+03    0.22278E-06   -0.12520E-05  4952   0.315E-02
   1 F= -.90257705E+03 E0= -.90257705E+03  d E =-.930737E-22  mag=    18.0000
  in kB      -0.98035    -1.36526    -1.33352     0.00000    -0.00000    -0.18863
  largest force 163.4 meV/Å
point 3
DAV:  29    -0.902616078525E+03    0.19178E-05   -0.71115E-06  4816   0.220E-02
   1 F= -.90261608E+03 E0= -.90261608E+03  d E =-.368041E-13  mag=    18.0000
  in kB      -1.31917    -1.81409    -0.88095     0.00000     0.00000    -0.27257
  largest force 48.2 meV/Å
point 4
DAV:  41    -0.902616167678E+03   -0.47559E-06   -0.20210E-06  4256   0.937E-03
   1 F= -.90261617E+03 E0= -.90261617E+03  d E =-.842290E-25  mag=    18.0000
  in kB      -2.29575    -2.78391    -1.82291     0.00000    -0.00000    -0.26496
  largest force 48.3 meV/Å
point 5
DAV:  18    -0.902576664435E+03   -0.15432E-05   -0.10927E-06  4384   0.124E-02
   1 F= -.90257666E+03 E0= -.90257666E+03  d E =-.164549E-17  mag=    18.0000
  in kB      -2.95990    -0.62258    -3.67709     0.00000    -0.00000     1.32292
  largest force 186.7 meV/Å
point 6
DAV:  18    -0.902618987619E+03   -0.10400E-05   -0.13192E-06  4368   0.125E-02
   1 F= -.90261899E+03 E0= -.90261899E+03  d E =-.214957E-20  mag=    18.0000
  in kB      -2.33124    -2.35975    -2.43055     0.00000    -0.00000    -0.05158
  largest force 6.8 meV/Å
point 7
DAV:  38    -0.902619000599E+03    0.19321E-05   -0.16309E-06  4568   0.104E-02
   1 F= -.90261900E+03 E0= -.90261900E+03  d E =-.488361E-25  mag=    18.0000
  in kB      -2.30268    -2.32794    -2.40769    -0.00000     0.00000    -0.05464
  largest force 6.3 meV/Å
point 8
DAV:  11    -0.902618947428E+03    0.77119E-06   -0.16282E-06  4384   0.166E-02
   1 F= -.90261895E+03 E0= -.90261895E+03  d E =-.105334E-19  mag=    18.0000
  in kB      -2.37377    -2.52670    -2.65396    -0.00000     0.00000    -0.02813
  largest force 18.2 meV/Å
point 9
DAV:  11    -0.902618994143E+03    0.64994E-06   -0.19863E-06  4432   0.179E-02
   1 F= -.90261899E+03 E0= -.90261899E+03  d E =-.141502E-17  mag=    18.0000
  in kB      -2.46424    -2.41161    -2.52488     0.00000     0.00000    -0.01195
  largest force 17.3 meV/Å
point 10
DAV:  11    -0.902619032497E+03   -0.65076E-06   -0.36888E-06  4792   0.175E-02
   1 F= -.90261903E+03 E0= -.90261903E+03  d E =-.123460E-16  mag=    18.0000
  in kB      -2.29747    -2.34508    -2.44549    -0.00000     0.00000    -0.04075
  largest force 15.8 meV/Å
point 11
DAV:  14    -0.902619131898E+03    0.69929E-07   -0.55134E-07  3448   0.776E-03
   1 F= -.90261913E+03 E0= -.90261913E+03  d E =-.120677E-15  mag=    18.0000
  in kB      -2.32356    -2.36875    -2.47757    -0.00000     0.00000    -0.03425
  largest force 4.8 meV/Å
point 12
DAV:  14    -0.902619139087E+03   -0.55923E-07   -0.39384E-07  3312   0.722E-03
   1 F= -.90261914E+03 E0= -.90261914E+03  d E =-.434857E-15  mag=    18.0000
  in kB      -2.36518    -2.37566    -2.48032    -0.00000     0.00000    -0.03251
  largest force 2.8 meV/Å
point 13
DAV:  14    -0.902619139303E+03   -0.18816E-07   -0.73313E-08  3216   0.285E-03
   1 F= -.90261914E+03 E0= -.90261914E+03  d E =-.990589E-15  mag=    18.0000
  in kB      -2.35784    -2.36815    -2.47318    -0.00000     0.00000    -0.03252
  largest force 2.2 meV/Å
```

The last point's cell, and its atoms' positions in Å and forces in eV/Å, follow. The atoms are in the order 6 F, 6 Cr, 24 I and 4 Lu.

```
  volume of cell :     1390.43
      direct lattice vectors                 reciprocal lattice vectors
     0.691648100  0.000000000 -8.061377800     0.000267107  0.000000000 -0.124025357
    -0.000000020-11.802507700 -0.000000002    -0.034213968 -0.084727757 -0.002935482
   -14.611214490  5.901253875 -0.031467399    -0.068427936  0.000000000 -0.005870963

 POSITION                                       TOTAL-FORCE (eV/Angst)
 -----------------------------------------------------------------------------------
     -6.23560     -5.90125     -1.58921        -0.000320      0.000000      0.000676
     -7.68397      0.00000     -6.50363         0.000320     -0.000000     -0.000676
     -8.13105     -8.26960     -0.76699         0.001786      0.000928     -0.000978
     -8.13105     -3.53291     -0.76699         0.001786     -0.000928     -0.000978
     -5.78851      2.36835     -7.32586        -0.001786     -0.000928      0.000978
     -5.78851     -2.36835     -7.32586        -0.001786      0.000928      0.000978
    -11.15345      3.90823     -5.66416         0.000571      0.000082      0.001213
    -11.15345     -3.90823     -5.66416         0.000571     -0.000082      0.001213
      0.34582     -7.88275     -4.03069        -0.000000     -0.000235     -0.000000
      0.34582     -3.91975     -4.03069         0.000000      0.000235      0.000000
     -2.76612     -1.99302     -2.42869        -0.000571      0.000082     -0.001213
     -2.76612     -9.80948     -2.42869        -0.000571     -0.000082     -0.001213
     -5.29528     -5.90125     -6.37667        -0.000212      0.000000     -0.000166
     -2.36396     -7.94677     -4.37611        -0.000320     -0.000294      0.000205
     -8.43440     -3.68290     -5.13520        -0.000269     -0.000319     -0.000038
     -2.36396     -3.85573     -4.37611        -0.000320      0.000294      0.000205
     -8.43440     -8.11961     -5.13520        -0.000269      0.000319     -0.000038
     -8.62429      0.00000     -1.71618         0.000212     -0.000000      0.000166
     -5.48517     -2.21836     -2.95765         0.000269      0.000319      0.000038
    -11.55560      2.04552     -3.71673         0.000320      0.000294     -0.000205
     -5.48517      2.21836     -2.95765         0.000269     -0.000319      0.000038
    -11.55560     -2.04552     -3.71673         0.000320     -0.000294     -0.000205
    -11.32490     -5.90125     -3.77669         0.000456     -0.000000     -0.000435
    -10.84829     -5.90125     -7.53403         0.000274     -0.000000     -0.000474
     -0.03277     -9.77044     -2.07028         0.000191      0.000065     -0.000182
     -0.03277     -2.03207     -2.07028         0.000191     -0.000065     -0.000182
    -14.42285      0.00000     -2.16534         0.000223     -0.000000     -0.000215
      0.50328     -5.90125     -5.92751        -0.000223      0.000000      0.000215
    -10.85912     -2.05174     -7.67891         0.000011      0.000007     -0.000315
     -3.06045     -3.84951     -0.41393        -0.000011     -0.000007      0.000315
    -10.85912      2.05174     -7.67891         0.000011     -0.000007     -0.000315
     -3.06045     -7.95300     -0.41393        -0.000011      0.000007      0.000315
     -3.07128      0.00000     -0.55882        -0.000274      0.000000      0.000474
     -2.59467      0.00000     -4.31616        -0.000456      0.000000      0.000435
    -13.88679      3.86918     -6.02257        -0.000191     -0.000065      0.000182
    -13.88679     -3.86918     -6.02257        -0.000191      0.000065      0.000182
     -6.04435     -7.81321     -0.62890        -0.000738      0.000574     -0.000435
     -6.04435     -3.98930     -0.62890        -0.000738     -0.000574     -0.000435
     -7.87522     -1.91196     -7.46395         0.000738      0.000574      0.000435
     -7.87522      1.91196     -7.46395         0.000738     -0.000574      0.000435
 -----------------------------------------------------------------------------------
    total drift:                                0.000000     -0.000000     -0.000000
```

This is the unstrained structure of polymorph S1. Reduced by its symmetry, with the conventional cell in Å and degrees and one atom of each site, it is:

```
C2/m; a 29.222, b 11.803, c 8.091, α 90.0, β 94.8, γ 90.0
Lu 8j 0.791 0.338 0.924
Cr 8j 0.602 0.331 0.300
Cr 4h 0.000 0.332 0.500
I 4i 0.800 0.500 0.211
I 8j 0.906 0.327 0.458
I 8j 0.696 0.688 0.365
I 4i 0.601 0.500 0.535
I 4i 0.607 0.500 0.068
I 8j 0.993 0.172 0.743
I 4i 0.500 0.000 0.735
I 8j 0.606 0.826 0.051
F 4i 0.782 0.500 0.805
F 8j 0.720 0.299 0.907
Lu has 6 I/F at 2.14–3.00 Å; Cr has 6 I at 2.72–2.78 Å.
```

Tensors and directions refer to the frame that has x along a and y along b. In it the conventional cell's vectors, in Å, are:

```
a = 29.2224 0.0000 0.0629
b = 0.0000 11.8025 0.0000
c = -0.6916 0.0000 8.0614
```

### The strained cells

Hooke's law in Voigt's notation is σ = C ε, where the indices 1 to 6 stand for xx, yy, zz, yz, xz and xy, and a shear is the engineering strain, twice the tensor's entry. The symmetry of this cell leaves 13 independent constants. Each strain gives six stresses, and 4 strains fix them all. Each is taken with both signs, and half the difference of the two stresses is used, which cancels the stress at rest and the term of second order. In each run the first point has the atoms carried along by the strain, and the later ones relax them at a fixed cell.

Strain 1 is ε₁ = 1%.

```
point 1
DAV:  39    -0.902579327650E+03   -0.13054E-05   -0.43517E-07  4104   0.704E-03
   1 F= -.90257933E+03 E0= -.90257933E+03  d E =-.867773E-22  mag=    18.0000
  in kB     -10.92082    -3.78328    -3.75029     0.00000     0.00000    -0.23313
  largest force 176.4 meV/Å
point 2
DAV:  12    -0.902598394244E+03    0.52003E-06   -0.10358E-05  6536   0.198E-02
   1 F= -.90259839E+03 E0= -.90259839E+03  d E =-.710827E-22  mag=    18.0000
  in kB      -4.19765    -3.97224    -3.73551     0.00000    -0.00000     1.08124
  largest force 94.7 meV/Å
point 3
DAV:  13    -0.902589899581E+03    0.13576E-05   -0.12637E-05  6520   0.232E-02
   1 F= -.90258990E+03 E0= -.90258990E+03  d E =-.390914E-17  mag=    18.0000
  in kB      -4.28744    -3.20553    -2.90751     0.00000    -0.00000     1.21422
  largest force 95.5 meV/Å
point 4
DAV:  16    -0.902603106250E+03    0.83500E-06   -0.12852E-06  4328   0.121E-02
   1 F= -.90260311E+03 E0= -.90260311E+03  d E =-.125784E-14  mag=    18.0000
  in kB      -5.66323    -3.65629    -3.44224     0.00000    -0.00000     0.81288
  largest force 21.3 meV/Å
point 5
DAV:  70    -0.902603191600E+03    0.17904E-05   -0.11175E-05  4776   0.147E-02
   1 F= -.90260319E+03 E0= -.90260319E+03  d E =-.920627E-18  mag=    18.0000
  in kB      -5.29709    -3.33475    -3.11397     0.00000    -0.00000     0.77340
  largest force 31.5 meV/Å
point 6
DAV:  14    -0.902603061556E+03    0.56774E-07   -0.73273E-07  3888   0.105E-02
   1 F= -.90260306E+03 E0= -.90260306E+03  d E =-.350085E-16  mag=    18.0000
  in kB      -5.14779    -3.50882    -3.23320     0.00000    -0.00000     0.95631
  largest force 20.7 meV/Å
point 7
DAV:  14    -0.902603244273E+03   -0.36554E-07   -0.65976E-07  3672   0.873E-03
   1 F= -.90260324E+03 E0= -.90260324E+03  d E =-.419024E-15  mag=    18.0000
  in kB      -5.26800    -3.57627    -3.32084     0.00000    -0.00000     0.89313
  largest force 8.6 meV/Å
point 8
DAV:  14    -0.902603330049E+03   -0.10605E-06   -0.46350E-07  3488   0.641E-03
   1 F= -.90260333E+03 E0= -.90260333E+03  d E =-.302542E-14  mag=    18.0000
  in kB      -5.36680    -3.62306    -3.40239     0.00000    -0.00000     0.88587
  largest force 2.8 meV/Å
point 9
DAV:  39    -0.902603215770E+03   -0.16659E-05   -0.24320E-06  4520   0.131E-02
   1 F= -.90260322E+03 E0= -.90260322E+03  d E =-.177560E-17  mag=    18.0000
  in kB      -3.95126    -2.19688    -2.00950     0.00000    -0.00000     0.88148
  largest force 3.4 meV/Å
point 10
DAV:  14    -0.902603358907E+03    0.53085E-07   -0.46536E-07  3648   0.772E-03
   1 F= -.90260336E+03 E0= -.90260336E+03  d E =-.174346E-14  mag=    18.0000
  in kB      -5.35093    -3.63462    -3.40757     0.00000    -0.00000     0.89186
  largest force 4.1 meV/Å
point 11
DAV:  14    -0.902603354035E+03   -0.23581E-07   -0.34492E-07  3432   0.691E-03
   1 F= -.90260335E+03 E0= -.90260335E+03  d E =-.880056E-14  mag=    18.0000
  in kB      -5.36298    -3.62103    -3.38096     0.00000    -0.00000     0.89048
  largest force 3.9 meV/Å
point 12
DAV:  14    -0.902603353948E+03    0.50131E-08   -0.50000E-08  3360   0.265E-03
   1 F= -.90260335E+03 E0= -.90260335E+03  d E =-.152458E-13  mag=    18.0000
  in kB      -5.36515    -3.62238    -3.38296     0.00000    -0.00000     0.89033
  largest force 2.1 meV/Å
```

The last point's cell, positions and forces are:

```
  volume of cell :     1404.34
      direct lattice vectors                 reciprocal lattice vectors
     0.698564600 -0.000000000 -8.061377800     0.000264462  0.000000000 -0.124025357
    -0.000000020-11.802507700 -0.000000002    -0.033875216 -0.084727757 -0.002935482
   -14.757326590  5.901253875 -0.031467399    -0.067750432  0.000000000 -0.005870963

 POSITION                                       TOTAL-FORCE (eV/Angst)
 -----------------------------------------------------------------------------------
     -6.29315     -5.90125     -1.57276        -0.000009      0.000000     -0.000625
     -7.76561      0.00000     -6.52009         0.000009     -0.000000      0.000625
     -8.19337     -8.26803     -0.77309         0.000486      0.000975     -0.001311
     -8.19337     -3.53448     -0.77309         0.000486     -0.000975     -0.001311
     -5.86539      2.36677     -7.31976        -0.000486     -0.000975      0.001311
     -5.86539     -2.36677     -7.31976        -0.000486      0.000975      0.001311
    -11.26444      3.90348     -5.66062        -0.001165      0.000548      0.001646
    -11.26444     -3.90348     -5.66062        -0.001165     -0.000548      0.001646
      0.34928     -7.88475     -4.03069         0.000000      0.000219      0.000000
      0.34928     -3.91776     -4.03069        -0.000000     -0.000219     -0.000000
     -2.79432     -1.99778     -2.43223         0.001165      0.000548     -0.001646
     -2.79432     -9.80473     -2.43223         0.001165     -0.000548     -0.001646
     -5.35582     -5.90125     -6.36471        -0.000466      0.000000     -0.000556
     -2.36570     -7.94786     -4.38201        -0.000300      0.000084     -0.000099
     -8.53878     -3.67105     -5.13294         0.000275     -0.000077     -0.000256
     -2.36570     -3.85465     -4.38201        -0.000300     -0.000084     -0.000099
     -8.53878     -8.13146     -5.13294         0.000275      0.000077     -0.000256
     -8.70294      0.00000     -1.72813         0.000466     -0.000000      0.000556
     -5.51998     -2.23020     -2.95991        -0.000275      0.000077      0.000256
    -11.69306      2.04660     -3.71083         0.000300     -0.000084      0.000099
     -5.51998      2.23020     -2.95991        -0.000275     -0.000077      0.000256
    -11.69306     -2.04660     -3.71083         0.000300      0.000084      0.000099
    -11.43873     -5.90125     -3.77633         0.000554     -0.000000     -0.000068
    -10.95905     -5.90125     -7.52694         0.000500     -0.000000      0.000055
     -0.05528     -9.76810     -2.06941        -0.000107     -0.000038      0.000013
     -0.05528     -2.03440     -2.06941        -0.000107      0.000038      0.000013
    -14.57146      0.00000     -2.16637        -0.000002     -0.000000      0.000052
      0.51270     -5.90125     -5.92648         0.000002      0.000000     -0.000052
    -10.94849     -2.05044     -7.67816         0.000513     -0.000081     -0.000109
     -3.11027     -3.85081     -0.41469        -0.000513      0.000081      0.000109
    -10.94849      2.05044     -7.67816         0.000513      0.000081     -0.000109
     -3.11027     -7.95170     -0.41469        -0.000513     -0.000081      0.000109
     -3.09971      0.00000     -0.56591        -0.000500      0.000000     -0.000055
     -2.62004      0.00000     -4.31652        -0.000554      0.000000      0.000068
    -14.00348      3.86685     -6.02344         0.000107      0.000038     -0.000013
    -14.00348     -3.86685     -6.02344         0.000107     -0.000038     -0.000013
     -6.10424     -7.81743     -0.61863         0.000857      0.000532     -0.000491
     -6.10424     -3.98508     -0.61863         0.000857     -0.000532     -0.000491
     -7.95452     -1.91618     -7.47422        -0.000857      0.000532      0.000491
     -7.95452      1.91618     -7.47422        -0.000857     -0.000532      0.000491
 -----------------------------------------------------------------------------------
    total drift:                               -0.000000      0.000001     -0.000000
```

Strain 1 reversed is ε₁ = −1%.

```
point 1
DAV:  36    -0.902580127454E+03   -0.86640E-06   -0.81245E-06  5248   0.126E-02
   1 F= -.90258013E+03 E0= -.90258013E+03  d E =-.405481E-39  mag=    18.0000
  in kB       7.27138    -0.77208    -1.04030    -0.00000    -0.00000     0.24858
  largest force 196.3 meV/Å
point 2
DAV:  14    -0.902597484903E+03   -0.25769E-06   -0.76856E-06  6080   0.247E-02
   1 F= -.90259748E+03 E0= -.90259748E+03  d E =-.162487E-22  mag=    18.0000
  in kB      -0.38279    -0.89884    -1.22168    -0.00000     0.00000    -0.96809
  largest force 100.7 meV/Å
point 3
DAV:  19    -0.902560805324E+03   -0.42564E-07   -0.17581E-05  5360   0.225E-02
   1 F= -.90256081E+03 E0= -.90256081E+03  d E =-.377503E-18  mag=    18.0000
  in kB      -3.11594    -2.10224    -3.24953     0.00000     0.00000    -1.75655
  largest force 193.4 meV/Å
point 4
DAV:  26    -0.902607933316E+03    0.16480E-05   -0.96382E-06  4872   0.144E-02
   1 F= -.90260793E+03 E0= -.90260793E+03  d E =-.153957E-17  mag=    18.0000
  in kB      -0.30754    -2.31889    -2.79119    -0.00000     0.00000    -0.91103
  largest force 15.0 meV/Å
point 5
DAV:  42    -0.902607879146E+03   -0.18258E-06   -0.42990E-07  3960   0.775E-03
   1 F= -.90260788E+03 E0= -.90260788E+03  d E =-.121808E-44  mag=    18.0000
  in kB       1.02140    -0.97843    -1.45374    -0.00000     0.00000    -0.90650
  largest force 15.5 meV/Å
point 6
DAV:  14    -0.902607745047E+03    0.57327E-07   -0.62871E-07  3912   0.911E-03
   1 F= -.90260775E+03 E0= -.90260775E+03  d E =-.576621E-33  mag=    18.0000
  in kB       0.85314    -1.10424    -1.61445    -0.00000     0.00000    -0.96185
  largest force 18.5 meV/Å
point 7
DAV:  14    -0.902608103243E+03   -0.31513E-06   -0.60668E-07  3888   0.839E-03
   1 F= -.90260810E+03 E0= -.90260810E+03  d E =-.216582E-25  mag=    18.0000
  in kB       0.70905    -1.02864    -1.48894    -0.00000     0.00000    -0.95175
  largest force 7.6 meV/Å
point 8
DAV:  14    -0.902608145735E+03    0.47141E-07   -0.42907E-07  3360   0.691E-03
   1 F= -.90260815E+03 E0= -.90260815E+03  d E =-.723597E-20  mag=    18.0000
  in kB       0.78105    -1.04190    -1.51726    -0.00000     0.00000    -0.95332
  largest force 2.9 meV/Å
point 9
DAV:  14    -0.902608145360E+03   -0.65702E-07   -0.70654E-08  3288   0.281E-03
   1 F= -.90260815E+03 E0= -.90260815E+03  d E =-.589820E-17  mag=    18.0000
  in kB       0.78371    -1.03920    -1.51435    -0.00000     0.00000    -0.95313
  largest force 1.7 meV/Å
```

The last point's cell, positions and forces are:

```
  volume of cell :     1376.53
      direct lattice vectors                 reciprocal lattice vectors
     0.684731600  0.000000000 -8.061377800     0.000269805  0.000000000 -0.124025357
    -0.000000020-11.802507700 -0.000000002    -0.034559564 -0.084727757 -0.002935482
   -14.465102290  5.901253875 -0.031467399    -0.069119128  0.000000000 -0.005870963

 POSITION                                       TOTAL-FORCE (eV/Angst)
 -----------------------------------------------------------------------------------
     -6.17654     -5.90125     -1.60420         0.000020     -0.000000      0.000084
     -7.60383      0.00000     -6.48865        -0.000020      0.000000     -0.000084
     -8.06766     -8.27114     -0.76187        -0.000460     -0.001525      0.000455
     -8.06766     -3.53137     -0.76187        -0.000460      0.001525      0.000455
     -5.71271      2.36988     -7.33098         0.000460      0.001525     -0.000455
     -5.71271     -2.36988     -7.33098         0.000460     -0.001525     -0.000455
    -11.04248      3.91323     -5.66798         0.001462      0.000069     -0.000745
    -11.04248     -3.91323     -5.66798         0.001462     -0.000069     -0.000745
      0.34237     -7.88099     -4.03069        -0.000000     -0.000252     -0.000000
      0.34237     -3.92151     -4.03069         0.000000      0.000252      0.000000
     -2.73789     -1.98803     -2.42486        -0.001462      0.000069      0.000745
     -2.73789     -9.81448     -2.42486        -0.001462     -0.000069      0.000745
     -5.23270     -5.90125     -6.38777        -0.000147      0.000000      0.000160
     -2.36259     -7.94574     -4.36943         0.000219     -0.000205      0.000445
     -8.33006     -3.69615     -5.13961         0.000663      0.000596      0.000476
     -2.36259     -3.85677     -4.36943         0.000219      0.000205      0.000445
     -8.33006     -8.10636     -5.13961         0.000663     -0.000596      0.000476
     -8.54767      0.00000     -1.70507         0.000147     -0.000000     -0.000160
     -5.45031     -2.20510     -2.95324        -0.000663     -0.000596     -0.000476
    -11.41778      2.04449     -3.72341        -0.000219      0.000205     -0.000445
     -5.45031      2.20510     -2.95324        -0.000663      0.000596     -0.000476
    -11.41778     -2.04449     -3.72341        -0.000219     -0.000205     -0.000445
    -11.21038     -5.90125     -3.77719         0.000174     -0.000000     -0.000932
    -10.73863     -5.90125     -7.54192        -0.000129      0.000000      0.000135
     -0.01008     -9.77306     -2.07150        -0.000523     -0.000112     -0.000092
     -0.01008     -2.02944     -2.07150        -0.000523      0.000112     -0.000092
    -14.27340      0.00000     -2.16458         0.000306     -0.000000     -0.000060
      0.49303     -5.90125     -5.92827        -0.000306      0.000000      0.000060
    -10.77043     -2.05354     -7.68031         0.000153      0.000399     -0.000087
     -3.00994     -3.84772     -0.41253        -0.000153     -0.000399      0.000087
    -10.77043      2.05354     -7.68031         0.000153     -0.000399     -0.000087
     -3.00994     -7.95479     -0.41253        -0.000153      0.000399      0.000087
     -3.04174      0.00000     -0.55092         0.000129     -0.000000     -0.000135
     -2.56999      0.00000     -4.31565        -0.000174      0.000000      0.000932
    -13.77029      3.87181     -6.02134         0.000523      0.000112      0.000092
    -13.77029     -3.87181     -6.02134         0.000523     -0.000112      0.000092
     -5.98387     -7.80912     -0.63784         0.001338     -0.000402      0.000974
     -5.98387     -3.99339     -0.63784         0.001338      0.000402      0.000974
     -7.79650     -1.90787     -7.45500        -0.001338     -0.000402     -0.000974
     -7.79650      1.90787     -7.45500        -0.001338      0.000402     -0.000974
 -----------------------------------------------------------------------------------
    total drift:                                0.000000     -0.000000     -0.000000
```

Strain 2 is ε₂ = 1%.

```
point 1
DAV:  55    -0.902585153242E+03   -0.36023E-06   -0.40105E-06  4776   0.144E-02
   1 F= -.90258515E+03 E0= -.90258515E+03  d E =-.331771E-16  mag=    17.9999
  in kB      11.06041     4.85582     8.97318     0.00000     0.00000     0.23893
  largest force 173.2 meV/Å
point 2
DAV:  18    -0.902594829660E+03   -0.67235E-06   -0.17748E-06  4096   0.150E-02
   1 F= -.90259483E+03 E0= -.90259483E+03  d E =-.168324E-16  mag=    18.0000
  in kB      -3.11860    -5.52968    -1.95986     0.00000     0.00000     0.52542
  largest force 77.9 meV/Å
point 3
DAV:   9    -0.902596844273E+03    0.13056E-05   -0.15862E-05  6520   0.592E-02
   1 F= -.90259684E+03 E0= -.90259684E+03  d E =-.230581E-15  mag=    18.0000
  in kB      -3.51842    -6.65971    -3.02310     0.00000     0.00000     0.41648
  largest force 28.7 meV/Å
point 4
DAV:  31    -0.902596844909E+03    0.14755E-05   -0.23682E-06  4912   0.129E-02
   1 F= -.90259684E+03 E0= -.90259684E+03  d E =-.223270E-31  mag=    18.0000
  in kB      -3.35777    -6.48279    -2.86444     0.00000     0.00000     0.41236
  largest force 25.6 meV/Å
point 5
DAV:  16    -0.902584326607E+03    0.10332E-06   -0.10279E-05  5456   0.433E-02
   1 F= -.90258433E+03 E0= -.90258433E+03  d E =-.267249E-20  mag=    18.0000
  in kB      -4.09964    -6.18997    -2.23519     0.00000     0.00000     0.41922
  largest force 100.7 meV/Å
point 6
DAV:  14    -0.902597742530E+03    0.12708E-05   -0.77113E-06  5352   0.155E-02
   1 F= -.90259774E+03 E0= -.90259774E+03  d E =-.159801E-16  mag=    18.0000
  in kB      -3.71205    -6.67129    -3.01310     0.00000     0.00000     0.39219
  largest force 4.3 meV/Å
point 7
DAV:  14    -0.902597753754E+03   -0.90637E-07   -0.36713E-07  3528   0.690E-03
   1 F= -.90259775E+03 E0= -.90259775E+03  d E =-.376303E-15  mag=    18.0000
  in kB      -3.65635    -6.59641    -2.94281     0.00000     0.00000     0.38459
  largest force 3.7 meV/Å
point 8
DAV:  14    -0.902597755743E+03   -0.46071E-07   -0.38909E-07  3336   0.752E-03
   1 F= -.90259776E+03 E0= -.90259776E+03  d E =-.201268E-14  mag=    18.0000
  in kB      -3.64395    -6.58694    -2.92976     0.00000     0.00000     0.38604
  largest force 2.7 meV/Å
point 9
DAV:  42    -0.902597745141E+03   -0.16906E-05   -0.15936E-06  4344   0.921E-03
   1 F= -.90259775E+03 E0= -.90259775E+03  d E =-.371182E-25  mag=    18.0000
  in kB      -3.48104    -6.42413    -2.76894     0.00000     0.00000     0.38547
  largest force 2.2 meV/Å
point 10
DAV:  14    -0.902597752318E+03   -0.11716E-06   -0.10135E-07  3624   0.365E-03
   1 F= -.90259775E+03 E0= -.90259775E+03  d E =-.174687E-19  mag=    18.0000
  in kB      -3.64521    -6.58838    -2.93081     0.00000     0.00000     0.38622
  largest force 2.1 meV/Å
point 11
DAV:  14    -0.902597753475E+03   -0.20853E-07   -0.84646E-08  3384   0.288E-03
   1 F= -.90259775E+03 E0= -.90259775E+03  d E =-.894896E-17  mag=    18.0000
  in kB      -3.64441    -6.58750    -2.93001     0.00000     0.00000     0.38614
  largest force 2.0 meV/Å
```

The last point's cell, positions and forces are:

```
  volume of cell :     1404.34
      direct lattice vectors                 reciprocal lattice vectors
     0.691648100  0.000000000 -8.061377800     0.000267107  0.000000000 -0.124025357
     0.000000000-11.920532800  0.000000000    -0.034213968 -0.083888868 -0.002935482
   -14.611214500  5.960266400 -0.031467400    -0.068427936 -0.000000000 -0.005870963

 POSITION                                       TOTAL-FORCE (eV/Angst)
 -----------------------------------------------------------------------------------
     -6.24444     -5.96027     -1.57348        -0.000182      0.000000     -0.000859
     -7.67513      0.00000     -6.51937         0.000182     -0.000000      0.000859
     -8.13073     -8.37261     -0.77418         0.000462     -0.000235      0.000790
     -8.13073     -3.54793     -0.77418         0.000462      0.000235      0.000790
     -5.78884      2.41234     -7.31867        -0.000462      0.000235     -0.000790
     -5.78884     -2.41234     -7.31867        -0.000462     -0.000235     -0.000790
    -11.15323      3.95105     -5.66956         0.000861     -0.000133     -0.000340
    -11.15323     -3.95105     -5.66956         0.000861      0.000133     -0.000340
      0.34582     -7.95840     -4.03069         0.000000      0.000489      0.000000
      0.34582     -3.96214     -4.03069         0.000000     -0.000489     -0.000000
     -2.76634     -2.00921     -2.42329        -0.000861     -0.000133      0.000340
     -2.76634     -9.91132     -2.42329        -0.000861      0.000133      0.000340
     -5.29015     -5.96027     -6.37398        -0.000176     -0.000000     -0.000079
     -2.36643     -8.03824     -4.36836        -0.000285      0.000443     -0.000062
     -8.43161     -3.71687     -5.15332        -0.000021     -0.000290     -0.000451
     -2.36643     -3.88229     -4.36836        -0.000285     -0.000443     -0.000062
     -8.43161     -8.20366     -5.15332        -0.000021      0.000290     -0.000451
     -8.62942      0.00000     -1.71886         0.000176      0.000000      0.000079
     -5.48796     -2.24339     -2.93952         0.000021      0.000290      0.000451
    -11.55313      2.07798     -3.72449         0.000285     -0.000443      0.000062
     -5.48796      2.24339     -2.93952         0.000021     -0.000290      0.000451
    -11.55313     -2.07798     -3.72449         0.000285      0.000443      0.000062
    -11.32183     -5.96027     -3.79062         0.000580     -0.000000      0.000335
    -10.86014     -5.96027     -7.53271         0.000678     -0.000000     -0.000227
     -0.03112     -9.85585     -2.07274        -0.000123     -0.000113      0.000432
     -0.03112     -2.06469     -2.07274        -0.000123      0.000113      0.000432
    -14.41719      0.00000     -2.17368        -0.000224     -0.000000      0.000404
      0.49762     -5.96027     -5.91916         0.000224     -0.000000     -0.000404
    -10.85335     -2.08457     -7.68071         0.000385     -0.000118      0.000053
     -3.06622     -3.87569     -0.41213        -0.000385      0.000118     -0.000053
    -10.85335      2.08457     -7.68071         0.000385      0.000118      0.000053
     -3.06622     -8.04484     -0.41213        -0.000385     -0.000118     -0.000053
     -3.05943      0.00000     -0.56014        -0.000678     -0.000000      0.000227
     -2.59774     -0.00000     -4.30222        -0.000580     -0.000000     -0.000335
    -13.88844      3.89558     -6.02010         0.000123      0.000113     -0.000432
    -13.88844     -3.89558     -6.02010         0.000123     -0.000113     -0.000432
     -6.05271     -7.88119     -0.62180        -0.000672     -0.001177      0.001461
     -6.05271     -4.03934     -0.62180        -0.000672      0.001177      0.001461
     -7.86685     -1.92092     -7.47104         0.000672     -0.001177     -0.001461
     -7.86685      1.92092     -7.47104         0.000672      0.001177     -0.001461
 -----------------------------------------------------------------------------------
    total drift:                                0.000000     -0.000000      0.000000
```

Strain 2 reversed is ε₂ = −1%.

```
point 1
DAV:  31    -0.902587323689E+03   -0.17831E-05   -0.19550E-05  7240   0.212E-02
   1 F= -.90258732E+03 E0= -.90258732E+03  d E =-.146310E-22  mag=    18.0000
  in kB      -7.54914    -0.97073    -5.74151     0.00000     0.00000    -0.43848
  largest force 143.5 meV/Å
point 2
DAV:  14    -0.902600857789E+03   -0.42712E-06   -0.39152E-06  5128   0.147E-02
   1 F= -.90260086E+03 E0= -.90260086E+03  d E =-.351764E-16  mag=    18.0000
  in kB      -0.78191     1.89664    -2.28742     0.00000    -0.00000    -0.46576
  largest force 43.4 meV/Å
point 3
DAV:  19    -0.902590205653E+03    0.85744E-06   -0.55039E-06  4688   0.155E-02
   1 F= -.90259021E+03 E0= -.90259021E+03  d E =-.773306E-15  mag=    18.0000
  in kB      -2.04421     1.06931    -2.78219     0.00000    -0.00000    -0.47513
  largest force 90.3 meV/Å
point 4
DAV:  16    -0.902602489535E+03   -0.11552E-05   -0.52175E-06  5272   0.143E-02
   1 F= -.90260249E+03 E0= -.90260249E+03  d E =-.267575E-15  mag=    18.0000
  in kB      -1.15195     2.23774    -2.08556     0.00000    -0.00000    -0.44209
  largest force 6.2 meV/Å
point 5
DAV:  14    -0.902602556097E+03   -0.18807E-06   -0.36925E-07  3360   0.688E-03
   1 F= -.90260256E+03 E0= -.90260256E+03  d E =-.431223E-15  mag=    18.0000
  in kB      -1.08769     2.25086    -2.01839     0.00000    -0.00000    -0.44518
  largest force 3.4 meV/Å
point 6
DAV:  14    -0.902602544479E+03   -0.39654E-07   -0.39307E-07  3344   0.756E-03
   1 F= -.90260254E+03 E0= -.90260254E+03  d E =-.549634E-15  mag=    18.0000
  in kB      -1.07914     2.26301    -2.02484     0.00000    -0.00000    -0.44798
  largest force 3.3 meV/Å
point 7
DAV:  14    -0.902602535300E+03    0.42724E-07   -0.38826E-07  3240   0.749E-03
   1 F= -.90260254E+03 E0= -.90260254E+03  d E =-.663786E-15  mag=    18.0000
  in kB      -1.08628     2.26061    -2.02662     0.00000    -0.00000    -0.44495
  largest force 3.9 meV/Å
point 8
DAV:  14    -0.902602538014E+03   -0.10252E-07   -0.35241E-07  3168   0.679E-03
   1 F= -.90260254E+03 E0= -.90260254E+03  d E =-.700848E-15  mag=    18.0000
  in kB      -1.07967     2.25853    -2.01907     0.00000    -0.00000    -0.44117
  largest force 3.1 meV/Å
point 9
DAV:  14    -0.902602540567E+03    0.54933E-08   -0.31364E-07  3144   0.668E-03
   1 F= -.90260254E+03 E0= -.90260254E+03  d E =-.792597E-15  mag=    18.0000
  in kB      -1.08041     2.24916    -2.01406     0.00000    -0.00000    -0.43457
  largest force 2.0 meV/Å
point 10
DAV:  36    -0.902603645999E+03   -0.81171E-06   -0.89989E-06  5800   0.183E-02
   1 F= -.90260365E+03 E0= -.90260365E+03  d E =-.574433E-37  mag=    17.9999
  in kB       1.65277     5.13378     0.65732     0.00000    -0.00000    -0.40412
  largest force 33.0 meV/Å
point 11
DAV:  14    -0.902601827759E+03   -0.29964E-06   -0.10021E-06  3912   0.985E-03
   1 F= -.90260183E+03 E0= -.90260183E+03  d E =-.483785E-28  mag=    18.0000
  in kB      -0.97701     2.55363    -1.93407     0.00000    -0.00000    -0.47046
  largest force 39.2 meV/Å
point 12
DAV:  14    -0.902602369913E+03    0.89349E-07   -0.61607E-07  3688   0.839E-03
   1 F= -.90260237E+03 E0= -.90260237E+03  d E =-.252726E-25  mag=    18.0000
  in kB      -1.01455     2.37283    -1.98574     0.00000    -0.00000    -0.45015
  largest force 19.8 meV/Å
point 13
DAV:  14    -0.902602392703E+03   -0.16407E-06   -0.46044E-07  3384   0.789E-03
   1 F= -.90260239E+03 E0= -.90260239E+03  d E =-.493090E-24  mag=    18.0000
  in kB      -1.06474     2.35041    -1.97589     0.00000    -0.00000    -0.44990
  largest force 10.8 meV/Å
point 14
DAV:  14    -0.902602447012E+03    0.23074E-06   -0.37173E-07  3360   0.743E-03
   1 F= -.90260245E+03 E0= -.90260245E+03  d E =-.266053E-23  mag=    18.0000
  in kB      -1.03443     2.31985    -2.01612     0.00000    -0.00000    -0.44669
  largest force 13.1 meV/Å
point 15
DAV:  34    -0.902602417259E+03    0.12332E-05   -0.14582E-05  6184   0.212E-02
   1 F= -.90260242E+03 E0= -.90260242E+03  d E =-.726106E-29  mag=    18.0000
  in kB      -1.01757     2.39120    -1.92090     0.00000    -0.00000    -0.45269
  largest force 9.9 meV/Å
point 16
DAV:  14    -0.902602384320E+03    0.47559E-06   -0.55790E-07  3880   0.838E-03
   1 F= -.90260238E+03 E0= -.90260238E+03  d E =-.462885E-21  mag=    18.0000
  in kB      -1.00356     2.21679    -2.07367     0.00000     0.00000    -0.44034
  largest force 13.7 meV/Å
point 17
DAV:  14    -0.902602546349E+03   -0.18464E-06   -0.52305E-07  3576   0.820E-03
   1 F= -.90260255E+03 E0= -.90260255E+03  d E =-.336376E-19  mag=    18.0000
  in kB      -1.08483     2.25105    -2.01218     0.00000    -0.00000    -0.43992
  largest force 3.6 meV/Å
point 18
DAV:  14    -0.902602546733E+03    0.11896E-07   -0.92757E-08  3360   0.284E-03
   1 F= -.90260255E+03 E0= -.90260255E+03  d E =-.258674E-18  mag=    18.0000
  in kB      -1.08337     2.25247    -2.01112     0.00000    -0.00000    -0.44047
  largest force 2.5 meV/Å
```

The last point's cell, positions and forces are:

```
  volume of cell :     1376.53
      direct lattice vectors                 reciprocal lattice vectors
     0.691648100  0.000000000 -8.061377800     0.000267107 -0.000000000 -0.124025357
     0.000000000-11.684482600  0.000000000    -0.034213968 -0.085583593 -0.002935482
   -14.611214500  5.842241300 -0.031467400    -0.068427936 -0.000000000 -0.005870963

 POSITION                                       TOTAL-FORCE (eV/Angst)
 -----------------------------------------------------------------------------------
     -6.22600     -5.84224     -1.60358         0.000240     -0.000000      0.000171
     -7.69356      0.00000     -6.48926        -0.000240      0.000000     -0.000171
     -8.12997     -8.16665     -0.76110         0.000710      0.000480     -0.000323
     -8.12997     -3.51783     -0.76110         0.000710     -0.000480     -0.000323
     -5.78960      2.32441     -7.33174        -0.000710     -0.000480      0.000323
     -5.78960     -2.32441     -7.33174        -0.000710      0.000480      0.000323
    -11.15317      3.86557     -5.65928        -0.000931      0.000104      0.000873
    -11.15317     -3.86557     -5.65928        -0.000931     -0.000104      0.000873
      0.34582     -7.80720     -4.03069        -0.000000      0.000076     -0.000000
      0.34582     -3.87729     -4.03069        -0.000000     -0.000076     -0.000000
     -2.76640     -1.97667     -2.43356         0.000931      0.000104     -0.000873
     -2.76640     -9.70781     -2.43356         0.000931     -0.000104     -0.000873
     -5.29954     -5.84224     -6.37693         0.000106     -0.000000     -0.000241
     -2.36170     -7.85619     -4.38338        -0.000033      0.000023     -0.000356
     -8.43692     -3.64794     -5.11848        -0.000222      0.000162     -0.000243
     -2.36170     -3.82830     -4.38338        -0.000033     -0.000023     -0.000356
     -8.43692     -8.03654     -5.11848        -0.000222     -0.000162     -0.000243
     -8.62003     -0.00000     -1.71592        -0.000106     -0.000000      0.000241
     -5.48265     -2.19430     -2.97436         0.000222     -0.000162      0.000243
    -11.55786      2.01394     -3.70947         0.000033     -0.000023      0.000356
     -5.48265      2.19430     -2.97436         0.000222      0.000162      0.000243
    -11.55786     -2.01394     -3.70947         0.000033      0.000023      0.000356
    -11.32718     -5.84224     -3.76343        -0.000216     -0.000000      0.000725
    -10.83673     -5.84224     -7.53629         0.000133     -0.000000      0.000021
     -0.03460     -9.68432     -2.06766         0.000185     -0.000237     -0.000049
     -0.03460     -2.00016     -2.06766         0.000185      0.000237     -0.000049
    -14.42767     -0.00000     -2.15705        -0.000134     -0.000000     -0.000005
      0.50810     -5.84224     -5.93579         0.000134     -0.000000      0.000005
    -10.86507     -2.01969     -7.67848        -0.000119     -0.000179      0.000124
     -3.05450     -3.82255     -0.41437         0.000119      0.000179     -0.000124
    -10.86507      2.01969     -7.67848        -0.000119      0.000179      0.000124
     -3.05450     -7.86193     -0.41437         0.000119     -0.000179     -0.000124
     -3.08284     -0.00000     -0.55655        -0.000133     -0.000000     -0.000021
     -2.59239      0.00000     -4.32941         0.000216      0.000000     -0.000725
    -13.88496      3.84208     -6.02519        -0.000185      0.000237      0.000049
    -13.88496     -3.84208     -6.02519        -0.000185     -0.000237      0.000049
     -6.03562     -7.74437     -0.63371        -0.002486      0.000355     -0.000213
     -6.03562     -3.94012     -0.63371        -0.002486     -0.000355     -0.000213
     -7.88395     -1.90213     -7.45914         0.002486      0.000355      0.000213
     -7.88395      1.90213     -7.45914         0.002486     -0.000355      0.000213
 -----------------------------------------------------------------------------------
    total drift:                               -0.000000      0.000000      0.000000
```

Strain 3 is ε₃ = 1%, ε₄ = 1.5%.

```
point 1
DAV:  33    -0.902555503110E+03   -0.83014E-06   -0.66427E-06  7440   0.259E-02
   1 F= -.90255550E+03 E0= -.90255550E+03  d E =-.189909E-35  mag=    18.0000
  in kB      -3.25915    -4.86370    -8.03444     0.65437    -5.04565     0.18283
  largest force 202.5 meV/Å
point 2
DAV:  15    -0.902591241768E+03   -0.19571E-05   -0.96536E-06  8080   0.258E-02
   1 F= -.90259124E+03 E0= -.90259124E+03  d E =-.401684E-30  mag=    18.0000
  in kB      -3.66925    -1.91732    -2.65076     0.57655     0.58014     0.18273
  largest force 178.2 meV/Å
point 3
DAV:  21    -0.902560842642E+03    0.15881E-05   -0.16851E-06  5800   0.122E-02
   1 F= -.90256084E+03 E0= -.90256084E+03  d E =-.129167E-24  mag=    18.0000
  in kB      -2.20128    -2.30839    -2.81169     0.62101     1.28151     0.24381
  largest force 257.5 meV/Å
point 4
DAV:  18    -0.902604299469E+03    0.22745E-06   -0.94574E-06  7904   0.210E-02
   1 F= -.90260430E+03 E0= -.90260430E+03  d E =-.998878E-22  mag=    18.0000
  in kB      -3.35211    -3.06282    -4.31284     0.58465    -0.74483     0.22234
  largest force 28.3 meV/Å
point 5
DAV:  14    -0.902605012562E+03   -0.15991E-06   -0.15529E-06  5408   0.125E-02
   1 F= -.90260501E+03 E0= -.90260501E+03  d E =-.127155E-20  mag=    18.0000
  in kB      -2.98131    -2.59421    -3.75580     0.60104    -0.36719     0.17946
  largest force 28.2 meV/Å
point 6
DAV:  14    -0.902604308688E+03   -0.42022E-06   -0.37253E-06  6664   0.160E-02
   1 F= -.90260431E+03 E0= -.90260431E+03  d E =-.136029E-19  mag=    18.0000
  in kB      -3.32515    -2.70508    -3.70422     0.66689    -0.23951     0.17080
  largest force 39.5 meV/Å
point 7
DAV:  42    -0.902605037131E+03    0.82579E-06   -0.96800E-06  7120   0.214E-02
   1 F= -.90260504E+03 E0= -.90260504E+03  d E =-.431983E-30  mag=    18.0000
  in kB      -3.89212    -3.49910    -4.65531     0.60108    -0.36633     0.18541
  largest force 22.0 meV/Å
point 8
DAV:  14    -0.902603818351E+03   -0.19263E-06   -0.22496E-06  6376   0.160E-02
   1 F= -.90260382E+03 E0= -.90260382E+03  d E =-.101451E-21  mag=    18.0000
  in kB      -3.30969    -2.81327    -3.91875     0.66392    -0.48495     0.17329
  largest force 48.3 meV/Å
point 9
DAV:  14    -0.902605345869E+03    0.31923E-06   -0.20904E-06  5856   0.128E-02
   1 F= -.90260535E+03 E0= -.90260535E+03  d E =-.946132E-20  mag=    18.0000
  in kB      -3.31764    -2.84908    -3.97556     0.61482    -0.41614     0.17886
  largest force 8.0 meV/Å
point 10
DAV:  37    -0.902605332660E+03    0.11549E-05   -0.79048E-07  5680   0.121E-02
   1 F= -.90260533E+03 E0= -.90260533E+03  d E =-.131712E-61  mag=    18.0000
  in kB      -3.25484    -2.78688    -3.91423     0.61566    -0.41754     0.17976
  largest force 8.4 meV/Å
point 11
DAV:  14    -0.902604693232E+03   -0.78856E-06   -0.17683E-06  5344   0.172E-02
   1 F= -.90260469E+03 E0= -.90260469E+03  d E =-.548492E-43  mag=    18.0000
  in kB      -3.00136    -2.70593    -3.83734     0.64462    -0.47386     0.17936
  largest force 41.2 meV/Å
point 12
DAV:  14    -0.902605398070E+03   -0.60063E-07   -0.11305E-06  5264   0.122E-02
   1 F= -.90260540E+03 E0= -.90260540E+03  d E =-.212800E-34  mag=    18.0000
  in kB      -3.29883    -2.85340    -3.97896     0.62523    -0.41551     0.18124
  largest force 10.2 meV/Å
point 13
DAV:  14    -0.902605194014E+03   -0.19922E-06   -0.66218E-07  4896   0.833E-03
   1 F= -.90260519E+03 E0= -.90260519E+03  d E =-.419919E-31  mag=    18.0000
  in kB      -3.20469    -2.87925    -4.01051     0.64225    -0.41086     0.18354
  largest force 25.0 meV/Å
point 14
DAV:  14    -0.902605400726E+03   -0.15876E-06   -0.55864E-07  4608   0.851E-03
   1 F= -.90260540E+03 E0= -.90260540E+03  d E =-.599941E-29  mag=    18.0000
  in kB      -3.25336    -2.82967    -3.95731     0.63476    -0.41763     0.17947
  largest force 1.6 meV/Å
point 15
DAV:  14    -0.902605401423E+03    0.92550E-08   -0.83588E-08  4360   0.320E-03
   1 F= -.90260540E+03 E0= -.90260540E+03  d E =-.288101E-27  mag=    18.0000
  in kB      -3.26376    -2.84035    -3.96769     0.63471    -0.41759     0.17914
  largest force 4.3 meV/Å
```

The last point's cell, positions and forces are:

```
  volume of cell :     1404.26
      direct lattice vectors                 reciprocal lattice vectors
     0.691648100 -0.060460300 -8.141991600     0.000267107  0.000921032 -0.122804222
    -0.000000000-11.802507700 -0.088518800    -0.034213969 -0.084710676 -0.002277378
   -14.611214500  5.901017900  0.012477300    -0.068427936  0.000043599 -0.005813159

 POSITION                                       TOTAL-FORCE (eV/Angst)
 -----------------------------------------------------------------------------------
     -6.23540     -5.89962     -1.63155        -0.000132      0.000351      0.000027
     -7.68417     -0.06233     -6.58648         0.000132     -0.000351     -0.000027
     -8.12409     -8.26373     -0.83469         0.000154     -0.000503     -0.001364
     -8.13485     -3.52795     -0.78812        -0.002204     -0.000405      0.001595
     -5.79547      2.30178     -7.38335        -0.000154      0.000503      0.001364
     -5.78472     -2.43400     -7.42991         0.002204      0.000405     -0.001595
    -11.15636      3.86813     -5.70560        -0.000969      0.000127      0.001002
    -11.15137     -3.94394     -5.74356         0.003398     -0.000337     -0.002666
    -14.25720     -2.01307     -4.10863        -0.000368      0.000111      0.000452
      0.33763     -3.94888     -4.10941         0.000368     -0.000111     -0.000452
     -2.76820     -2.01801     -2.47447        -0.003398      0.000337      0.002666
     -2.76320     -9.83008     -2.51243         0.000969     -0.000127     -0.001002
     -5.28381     -5.97787     -6.50163        -0.000016      0.000039      0.000286
     -2.35785     -7.96194     -4.45491        -0.000224      0.000256     -0.000140
     -8.42537     -3.73686     -5.22676        -0.000403     -0.000046     -0.000845
     -2.37705     -3.86478     -4.44690         0.000915     -0.000299     -0.000559
     -8.43577     -8.18263     -5.28046         0.000038     -0.000562     -0.000204
     -8.63575      0.01592     -1.71640         0.000016     -0.000039     -0.000286
     -5.49420     -2.22509     -2.99128         0.000403      0.000046      0.000845
    -11.56172      1.99999     -3.76313         0.000224     -0.000256      0.000140
     -5.48380      2.22068     -2.93758        -0.000038      0.000562      0.000204
    -11.54252     -2.09717     -3.77114        -0.000915      0.000299      0.000559
    -11.31739     -5.96013     -3.88186        -0.000151     -0.000449      0.001000
    -10.85813     -5.91838     -7.63925        -0.000241     -0.000487      0.000493
     -0.02698     -9.80386     -2.16067         0.000132     -0.000020      0.000716
     -0.03222     -2.07138     -2.13251         0.000799      0.000294     -0.000520
    -14.41578     -0.03591     -2.20500        -0.000147     -0.000069      0.000010
      0.49622     -5.92604     -6.01304         0.000147      0.000069     -0.000010
    -10.86018     -2.07617     -7.74995        -0.000095     -0.000036      0.000429
     -3.05939     -3.88578     -0.46808         0.000095      0.000036     -0.000429
    -10.86864      2.03280     -7.74808        -0.000018      0.000466     -0.000023
     -3.05093     -7.99475     -0.46995         0.000018     -0.000466      0.000023
     -3.06144     -0.04357     -0.57879         0.000241      0.000487     -0.000493
     -2.60217     -0.00182     -4.33618         0.000151      0.000449     -0.001000
    -13.89259      3.84191     -6.05737        -0.000132      0.000020     -0.000716
    -13.88734     -3.89057     -6.08553        -0.000799     -0.000294      0.000520
     -6.03566     -7.81797     -0.68680         0.000548     -0.000221      0.000262
     -6.04831     -3.99194     -0.65983         0.001243     -0.000590     -0.000670
     -7.87126     -1.97001     -7.55820        -0.001243      0.000590      0.000670
     -7.88391      1.85602     -7.53124        -0.000548      0.000221     -0.000262
 -----------------------------------------------------------------------------------
    total drift:                               -0.000000     -0.000000     -0.000000
```

Strain 3 reversed is ε₃ = −1%, ε₄ = −1.5%.

```
point 1
DAV:  39    -0.902556627842E+03   -0.12463E-05   -0.69752E-07  5488   0.209E-02
   1 F= -.90255663E+03 E0= -.90255663E+03  d E =-.776644E-19  mag=    18.0000
  in kB      -1.01325     1.16426     4.20090    -0.73226     5.67986    -0.33689
  largest force 231.1 meV/Å
point 2
DAV:  15    -0.902604618660E+03    0.41753E-06   -0.97661E-06  8080   0.613E-02
   1 F= -.90260462E+03 E0= -.90260462E+03  d E =-.154362E-15  mag=    18.0000
  in kB      -1.26549    -2.15022    -1.20050    -0.59918     0.26694    -0.24418
  largest force 116.2 meV/Å
point 3
DAV:  18    -0.902581612154E+03   -0.19142E-05   -0.12455E-05  7904   0.261E-02
   1 F= -.90258161E+03 E0= -.90258161E+03  d E =-.459151E-12  mag=    18.0000
  in kB      -2.27579    -2.33116    -1.79164    -0.59733    -1.35993    -0.18832
  largest force 228.9 meV/Å
point 4
DAV:  32    -0.902604606771E+03   -0.14785E-05   -0.85892E-06  8400   0.189E-02
   1 F= -.90260461E+03 E0= -.90260461E+03  d E =-.105199E-53  mag=    18.0000
  in kB      -1.26150    -2.14680    -1.19529    -0.60017     0.26322    -0.24015
  largest force 117.8 meV/Å
point 5
DAV:  24    -0.902603613228E+03   -0.13294E-05   -0.11883E-05  6672   0.163E-02
   1 F= -.90260361E+03 E0= -.90260361E+03  d E =-.480475E-17  mag=    18.0000
  in kB      -1.55242    -1.77944    -0.74715    -0.50139     0.29379    -0.26270
  largest force 96.9 meV/Å
point 6
DAV:  15    -0.902609806325E+03   -0.16847E-05   -0.17503E-05  7160   0.336E-02
   1 F= -.90260981E+03 E0= -.90260981E+03  d E =-.639618E-13  mag=    18.0000
  in kB      -0.58861    -1.25086    -0.30539    -0.55169     0.37988    -0.24193
  largest force 40.1 meV/Å
point 7
DAV:  15    -0.902612189815E+03   -0.57100E-06   -0.68611E-06  7064   0.149E-02
   1 F= -.90261219E+03 E0= -.90261219E+03  d E =-.104986E-12  mag=    18.0000
  in kB      -1.28285    -1.75992    -0.75836    -0.55155     0.26838    -0.20580
  largest force 23.6 meV/Å
point 8
DAV:  32    -0.902612177403E+03   -0.84908E-06   -0.73102E-06  7560   0.244E-02
   1 F= -.90261218E+03 E0= -.90261218E+03  d E =-.553190E-44  mag=    17.9999
  in kB      -1.16202    -1.65218    -0.63611    -0.54744     0.26345    -0.20706
  largest force 24.8 meV/Å
point 9
DAV:  16    -0.902605470645E+03   -0.11462E-05   -0.11428E-05  7768   0.226E-02
   1 F= -.90260547E+03 E0= -.90260547E+03  d E =-.296129E-24  mag=    18.0000
  in kB      -1.13586    -1.91536    -0.93775    -0.70968     0.46872    -0.24517
  largest force 115.2 meV/Å
point 10
DAV:  15    -0.902613325957E+03   -0.39839E-06   -0.10758E-05  7552   0.321E-02
   1 F= -.90261333E+03 E0= -.90261333E+03  d E =-.285111E-18  mag=    18.0000
  in kB      -1.25237    -1.70050    -0.61995    -0.62996     0.29699    -0.20275
  largest force 11.8 meV/Å
point 11
DAV:  31    -0.902613311343E+03    0.56533E-06   -0.15465E-05  7736   0.545E-02
   1 F= -.90261331E+03 E0= -.90261331E+03  d E =-.287569E-53  mag=    18.0000
  in kB      -1.56823    -2.01759    -0.94102    -0.63182     0.29103    -0.20319
  largest force 11.6 meV/Å
point 12
DAV:  15    -0.902612105572E+03    0.77795E-07   -0.19305E-06  5784   0.117E-02
   1 F= -.90261211E+03 E0= -.90261211E+03  d E =-.424903E-35  mag=    18.0000
  in kB      -1.17117    -1.97965    -0.96553    -0.63518     0.29700    -0.20596
  largest force 37.2 meV/Å
point 13
DAV:  14    -0.902613476678E+03   -0.18144E-05   -0.10362E-06  5272   0.116E-02
   1 F= -.90261348E+03 E0= -.90261348E+03  d E =-.124545E-24  mag=    18.0000
  in kB      -1.35899    -1.87021    -0.80636    -0.63767     0.31307    -0.20566
  largest force 2.6 meV/Å
point 14
DAV:  32    -0.902613461437E+03    0.39409E-06   -0.32336E-06  6912   0.149E-02
   1 F= -.90261346E+03 E0= -.90261346E+03  d E =-.390441E-63  mag=    18.0000
  in kB      -1.29103    -1.80181    -0.74185    -0.63784     0.31374    -0.20620
  largest force 2.6 meV/Å
point 15
DAV:  14    -0.902613474983E+03   -0.25604E-07   -0.17268E-07  4912   0.430E-03
   1 F= -.90261347E+03 E0= -.90261347E+03  d E =-.364127E-34  mag=    18.0000
  in kB      -1.37375    -1.88558    -0.82346    -0.63769     0.31314    -0.20587
  largest force 2.3 meV/Å
```

The last point's cell, positions and forces are:

```
  volume of cell :     1376.45
      direct lattice vectors                 reciprocal lattice vectors
     0.691648100  0.060460300 -7.980764000     0.000267107 -0.000939639 -0.125285257
     0.000000000-11.802507700  0.088518800    -0.034213968 -0.084754811 -0.003607214
   -14.611214500  5.901489900 -0.075412100    -0.068427936 -0.000044480 -0.005930603

 POSITION                                       TOTAL-FORCE (eV/Angst)
 -----------------------------------------------------------------------------------
     -6.23853     -5.89952     -1.55167         0.000320     -0.000670     -0.000093
     -7.68104      0.05897     -6.41598        -0.000320      0.000670      0.000093
     -8.14202     -8.27772     -0.69668         0.001105     -0.000961      0.000852
     -8.12580     -3.53458     -0.74964        -0.000920     -0.000267      0.000453
     -5.77755      2.43716     -7.27098        -0.001105      0.000961     -0.000852
     -5.79377     -2.30597     -7.21802         0.000920      0.000267     -0.000453
    -11.14751      3.94698     -5.61816        -0.001573      0.000263      0.000597
    -11.15532     -3.87422     -5.58215         0.000710     -0.000318     -0.000955
      0.33710     -7.85150     -3.94195         0.000099      0.000010      0.000107
    -14.25666      2.01094     -4.02571        -0.000099     -0.000010     -0.000107
     -2.76425     -1.96633     -2.38551        -0.000710      0.000318      0.000955
     -2.77206     -9.78754     -2.34950         0.001573     -0.000263     -0.000597
     -5.30879     -5.82558     -6.25687         0.000066      0.000431     -0.000412
     -2.37043     -7.93256     -4.30291        -0.000397     -0.000198     -0.000049
     -8.44370     -3.63102     -5.04132         0.000243      0.000248     -0.000219
     -2.35060     -3.84790     -4.30392        -0.000008      0.000001     -0.000074
     -8.43079     -8.05574     -4.98499        -0.000032     -0.000059      0.000064
     -8.61078     -0.01497     -1.71079        -0.000066     -0.000431      0.000412
     -5.47586     -2.20954     -2.92633        -0.000243     -0.000248      0.000219
    -11.54913      2.09200     -3.66474         0.000397      0.000198      0.000049
     -5.48877      2.21518     -2.98266         0.000032      0.000059     -0.000064
    -11.56897     -1.99266     -3.66374         0.000008     -0.000001      0.000074
    -11.33183     -5.84210     -3.66908         0.000032     -0.000120      0.000225
    -10.83507     -5.88703     -7.42453         0.000275     -0.000484     -0.000122
     -0.04178     -9.73619     -1.98223        -0.000162     -0.000002      0.000325
     -0.03437     -1.99088     -2.00887         0.000123      0.000048     -0.000012
      0.18020     -5.86639     -2.05083        -0.000111     -0.000158      0.000106
    -14.09976      0.02584     -5.91683         0.000111      0.000158     -0.000106
    -10.85756     -2.03160     -7.60764         0.000466      0.000120     -0.000079
     -3.06201     -3.80896     -0.36002        -0.000466     -0.000120      0.000079
    -10.84469      2.06600     -7.60086        -0.000043      0.000112     -0.000046
     -3.07488     -7.90656     -0.36680         0.000043     -0.000112      0.000046
     -3.08450      0.04647     -0.54313        -0.000275      0.000484      0.000122
     -2.58774      0.00154     -4.29858        -0.000032      0.000120     -0.000225
    -13.87779      3.89563     -5.98543         0.000162      0.000002     -0.000325
    -13.88519     -3.84968     -5.95879        -0.000123     -0.000048      0.000012
     -6.05825     -7.80620     -0.57804        -0.000875     -0.001799      0.001081
     -6.03965     -3.98449     -0.60037         0.000516     -0.000270      0.000496
     -7.87992     -1.85607     -7.36729        -0.000516      0.000270     -0.000496
     -7.86131      1.96565     -7.38962         0.000875      0.001799     -0.001081
 -----------------------------------------------------------------------------------
    total drift:                               -0.000000     -0.000000     -0.000000
```

Strain 4 is ε₅ = 1.5%, ε₆ = 1.5%.

```
point 1
DAV:  76    -0.902584565178E+03   -0.17508E-05   -0.46243E-06  5872   0.160E-02
   1 F= -.90258457E+03 E0= -.90258457E+03  d E =-.599593E-16  mag=    18.0000
  in kB      -2.72079    -1.81992    -2.14503    -2.74089     0.74809    -2.53393
  largest force 218.9 meV/Å
point 2
DAV:  16    -0.902598402754E+03    0.96569E-06   -0.93433E-06  7968   0.128E-02
   1 F= -.90259840E+03 E0= -.90259840E+03  d E =-.260366E-17  mag=    18.0000
  in kB      -0.65969    -1.69260    -2.18429    -1.58529     0.63531    -1.11042
  largest force 32.2 meV/Å
point 3
DAV:  14    -0.902595330644E+03    0.34359E-06   -0.91419E-06  6776   0.447E-02
   1 F= -.90259533E+03 E0= -.90259533E+03  d E =-.119942E-16  mag=    18.0000
  in kB      -1.01614    -1.87953    -2.37950    -1.62279     0.73383    -1.14939
  largest force 71.5 meV/Å
point 4
DAV:  13    -0.902599335690E+03   -0.16431E-05   -0.16158E-05  8416   0.229E-02
   1 F= -.90259934E+03 E0= -.90259934E+03  d E =-.593215E-17  mag=    18.0000
  in kB      -1.05419    -1.81432    -2.26519    -1.70191     0.63464    -1.31511
  largest force 8.2 meV/Å
point 5
DAV:  14    -0.902599262292E+03   -0.16922E-06   -0.52190E-07  4696   0.831E-03
   1 F= -.90259926E+03 E0= -.90259926E+03  d E =-.964911E-17  mag=    18.0000
  in kB      -0.98271    -1.72355    -2.16281    -1.69543     0.65898    -1.28879
  largest force 11.0 meV/Å
point 6
DAV:  37    -0.902599322290E+03    0.32286E-06   -0.32069E-06  6664   0.209E-02
   1 F= -.90259932E+03 E0= -.90259932E+03  d E =-.398008E-29  mag=    18.0000
  in kB      -0.95065    -1.70966    -2.16272    -1.70299     0.63634    -1.31509
  largest force 8.9 meV/Å
point 7
DAV:  14    -0.902599172843E+03   -0.77634E-06   -0.80498E-07  5048   0.947E-03
   1 F= -.90259917E+03 E0= -.90259917E+03  d E =-.147896E-25  mag=    18.0000
  in kB      -0.98623    -1.70912    -2.14217    -1.68134     0.66826    -1.27832
  largest force 21.5 meV/Å
point 8
DAV:  14    -0.902599393516E+03   -0.41007E-07   -0.59400E-07  4880   0.797E-03
   1 F= -.90259939E+03 E0= -.90259939E+03  d E =-.636886E-24  mag=    18.0000
  in kB      -0.89521    -1.76469    -2.21660    -1.67370     0.65875    -1.27084
  largest force 6.6 meV/Å
point 9
DAV:  14    -0.902599372545E+03   -0.57407E-07   -0.34597E-07  4480   0.746E-03
   1 F= -.90259937E+03 E0= -.90259937E+03  d E =-.176777E-22  mag=    18.0000
  in kB      -0.92627    -1.74538    -2.18602    -1.67970     0.65066    -1.27034
  largest force 5.6 meV/Å
point 10
DAV:  14    -0.902599345365E+03   -0.76536E-07   -0.52438E-07  4528   0.848E-03
   1 F= -.90259935E+03 E0= -.90259935E+03  d E =-.365602E-21  mag=    18.0000
  in kB      -0.93919    -1.72615    -2.17060    -1.70255     0.65485    -1.29205
  largest force 7.6 meV/Å
point 11
DAV:  31    -0.902599329940E+03   -0.15144E-05   -0.14743E-05  8320   0.296E-02
   1 F= -.90259933E+03 E0= -.90259933E+03  d E =-.121691E-54  mag=    18.0000
  in kB      -0.07680    -0.89392    -1.33358    -1.67977     0.65207    -1.27372
  largest force 4.5 meV/Å
point 12
DAV:  14    -0.902599367477E+03   -0.11834E-05   -0.21121E-07  5032   0.750E-03
   1 F= -.90259937E+03 E0= -.90259937E+03  d E =-.699871E-41  mag=    18.0000
  in kB      -0.91092    -1.73030    -2.17161    -1.67950     0.65073    -1.26971
  largest force 2.7 meV/Å
point 13
DAV:  14    -0.902599369539E+03   -0.17390E-07   -0.71209E-08  4664   0.236E-03
   1 F= -.90259937E+03 E0= -.90259937E+03  d E =-.651589E-35  mag=    18.0000
  in kB      -0.92157    -1.74075    -2.18178    -1.67966     0.65074    -1.27022
  largest force 2.8 meV/Å
```

The last point's cell, positions and forces are:

```
  volume of cell :     1390.28
      direct lattice vectors                 reciprocal lattice vectors
     0.631187800  0.005187400 -8.056190400     0.001197432 -0.000008981 -0.124034338
    -0.088518800-11.802507700 -0.000000000    -0.033560270 -0.084476055 -0.002683780
   -14.567191100  5.791669800 -0.141051500    -0.068391598  0.000512937 -0.005358026

 POSITION                                       TOTAL-FORCE (eV/Angst)
 -----------------------------------------------------------------------------------
     -6.27535     -5.94468     -1.63010        -0.000207     -0.001411      0.000187
     -7.74918     -0.06097     -6.56714         0.000207      0.001411     -0.000187
     -8.19812     -8.30947     -0.81300         0.000787     -0.000860     -0.001959
     -8.14851     -3.59218     -0.82652         0.000621      0.000276      0.000235
     -5.82640      2.30381     -7.38424        -0.000787      0.000860      0.001959
     -5.87601     -2.41347     -7.37072        -0.000621     -0.000276     -0.000235
    -11.16257      3.81503     -5.75179        -0.002241      0.000032      0.001671
    -11.21913     -4.00358     -5.74988        -0.000788     -0.000348      0.000034
      0.25127     -7.87817     -4.02390        -0.000689      0.000173      0.000229
    -14.27579      1.87252     -4.17335         0.000689     -0.000173     -0.000229
     -2.80539     -2.00207     -2.44736         0.000788      0.000348     -0.000034
     -2.86195     -9.82068     -2.44545         0.002241     -0.000032     -0.001671
     -5.38930     -5.93454     -6.40331         0.000304      0.000030     -0.001488
     -2.45531     -7.93952     -4.37616        -0.001345     -0.000622     -0.000338
     -8.50621     -3.75612     -5.20117        -0.000338     -0.000450     -0.000064
     -2.41102     -3.85798     -4.39726        -0.000835     -0.000087     -0.000716
     -8.53794     -8.21165     -5.19966        -0.000293      0.000218      0.000402
     -8.63522     -0.07111     -1.79393        -0.000304     -0.000030      0.001488
     -5.51831     -2.24953     -2.99607         0.000338      0.000450      0.000064
    -11.56921      1.93387     -3.82108         0.001345      0.000622      0.000338
     -5.48658      2.20600     -2.99759         0.000293     -0.000218     -0.000402
    -11.61350     -2.14767     -3.79998         0.000835      0.000087      0.000716
    -11.41270     -5.99714     -3.86372         0.000288     -0.000780      0.000515
    -10.91371     -5.99462     -7.61828         0.000292     -0.000290      0.000184
     -0.13104     -9.78037     -2.07594        -0.000396      0.000251      0.000108
     -0.07651     -2.03572     -2.06973         0.000518     -0.000057     -0.000434
      0.10993     -5.89657     -2.12989        -0.000051     -0.000391      0.000023
    -14.13446     -0.10908     -6.06735         0.000051      0.000391     -0.000023
    -10.93553     -2.14341     -7.76509        -0.000143     -0.000156      0.000039
     -3.08900     -3.86224     -0.43215         0.000143      0.000156     -0.000039
    -10.88845      1.97041     -7.77383        -0.000248      0.000195      0.000217
     -3.13607     -7.97606     -0.42341         0.000248     -0.000195     -0.000217
     -3.11081     -0.01103     -0.57897        -0.000292      0.000290     -0.000184
     -2.61182     -0.00852     -4.33352        -0.000288      0.000780     -0.000515
    -13.89348      3.77472     -6.12131         0.000396     -0.000251     -0.000108
    -13.94802     -3.96993     -6.12751        -0.000518      0.000057      0.000434
     -6.11346     -7.85131     -0.65485         0.001331      0.000457      0.000207
     -6.06152     -4.03669     -0.67462        -0.001212      0.001498      0.001751
     -7.96300     -1.96897     -7.52262         0.001212     -0.001498     -0.001751
     -7.91107      1.84566     -7.54240        -0.001331     -0.000457     -0.000207
 -----------------------------------------------------------------------------------
    total drift:                               -0.000000     -0.000000     -0.000000
```

Strain 4 reversed is ε₅ = −1.5%, ε₆ = −1.5%.

```
point 1
DAV:  29    -0.902585658008E+03   -0.24899E-06   -0.12603E-05  8544   0.192E-02
   1 F= -.90258566E+03 E0= -.90258566E+03  d E =-.594582E-40  mag=    18.0000
  in kB      -2.13671    -3.18048    -3.07174     2.69050    -0.63405     2.49572
  largest force 205.8 meV/Å
point 2
DAV:  14    -0.902599795774E+03   -0.11561E-05   -0.16788E-06  6056   0.221E-02
   1 F= -.90259980E+03 E0= -.90259980E+03  d E =-.907581E-26  mag=    18.0000
  in kB      -3.71391    -2.96800    -2.72758     1.57447    -0.58401     1.16835
  largest force 28.0 meV/Å
point 3
DAV:  10    -0.902599424970E+03    0.10079E-05   -0.18626E-05  8920   0.490E-02
   1 F= -.90259942E+03 E0= -.90259942E+03  d E =-.993910E-23  mag=    18.0000
  in kB      -3.70322    -3.10056    -2.93964     1.68381    -0.65028     1.24831
  largest force 41.6 meV/Å
point 4
DAV:  11    -0.902600249780E+03   -0.14308E-05   -0.11933E-05  8488   0.251E-02
   1 F= -.90260025E+03 E0= -.90260025E+03  d E =-.182740E-20  mag=    18.0000
  in kB      -3.67883    -2.95932    -2.76352     1.67877    -0.64034     1.28613
  largest force 15.3 meV/Å
point 5
DAV:  30    -0.902600193221E+03   -0.98613E-06   -0.12716E-05  8184   0.219E-02
   1 F= -.90260019E+03 E0= -.90260019E+03  d E =-.947974E-34  mag=    18.0000
  in kB      -3.21178    -2.49033    -2.29204     1.67721    -0.63855     1.28367
  largest force 7.2 meV/Å
point 6
DAV:  14    -0.902600187374E+03    0.41866E-07   -0.54676E-07  5248   0.803E-03
   1 F= -.90260019E+03 E0= -.90260019E+03  d E =-.167753E-23  mag=    18.0000
  in kB      -3.62349    -2.96756    -2.78974     1.69104    -0.62986     1.27876
  largest force 20.0 meV/Å
point 7
DAV:  14    -0.902600289420E+03   -0.19759E-06   -0.52326E-07  4864   0.866E-03
   1 F= -.90260029E+03 E0= -.90260029E+03  d E =-.665144E-21  mag=    18.0000
  in kB      -3.67248    -2.93726    -2.74758     1.68210    -0.60787     1.27886
  largest force 4.4 meV/Å
point 8
DAV:  14    -0.902600301643E+03   -0.10383E-07   -0.48871E-07  4528   0.832E-03
   1 F= -.90260030E+03 E0= -.90260030E+03  d E =-.212997E-19  mag=    18.0000
  in kB      -3.65435    -2.94708    -2.75975     1.68507    -0.62475     1.28268
  largest force 3.1 meV/Å
point 9
DAV:  14    -0.902600303524E+03   -0.39683E-07   -0.31923E-07  4480   0.732E-03
   1 F= -.90260030E+03 E0= -.90260030E+03  d E =-.325392E-18  mag=    18.0000
  in kB      -3.66636    -2.95095    -2.76749     1.68548    -0.62473     1.28084
  largest force 3.0 meV/Å
point 10
DAV:  35    -0.902600271454E+03    0.27548E-06   -0.76364E-06  7800   0.193E-02
   1 F= -.90260027E+03 E0= -.90260027E+03  d E =-.140838E-24  mag=    18.0001
  in kB      -3.66113    -2.94060    -2.76228     1.68415    -0.62196     1.28022
  largest force 1.0 meV/Å
point 11
DAV:  14    -0.902600301196E+03   -0.94486E-07   -0.11820E-07  4888   0.368E-03
   1 F= -.90260030E+03 E0= -.90260030E+03  d E =-.671214E-21  mag=    18.0000
  in kB      -3.65799    -2.94317    -2.75982     1.68547    -0.62471     1.28121
  largest force 0.9 meV/Å
```

The last point's cell, positions and forces are:

```
  volume of cell :     1390.28
      direct lattice vectors                 reciprocal lattice vectors
     0.752108400 -0.005187400 -8.066565200    -0.000663158 -0.000004974 -0.124030330
     0.088518800-11.802507700  0.000000000    -0.034875366 -0.084989322 -0.003197046
   -14.655237900  6.010838000  0.078116700    -0.068479673 -0.000513597 -0.006384560

 POSITION                                       TOTAL-FORCE (eV/Angst)
 -----------------------------------------------------------------------------------
     -6.19278     -5.85912     -1.54483         0.000038      0.000053      0.000064
     -7.62183      0.06226     -6.44362        -0.000038     -0.000053     -0.000064
     -8.06343     -8.22547     -0.71816        -0.000335     -0.000249     -0.000207
     -8.11152     -3.47315     -0.70998        -0.000072      0.000064      0.000272
     -5.75118      2.42861     -7.27029         0.000335      0.000249      0.000207
     -5.70309     -2.32370     -7.27847         0.000072     -0.000064     -0.000272
    -11.14295      4.00157     -5.57616         0.000273     -0.000005      0.000486
    -11.08735     -3.81257     -5.58095         0.000294      0.000188      0.000422
    -14.21550     -1.87689     -3.96079        -0.000089      0.000217      0.000042
      0.40089     -3.91997     -4.02766         0.000089     -0.000217     -0.000042
     -2.72726     -1.98428     -2.40750        -0.000294     -0.000188     -0.000422
     -2.67166     -9.79843     -2.41229        -0.000273      0.000005     -0.000486
     -5.20129     -5.87012     -6.34554         0.000255     -0.000145      0.000044
     -2.27345     -7.95418     -4.37611         0.000148      0.000149      0.000020
     -8.36353     -3.60639     -5.07334         0.000198     -0.000047     -0.000145
     -2.31606     -3.85409     -4.35132         0.000159     -0.000248      0.000144
     -8.32995     -8.02964     -5.07070        -0.000082     -0.000217     -0.000013
     -8.61332      0.07326     -1.64291        -0.000255      0.000145     -0.000044
     -5.45108     -2.19046     -2.91510        -0.000198      0.000047      0.000145
    -11.54116      2.15732     -3.61234        -0.000148     -0.000149     -0.000020
     -5.48466      2.23278     -2.91775         0.000082      0.000217      0.000013
    -11.49855     -1.94277     -3.63713        -0.000159      0.000248     -0.000144
    -11.23450     -5.80367     -3.69061        -0.000319      0.000005     -0.000358
    -10.78094     -5.80899     -7.45046        -0.000443     -0.000163     -0.000160
      0.06470     -9.76181     -2.06708         0.000117      0.000077      0.000191
      0.01102     -2.02830     -2.06891        -0.000037     -0.000300      0.000293
    -14.38728      0.10388     -2.06007         0.000073     -0.000083      0.000003
      0.57267     -5.90074     -5.92838        -0.000073      0.000083     -0.000003
    -10.78281     -1.96175     -7.59783        -0.000052      0.000133     -0.000457
     -3.03180     -3.83511     -0.39062         0.000052     -0.000133      0.000457
    -10.83132      2.13285     -7.58401        -0.000218     -0.000010     -0.000172
     -2.98329     -7.92970     -0.40444         0.000218      0.000010      0.000172
     -3.03367      0.01213     -0.53799         0.000443      0.000163      0.000160
     -2.58011      0.00681     -4.29783         0.000319     -0.000005      0.000358
    -13.87931      3.96495     -5.92137        -0.000117     -0.000077     -0.000191
    -13.82563     -3.76856     -5.91954         0.000037      0.000300     -0.000293
     -5.97372     -7.77574     -0.59946         0.000735     -0.000286      0.000237
     -6.02612     -3.94437     -0.57794        -0.000133      0.000817      0.000422
     -7.78849     -1.85249     -7.41051         0.000133     -0.000817     -0.000422
     -7.84089      1.97889     -7.38899        -0.000735      0.000286     -0.000237
 -----------------------------------------------------------------------------------
    total drift:                                0.000000     -0.000000      0.000000
```

### From the stresses to their changes

With a finite basis, VASP's normal stresses carry an offset, which its energies don't, and which falls as one over the volume. It can be read from any strain that changes the volume, provided that both its cells settled and stayed in the same state. Between the two signs, Simpson's rule gives the work per volume as (σ₊ + 4σ₀ + σ₋)·ε/3, and the excess of that over the rise in energy per volume, divided by the change in relative volume, is the offset.

| strain | work (MPa) | rise in energy (MPa) | change in relative volume | offset (GPa) |
| --- | --- | --- | --- | --- |
| 1 | 4.67 | 0.55 | 0.020 | 0.206 |
| 2 | 4.60 | 0.55 | 0.020 | 0.203 |
| 3 | 4.95 | 0.93 | 0.020 | 0.201 |

Their median, 0.203 GPa, times the unstrained volume over the cell's own, is taken off every normal stress from here on. The values span 0.005 GPa. That leaves the unstrained cell with a stress of 0.033 0.034 0.045 0.000 0.003 0.000 GPa.

Strain 1. Less the offset, the relaxed stress is 0.336 0.162 0.138 0.000 -0.089 0.000 GPa, and the opposite strain's -0.283 -0.101 -0.053 0.000 0.095 0.000. Half their difference is 0.309 0.131 0.095 0.000 -0.092 0.000 GPa. From the first points, with the atoms clamped, it is 0.912 0.153 0.138 0.000 0.024 0.000 GPa. The atoms relaxed away from where the strain put them. Taking half the difference between the two signs, the root mean square and the largest shift of each element are, in mÅ: F 18.4 and 19.4; Cr 5.1 and 6.1; I 18.9 and 23.9; Lu 10.5 and 10.5.

Strain 2. Less the offset, the relaxed stress is 0.164 0.458 0.092 0.000 -0.039 0.000 GPa, and the opposite strain's -0.096 -0.430 -0.003 0.000 0.044 0.000. Half their difference is 0.130 0.444 0.048 0.000 -0.041 0.000 GPa. From the first points, with the atoms clamped, it is -0.928 -0.289 -0.734 0.000 -0.034 0.000 GPa. The atoms relaxed away from where the strain put them. Taking half the difference between the two signs, the root mean square and the largest shift of each element are, in mÅ: F 20.2 and 21.3; Cr 5.5 and 6.3; I 13.3 and 17.8; Lu 14.2 and 14.2.

Strain 3. Less the offset, the relaxed stress is 0.126 0.084 0.196 0.042 -0.018 -0.063 GPa, and the opposite strain's -0.067 -0.016 -0.122 -0.031 0.021 0.064. Half their difference is 0.097 0.050 0.159 0.037 -0.019 -0.064 GPa. From the first points, with the atoms clamped, it is 0.114 0.303 0.614 0.536 -0.026 -0.069 GPa. The atoms relaxed away from where the strain put them. Taking half the difference between the two signs, the root mean square and the largest shift of each element are, in mÅ: F 19.3 and 23.5; Cr 13.6 and 17.3; I 35.4 and 44.4; Lu 12.3 and 15.5.

Strain 4. Less the offset, the relaxed stress is -0.110 -0.028 0.016 -0.065 0.127 0.168 GPa, and the opposite strain's 0.163 0.092 0.073 0.062 -0.128 -0.169. Half their difference is -0.137 -0.060 -0.029 -0.064 0.128 0.168 GPa. From the first points, with the atoms clamped, it is 0.029 -0.068 -0.046 -0.069 0.251 0.272 GPa. The atoms relaxed away from where the strain put them. Taking half the difference between the two signs, the root mean square and the largest shift of each element are, in mÅ: F 18.2 and 23.3; Cr 10.8 and 13.3; I 21.4 and 36.3; Lu 18.8 and 20.3.

### Checks

The energies give a second estimate of each strain's stiffness, ε·Cε/|ε|², which owes nothing to the stresses. It can be much noisier, since the number of plane waves changes in steps with the cell, and so is only a check against gross errors. The sag is the work done on a cell, by the trapezoid rule, less its rise in energy, as a mean over the two signs. It is near zero if the response is linear, and large if the atoms or electrons fell into another state.

| strain | stiffness from the stresses (GPa) | from the energies (GPa) | mean sag (meV/atom) | largest shift of an atom (mÅ) | largest stress that the fit misses (GPa) |
| --- | --- | --- | --- | --- | --- |
| 1 | 30.9 | 30.9 | 0.001 | 24.4 | 0.001 |
| 2 | 44.4 | 43.8 | 0.007 | 21.6 | 0.001 |
| 3 | 6.6 | 6.9 | -0.010 | 48.6 | 0.001 |
| 4 | 9.9 | 9.9 | -0.001 | 37.4 | 0.001 |

### The tensor

A least-squares fit of a tensor with the crystal's symmetry to all these stresses has 7 to spare. It leaves at most 0.09 GPa unexplained in a constant, and a standard deviation of 0.08 GPa. With the atoms relaxed it is, in GPa:

```
    30.9     13.1      9.6      0.0     -9.2      0.0
    13.1     44.4      4.9      0.0     -4.0      0.0
     9.6      4.9     15.9      0.0     -1.9      0.0
     0.0      0.0      0.0      2.4      0.0     -4.2
    -9.2     -4.0     -1.9      0.0      8.5      0.0
     0.0      0.0      0.0     -4.2      0.0     11.2
```

With the atoms clamped it is:

```
    91.2    -38.8     12.6      0.0      2.1      0.0
   -38.8    -28.9    -21.5      0.0     -4.2      0.0
    12.6    -21.5     61.4      0.0     -2.9      0.0
     0.0      0.0      0.0     35.8      0.0     -4.6
     2.1     -4.2     -2.9      0.0     16.8      0.0
     0.0      0.0      0.0     -4.6      0.0     18.1
```

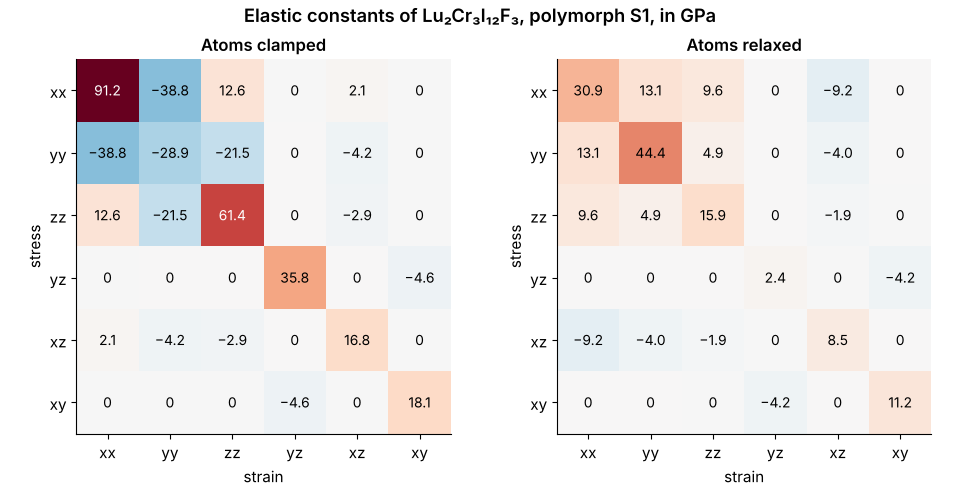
The elastic constants of polymorph S1 in GPa, with the atoms carried along by the strain (left) and after they relax (right). Relaxation can only lower a diagonal constant, yet one is negative before it and positive after, so the clamped constants are unreliable.

The error bar of a constant is taken as the root of the summed squares of the fit's scatter, which is √(0.08²) = 0.08 GPa. It covers those alone, as far as the runs here test them. It leaves out the k-mesh, which wasn't tested, the cutoff, the Fourier grids, the limit on forces, the stress left in the unstrained cell, the functional's error and the effect of temperature.

A crystal is mechanically stable if every strain costs energy, which needs all six eigenvalues to be positive in Kelvin's form, where each shear's row and column is multiplied by √2. They are 1.4, 7.9, 13.7, 25.9, 28.3 and 58.4 GPa. It is mechanically stable, since the tensor's least eigenvalue is 1.4 GPa, for a strain in the proportions ε₄ = 1, ε₆ = 0.4. This tests uniform strains only. The atoms relax within each strained cell's own size and symmetry, so an unstable vibration need not show.

The run at half the strain did not settle, so the strain's size wasn't tested, and the error bars lack that part.

In 1 strained cell the first point's energy is 1.5 meV per atom from the work done, so the electrons hadn't settled there, or began in another state. The constants with the atoms clamped come from first points, so they, and any comparison with them, are unreliable.

### A polycrystal's moduli

The compliance is the tensor's inverse. In 1/TPa it is:

```
   61.22   -10.01   -27.19     0.00    54.95     0.00
  -10.01    25.76    -1.74     0.00     1.09     0.00
  -27.19    -1.74    78.23     0.00   -12.36     0.00
    0.00     0.00     0.00  1207.41     0.00   457.09
   54.95     1.09   -12.36     0.00   174.43     0.00
    0.00     0.00     0.00   457.09     0.00   262.19
```

Voigt's bound gives every grain the same strain. With A = C₁₁ + C₂₂ + C₃₃ = 91.3, B = C₁₂ + C₁₃ + C₂₃ = 27.5 and D = C₄₄ + C₅₅ + C₆₆ = 22.2 GPa, the bulk modulus is (A + 2B)/9 = 16.3 GPa and the shear modulus (A − B + 3D)/15 = 8.7 GPa. Reuss's bound gives every grain the same stress. The same sums of the compliance are A′ = 165.20, B′ = -38.93 and D′ = 1644.03 per TPa, so the bulk modulus is 1/(A′ + 2B′) = 11.5 GPa and the shear modulus 15/(4A′ − 4B′ + 3D′) = 2.6 GPa.

Hill's means of the two bounds are K = 13.9 GPa and G = 5.6 GPa. Young's modulus is then 9KG/(3K + G) = 14.9 GPa, and Poisson's ratio (3K − 2G)/(6K + 2G) = 0.321. The universal index of anisotropy comes from the ratios of the bounds, as 5 × 8.680/2.609 + 16.263/11.450 − 6 = 12.05, where an isotropic solid has 0. The bounds are so far apart that the means are only a rough guide.

Pugh's ratio K/G is 2.45. The larger it is, the more easily the crystal shears for its resistance to compression.

### How it depends on direction

Written with four indices, C_ijkl is the entry of Voigt's matrix, and S_ijkl is that of the compliance above, halved for each of its two pairs of indices that is a shear. Along a unit vector n, Young's modulus is 1/(S_ijkl n_i n_j n_k n_l), and the linear compressibility, by which a pressure shortens that direction, is S_ijkk n_i n_j. The shear modulus and Poisson's ratio also depend on a second direction at right angles, so the table has their ranges. The squares of the three sound speeds are the eigenvalues of C_ijkl n_j n_l over the density. The directions are those of the conventional cell.

| direction | Young's modulus (GPa) | linear compressibility (1/TPa) | shear modulus (GPa) | Poisson's ratio | sound speeds (km/s) |
| --- | --- | --- | --- | --- | --- |
| [1 0 0] | 16.3 | 24.12 | 3.8 to 5.8 | 0.16 to 0.44 | 1.03, 1.50, 2.62 |
| [0 1 0] | 38.8 | 14.01 | 0.7 to 12.9 | 0.07 to 0.39 | 0.38, 1.61, 2.99 |
| [0 0 1] | 12.5 | 45.40 | 0.9 to 6.6 | 0.02 to 0.41 | 0.80, 1.31, 1.89 |
| [1 1 0] | 13.3 | 22.70 | 2.7 to 7.0 | -0.51 to 1.21 | 0.96, 1.54, 2.66 |
| [1 0 1] | 11.4 | 37.43 | 1.7 to 8.4 | 0.10 to 0.47 | 1.20, 1.29, 2.25 |
| [1 0 −1] | 27.8 | 14.81 | 4.2 to 10.3 | 0.27 to 0.32 | 0.91, 1.60, 2.83 |
| [0 1 1] | 3.8 | 24.04 | 2.4 to 9.2 | -0.02 to 0.93 | 0.93, 1.52, 2.58 |
| [1 1 1] | 7.6 | 34.23 | 2.2 to 7.9 | -0.37 to 1.11 | 1.13, 1.37, 2.35 |
| [1 1 −1] | 27.4 | 14.71 | 2.6 to 11.3 | -0.24 to 0.83 | 0.86, 1.63, 2.83 |

Over all directions, given as Cartesian unit vectors, Young's modulus runs from 2.7 GPa along (-0.27, 0.69, -0.67) to 38.8 GPa along (0.00, 1.00, 0.00), and the linear compressibility runs from 11.43 per TPa along (0.87, 0.00, -0.50) to 61.90 per TPa along (0.50, 0.00, 0.87). The shear modulus runs from 0.7 to 14.0 GPa, and Poisson's ratio from -0.79 to 1.53. For some directions of pull it widens sideways, with a negative Poisson's ratio.

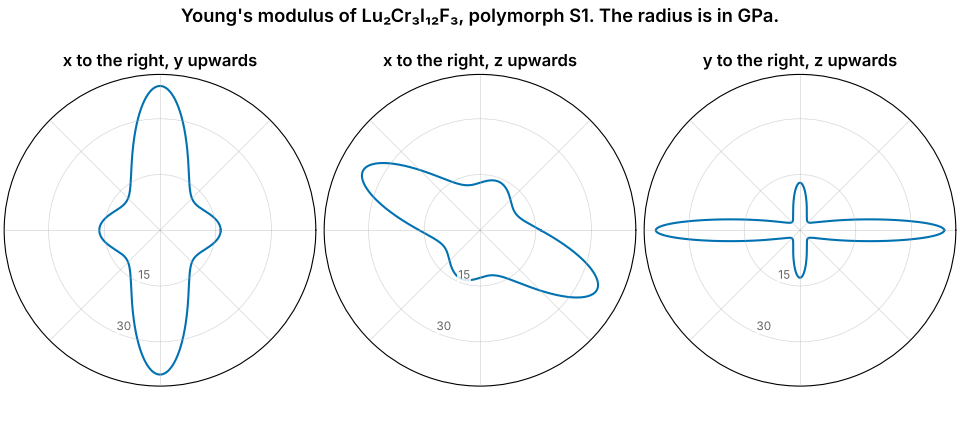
Young's modulus of polymorph S1 along each direction in the three Cartesian planes. An isotropic solid would give three equal circles. Over all directions, in these planes or not, it runs from 2.7 to 38.8 GPa.

### Sound and the Debye temperature

With the standard atomic masses, the cell's 4171.54 u in 1390.43 Å³ make a density ρ of 4.982 g/cm³. In a polycrystal the longitudinal speed is √((K + 4G/3)/ρ) = 2.072 km/s and the transverse √(G/ρ) = 1.064 km/s. With these as v_l and v_t, Debye's mean speed is v = [(2/v_t³ + 1/v_l³)/3]^(−1/3) = 1.192 km/s. Averaging the single crystal's own 1/v³ over directions gives 1.037 km/s instead. With 40 atoms in the cell, Debye's wave number is k_D = (6π² N/V)^(1/3) = 1.1943 per Å, and the Debye temperature is ħ k_D v/k_B = 109 K. It governs the lattice's heat capacity at low temperatures, and ignores the optical branches.

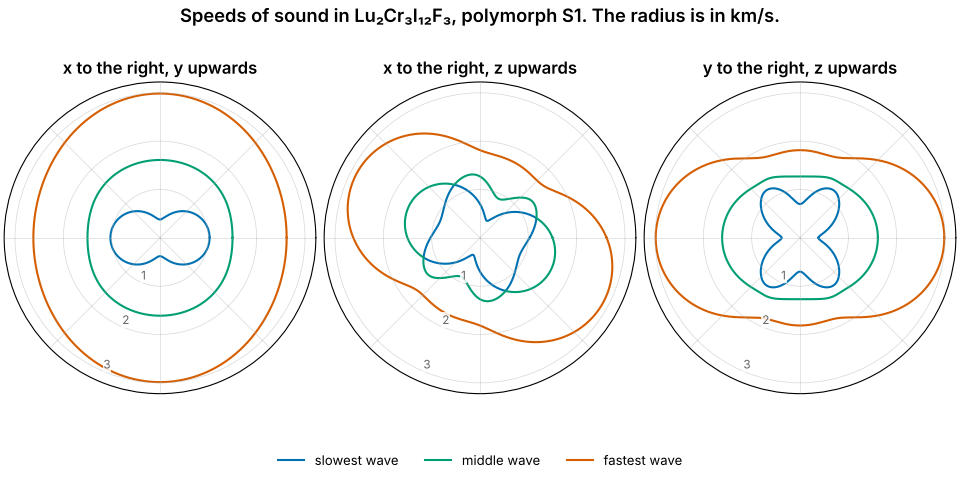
The phase speeds of the three sound waves of polymorph S1 along each direction in the three Cartesian planes. In these planes the slowest falls to 0.38 km/s, and the fastest reaches 2.99 km/s.

For error bars, the working above was repeated on 1,000 tensors. In each, every independent constant was shifted by a Gaussian draw with a standard deviation of 0.08 GPa. Half the range that holds the middle 68% of the results gives K = 13.86 ± 0.04 GPa, G = 5.6 ± 0.1 GPa, a Young's modulus of 14.9 ± 0.3 GPa, a Poisson's ratio of 0.321 ± 0.003, a longitudinal speed of 2.07 ± 0.01 km/s, a transverse speed of 1.06 ± 0.01 km/s and a Debye temperature of 109 ± 1 K. These leave out the uncertainty of Hill's mean itself, which the bounds put within ±2.4 GPa for K and ±3.0 GPa for G.

### Films

A film that is held to a substrate has an equal strain e in its plane and no stress on its faces. Its energy per volume is M e², where M is the plane's biaxial modulus, and its strain along the normal is proportional to e. The tensor gives these for the low-index planes:

| plane | biaxial modulus (GPa) | normal strain over e | energy at a misfit of 2% (meV/atom) |
| --- | --- | --- | --- |
| (1 0 0) | 26.6 | -0.83 | 2.3 |
| (0 1 0) | 29.4 | -0.40 | 2.6 |
| (0 0 1) | 36.2 | -0.74 | 3.1 |
| (1 1 0) | 27.6 | -0.64 | 2.4 |
| (1 0 1) | 48.8 | -0.60 | 4.2 |
| (1 0 −1) | 30.3 | -0.78 | 2.6 |
| (0 1 1) | 19.9 | -1.36 | 1.7 |
| (1 1 1) | 19.5 | -1.45 | 1.7 |
| (1 1 −1) | 21.5 | -1.18 | 1.9 |

### How far to trust it

These are the constants of a perfect crystal at 0 K without vibrations. Warming usually softens a crystal, and pores soften a polycrystal much more. No error bar here covers the functional's own error.

## Compression and biaxial strain of Lu2Cr3I12F3, polymorph S1

The elastic constants hold for small strains. These calculations go further, to see how the crystal stiffens under pressure, which of its bonds give way, and what it would cost to hold it to a substrate. They also follow its gap.

### The set-up

The settings and the unstrained structure are those of the elastic constants: VASP with plane waves up to 600 eV and r²SCAN+rVV10 with a Hubbard U of 2 eV on Cr's d shell (fitted to HSE06's moment), in a cell of 40 atoms with a 3×2×2 k-mesh. There is no spin–orbit coupling. The spins are in the lowest collinear order that fits this cell. A larger cell may hold a lower one. Normal stresses first have the finite basis's offset taken off, which the strained cells put at 0.203 GPa, with tension positive, times the unstrained volume over the cell's own. The unstrained cell keeps a stress of 0.033 0.034 0.045 0.000 0.003 0.000 GPa, with tension positive and in the order xx, yy, zz, yz, xz, xy. All pressures, stresses and energies here are counted from the unstrained cell's. A gap is the least over the k-mesh and the two k-points at which an earlier k-mesh had its band edges, so an edge that moved elsewhere, or to another k-point that was equivalent before the strain, would be missed. That earlier run had no U, so the true gap may be smaller even at rest. The k-points are in the calculated cell's reciprocal vectors. A relaxation starts from a guess in the open learned potential PET-OMat, as far as that stays near the start, and DFT takes it to forces under 10 meV/Å, or 20 after eight points. One that doesn't get there may end by repeating its best geometry. For each point the listings have VASP's last cycle, its energy in eV and its stress, and then the largest force. The stress is in kbar, in the order xx, yy, zz, xy, yz, zx, and is positive in compression, so a tenth of the mean of the first three is a pressure in GPa. The unstrained cell's last point was:

```
DAV:  14    -0.902619139303E+03   -0.18816E-07   -0.73313E-08  3216   0.285E-03
   1 F= -.90261914E+03 E0= -.90261914E+03  d E =-.990589E-15  mag=    18.0000
  in kB      -2.35784    -2.36815    -2.47318    -0.00000     0.00000    -0.03252
```

The levels, in eV, are:

```
on the mesh  k = 0.0000 0.0000 0.5000  spin 1  highest filled 1.8479  lowest empty 3.1285
at an edge   k = 0.0000 0.0000 0.5000  spin 1  highest filled 1.8481  lowest empty 3.1286
at an edge   k = 0.0000 0.0000 0.5000  spin 2  highest filled 1.6687  lowest empty 4.7460
```

The gap is 3.1285 − 1.8481 = 1.2804 eV.

### Under pressure

At each pressure the cell and the atoms relax to the least enthalpy, E + PV. The cell keeps its atoms and whatever symmetry it has, so a transition that needs a larger or less symmetric one would not show. Space groups are those found within 0.01 Å.

At a target of 0.30 GPa the points were:

```
point 1
DAV:  40    -0.902588446232E+03   -0.15962E-05   -0.12050E-05  5344   0.153E-02
   1 F= -.90258845E+03 E0= -.90258845E+03  d E =-.362102E-25  mag=    18.0000
  in kB       0.50285     0.97042     0.10838     0.00000     0.00000     0.59039
  largest force 39.6 meV/Å
point 2
DAV:  15    -0.902594391543E+03   -0.55938E-07   -0.32399E-06  4632   0.173E-02
   1 F= -.90259439E+03 E0= -.90259439E+03  d E =-.309092E-20  mag=    18.0000
  in kB       0.69114     0.93285     0.56636     0.00000     0.00000     0.16182
  largest force 24.2 meV/Å
point 3
DAV:  16    -0.902601340519E+03   -0.11770E-06   -0.37570E-06  4600   0.139E-02
   1 F= -.90260134E+03 E0= -.90260134E+03  d E =-.104684E-19  mag=    18.0000
  in kB       0.24491     0.38664     0.28578     0.00000     0.00000    -0.05013
  largest force 14.2 meV/Å
point 4
DAV:  15    -0.902599025920E+03    0.37848E-06   -0.79714E-07  3936   0.990E-03
   1 F= -.90259903E+03 E0= -.90259903E+03  d E =-.475819E-19  mag=    18.0000
  in kB       0.49487     0.52028     0.51920     0.00000     0.00000    -0.05813
  largest force 4.2 meV/Å
```

The last point's cell, positions and forces are:

```
  volume of cell :     1358.50
      direct lattice vectors                 reciprocal lattice vectors
     0.730174324 -0.000000000 -7.957125420    -0.000393125  0.000000000 -0.125709599
     0.000000000-11.757735938 -0.000000000    -0.034434170 -0.085050388 -0.003159803
   -14.524628462  5.878867969  0.045422091    -0.068868340 -0.000000000 -0.006319605

 POSITION                                       TOTAL-FORCE (eV/Angst)
 -----------------------------------------------------------------------------------
     -6.20055     -5.87887     -1.58020         0.001059     -0.000000     -0.000116
     -7.59391     -0.00000     -6.33150        -0.001059      0.000000      0.000116
     -8.09650     -8.24247     -0.72743        -0.000556      0.003884      0.001594
     -8.09650     -3.51526     -0.72743        -0.000556     -0.003884      0.001594
     -5.69796      2.36360     -7.18428         0.000556     -0.003884     -0.001594
     -5.69796     -2.36360     -7.18428         0.000556      0.003884     -0.001594
    -11.06102      3.89705     -5.52191         0.001157      0.000949      0.000586
    -11.06102     -3.89705     -5.52191         0.001157     -0.000949      0.000586
      0.36509     -7.85280     -3.97856         0.000000     -0.000627     -0.000000
      0.36509     -3.90494     -3.97856         0.000000      0.000627      0.000000
     -2.73343     -1.98182     -2.38980        -0.001157      0.000949     -0.000586
     -2.73343     -9.77592     -2.38980        -0.001157     -0.000949     -0.000586
     -5.24534     -5.87887     -6.25877         0.001734     -0.000000     -0.002279
     -2.33984     -7.91022     -4.32573        -0.000884      0.000415     -0.001192
     -8.34958     -3.69096     -4.98556         0.000172      0.000205     -0.000766
     -2.33984     -3.84751     -4.32573        -0.000884     -0.000415     -0.001192
     -8.34958     -8.06677     -4.98556         0.000172     -0.000205     -0.000766
     -8.54912      0.00000     -1.65293        -0.001734      0.000000      0.002279
     -5.44488     -2.18791     -2.92614        -0.000172     -0.000205      0.000766
    -11.45462      2.03136     -3.58597         0.000884     -0.000415      0.001192
     -5.44488      2.18791     -2.92614        -0.000172      0.000205      0.000766
    -11.45462     -2.03136     -3.58597         0.000884      0.000415      0.001192
    -11.23886     -5.87887     -3.63008         0.001651      0.000000      0.001107
    -10.74990     -5.87887     -7.39653         0.001813     -0.000000     -0.001562
     -0.00545     -9.74106     -2.02657        -0.002099     -0.000599     -0.000476
     -0.00545     -2.01667     -2.02657        -0.002099      0.000599     -0.000476
    -14.32210     -0.00000     -2.03603         0.000709      0.000000      0.001317
      0.52764     -5.87887     -5.87567        -0.000709     -0.000000     -0.001317
    -10.76289     -2.03285     -7.52024         0.000977      0.000010     -0.000110
     -3.03156     -3.84602     -0.39146        -0.000977     -0.000010      0.000110
    -10.76289      2.03285     -7.52024         0.000977     -0.000010     -0.000110
     -3.03156     -7.91171     -0.39146        -0.000977      0.000010      0.000110
     -3.04456      0.00000     -0.51518        -0.001813      0.000000      0.001562
     -2.55560     -0.00000     -4.28163        -0.001651     -0.000000     -0.001107
    -13.78901      3.86220     -5.88513         0.002099      0.000599      0.000476
    -13.78901     -3.86220     -5.88513         0.002099     -0.000599      0.000476
     -6.01025     -7.78633     -0.61242         0.001846      0.001583      0.000178
     -6.01025     -3.97141     -0.61242         0.001846     -0.001583      0.000178
     -7.78421     -1.90746     -7.29928        -0.001846      0.001583     -0.000178
     -7.78421      1.90746     -7.29928        -0.001846     -0.001583     -0.000178
 -----------------------------------------------------------------------------------
    total drift:                               -0.000000      0.000000     -0.000000
```

The levels, in eV, are:

```
on the mesh  k = 0.0000 0.0000 0.5000  spin 1  highest filled 2.0998  lowest empty 3.3260
at an edge   k = 0.0000 0.0000 0.5000  spin 1  highest filled 2.0997  lowest empty 3.3261
at an edge   k = 0.0000 0.0000 0.5000  spin 2  highest filled 1.9188  lowest empty 4.9162
```

The gap is 3.3260 − 2.0998 = 1.2262 eV.

At a target of 1.00 GPa the points were:

```
point 1
DAV:  30    -0.902365852651E+03   -0.11938E-05   -0.11698E-05  5776   0.189E-02
   1 F= -.90236585E+03 E0= -.90236585E+03  d E =-.258760E-20  mag=    18.0000
  in kB       8.41046     8.79779     8.10277    -0.00000    -0.00000     0.50740
  largest force 29.8 meV/Å
point 2
DAV:  18    -0.902416910395E+03   -0.34828E-06   -0.12187E-06  4160   0.112E-02
   1 F= -.90241691E+03 E0= -.90241691E+03  d E =-.108815E-13  mag=    18.0000
  in kB       6.79678     6.99509     6.55747     0.00000    -0.00000     0.17660
  largest force 28.0 meV/Å
point 3
DAV:  17    -0.902397993605E+03   -0.91444E-07   -0.37409E-06  4584   0.166E-02
   1 F= -.90239799E+03 E0= -.90239799E+03  d E =-.283257E-75  mag=    18.0000
  in kB       7.37494     7.70724     7.28048     0.00000    -0.00000     0.09219
  largest force 21.8 meV/Å
point 4
DAV:  12    -0.902392102944E+03   -0.39556E-06   -0.74544E-06  5720   0.164E-02
   1 F= -.90239210E+03 E0= -.90239210E+03  d E =-.534469E-19  mag=    18.0000
  in kB       6.78592     7.06919     6.83561     0.00000    -0.00000     0.10230
  largest force 10.8 meV/Å
point 5
DAV:  16    -0.902356535676E+03   -0.42169E-06   -0.24478E-06  4944   0.164E-02
   1 F= -.90235654E+03 E0= -.90235654E+03  d E =-.735841E-17  mag=    18.0000
  in kB       8.43446     8.16993     8.49559     0.00000    -0.00000     0.02388
  largest force 24.4 meV/Å
point 6
DAV:  37    -0.902392098877E+03   -0.78202E-06   -0.56526E-07  4224   0.852E-03
   1 F= -.90239210E+03 E0= -.90239210E+03  d E =-.134873E-12  mag=    18.0000
  in kB       7.38608     7.67750     7.42773     0.00000    -0.00000     0.09390
  largest force 11.7 meV/Å
point 7
DAV:  17    -0.902401833112E+03    0.80102E-06   -0.10154E-06  3840   0.122E-02
   1 F= -.90240183E+03 E0= -.90240183E+03  d E =-.393524E-18  mag=    18.0000
  in kB       7.17397     7.14636     7.10315     0.00000    -0.00000     0.01537
  largest force 4.0 meV/Å
point 8
DAV:  16    -0.902394422267E+03    0.62491E-06   -0.72384E-07  3744   0.779E-03
   1 F= -.90239442E+03 E0= -.90239442E+03  d E =-.135628E-15  mag=    18.0000
  in kB       7.47913     7.40735     7.32590     0.00000    -0.00000    -0.03738
  largest force 4.2 meV/Å
```

The last point's cell, positions and forces are:

```
  volume of cell :     1301.77
      direct lattice vectors                 reciprocal lattice vectors
     0.799437441  0.000000000 -7.799407656    -0.001684994 -0.000000000 -0.128387577
    -0.000000000-11.662110865  0.000000000    -0.034936166 -0.085747770 -0.003580949
   -14.331095448  5.831055433  0.188085243    -0.069872331 -0.000000000 -0.007161897

 POSITION                                       TOTAL-FORCE (eV/Angst)
 -----------------------------------------------------------------------------------
     -6.13397     -5.83106     -1.58703        -0.001102      0.000000     -0.002501
     -7.39768     -0.00000     -6.02429         0.001102     -0.000000      0.002501
     -8.02723     -8.18129     -0.63963        -0.003116      0.001557     -0.002209
     -8.02723     -3.48082     -0.63963        -0.003116     -0.001557     -0.002209
     -5.50443      2.35024     -6.97169         0.003116     -0.001557      0.002209
     -5.50443     -2.35024     -6.97169         0.003116      0.001557      0.002209
    -10.86186      3.87343     -5.27738        -0.002081      0.000313      0.001609
    -10.86186     -3.87343     -5.27738        -0.002081     -0.000313      0.001609
      0.39972     -7.78947     -3.89970         0.000000      0.000917     -0.000000
      0.39972     -3.87264     -3.89970         0.000000     -0.000917      0.000000
     -2.66980     -1.95763     -2.33394         0.002081      0.000313     -0.001609
     -2.66980     -9.70448     -2.33394         0.002081     -0.000313     -0.001609
     -5.14020     -5.83106     -6.09893         0.000427     -0.000000      0.000656
     -2.29555     -7.83562     -4.25325        -0.001357     -0.000613     -0.000863
     -8.16825     -3.71260     -4.73218         0.001827      0.000781      0.001404
     -2.29555     -3.82649     -4.25325        -0.001357      0.000613     -0.000863
     -8.16825     -7.94951     -4.73218         0.001827     -0.000781      0.001404
     -8.39145      0.00000     -1.51239        -0.000427      0.000000     -0.000656
     -5.36341     -2.11845     -2.87914        -0.001827     -0.000781     -0.001404
    -11.23611      2.00457     -3.35807         0.001357      0.000613      0.000863
     -5.36341      2.11845     -2.87914        -0.001827      0.000781     -0.001404
    -11.23611     -2.00457     -3.35807         0.001357     -0.000613      0.000863
    -11.05157     -5.83106     -3.37639         0.002722     -0.000000      0.002174
    -10.53749     -5.83106     -7.16187         0.001124      0.000000     -0.000765
      0.04490     -9.67753     -1.96364         0.000381     -0.000395      0.001162
      0.04490     -1.98458     -1.96364         0.000381      0.000395      0.001162
    -14.10571      0.00000     -1.81498         0.000321     -0.000000      0.000540
      0.57406     -5.83106     -5.79634        -0.000321      0.000000     -0.000540
    -10.55665     -1.99391     -7.24195         0.000339     -0.000058     -0.000472
     -2.97501     -3.83714     -0.36937        -0.000339      0.000058      0.000472
    -10.55665      1.99391     -7.24195         0.000339      0.000058     -0.000472
     -2.97501     -7.82497     -0.36937        -0.000339     -0.000058      0.000472
     -2.99417     -0.00000     -0.44945        -0.001124     -0.000000      0.000765
     -2.48009     -0.00000     -4.23493        -0.002722      0.000000     -0.002174
    -13.57656      3.84647     -5.64768        -0.000381      0.000395     -0.001162
    -13.57656     -3.84647     -5.64768        -0.000381     -0.000395     -0.001162
     -5.94221     -7.72854     -0.60226         0.002818      0.000494     -0.003049
     -5.94221     -3.93357     -0.60226         0.002818     -0.000494     -0.003049
     -7.58944     -1.89749     -7.00906        -0.002818      0.000494      0.003049
     -7.58944      1.89749     -7.00906        -0.002818     -0.000494      0.003049
 -----------------------------------------------------------------------------------
    total drift:                               -0.000001      0.000004      0.000000
```

The levels, in eV, are:

```
on the mesh  k = 0.0000 0.0000 0.5000  spin 1  highest filled 2.5733  lowest empty 3.7145
at an edge   k = 0.0000 0.0000 0.5000  spin 1  highest filled 2.5736  lowest empty 3.7147
at an edge   k = 0.0000 0.0000 0.5000  spin 2  highest filled 2.3914  lowest empty 5.2388
```

The gap is 3.7145 − 2.5736 = 1.1409 eV.

At a target of 2.00 GPa the points were:

```
point 1
DAV:  32    -0.901832053976E+03   -0.13133E-05   -0.76060E-06  5296   0.203E-02
   1 F= -.90183205E+03 E0= -.90183205E+03  d E =-.146141E-12  mag=    18.0000
  in kB      18.16690    18.60288    18.48253     0.00000    -0.00000     0.40588
  largest force 48.0 meV/Å
point 2
DAV:  15    -0.901898276625E+03    0.12001E-05   -0.11238E-05  6544   0.252E-02
   1 F= -.90189828E+03 E0= -.90189828E+03  d E =-.324093E-16  mag=    18.0000
  in kB      16.74802    16.98719    16.52588     0.00000    -0.00000     0.15351
  largest force 38.6 meV/Å
point 3
DAV:  17    -0.901862760127E+03   -0.18203E-05   -0.77679E-07  3968   0.156E-02
   1 F= -.90186276E+03 E0= -.90186276E+03  d E =-.190653E-63  mag=    18.0000
  in kB      17.09656    17.49168    17.06756     0.00000    -0.00000     0.16283
  largest force 25.2 meV/Å
point 4
DAV:  14    -0.901839959448E+03    0.18505E-05   -0.15221E-06  4384   0.241E-02
   1 F= -.90183996E+03 E0= -.90183996E+03  d E =-.421792E-59  mag=    18.0000
  in kB      16.44588    16.83190    16.45072     0.00000    -0.00000     0.16841
  largest force 14.5 meV/Å
point 5
DAV:  22    -0.901723689600E+03   -0.55884E-06   -0.48110E-06  4800   0.142E-02
   1 F= -.90172369E+03 E0= -.90172369E+03  d E =-.350680E-56  mag=    18.0000
  in kB      16.73760    16.71807    16.67633    -0.00000    -0.00000     0.04131
  largest force 31.3 meV/Å
point 6
DAV:  14    -0.901709495743E+03   -0.13060E-05   -0.47409E-06  4656   0.134E-02
   1 F= -.90170950E+03 E0= -.90170950E+03  d E =-.120224E-54  mag=    18.0000
  in kB      19.23889    18.93192    19.01204    -0.00000    -0.00000    -0.00131
  largest force 20.8 meV/Å
point 7
DAV:  23    -0.901738848698E+03   -0.10087E-05   -0.11206E-05  5984   0.129E-02
   1 F= -.90173885E+03 E0= -.90173885E+03  d E =-.840789E-51  mag=    18.0000
  in kB      20.32048    19.52769    19.21816    -0.00000     0.00000    -0.89453
  largest force 259.0 meV/Å
point 8
DAV:  38    -0.901709401514E+03   -0.10906E-05   -0.74721E-06  5216   0.229E-02
   1 F= -.90170940E+03 E0= -.90170940E+03  d E =-.151875E-70  mag=    18.0000
  in kB      20.14976    19.85331    19.94036     0.00000     0.00000    -0.02340
  largest force 19.1 meV/Å
point 9
DAV:  22    -0.901936457453E+03   -0.82891E-06   -0.76237E-06  5248   0.189E-02
   1 F= -.90193646E+03 E0= -.90193646E+03  d E =-.762741E-16  mag=    18.0000
  in kB      15.90617    16.45902    15.42494     0.00000     0.00000     0.27328
  largest force 29.7 meV/Å
point 10
DAV:  26    -0.901883024945E+03   -0.98752E-06   -0.68539E-07  3560   0.891E-03
   1 F= -.90188302E+03 E0= -.90188302E+03  d E =-.171287E-63  mag=    18.0000
  in kB      16.94159    16.56701    17.01299     0.00000     0.00000    -0.22437
  largest force 20.9 meV/Å
point 11
DAV:  26    -0.901819167916E+03    0.17413E-05   -0.14583E-06  3608   0.122E-02
   1 F= -.90181917E+03 E0= -.90181917E+03  d E =-.864414E-57  mag=    18.0000
  in kB      17.45602    17.60695    17.31572     0.00000     0.00000     0.08672
  largest force 19.7 meV/Å
```

The last point's cell, positions and forces are:

```
  volume of cell :     1238.30
      direct lattice vectors                 reciprocal lattice vectors
     0.884085056 -0.000000000 -7.631988952    -0.003399168  0.000000000 -0.131421201
    -0.000000000-11.542822944 -0.000000000    -0.035570949 -0.086633920 -0.004120517
   -14.098656294  5.771411472  0.364657361    -0.071141897  0.000000000 -0.008241035

 POSITION                                       TOTAL-FORCE (eV/Angst)
 -----------------------------------------------------------------------------------
     -6.06653     -5.77141     -1.61419        -0.000704     -0.000000     -0.006418
     -7.14804      0.00000     -5.65314         0.000704      0.000000      0.006418
     -7.95481     -8.11269     -0.52090        -0.011453      0.002113      0.003903
     -7.95481     -3.43013     -0.52090        -0.011453     -0.002113      0.003903
     -5.25976      2.34128     -6.74644         0.011453     -0.002113     -0.003903
     -5.25976     -2.34128     -6.74644         0.011453      0.002113     -0.003903
    -10.62519      3.84588     -4.97882         0.008095     -0.011119     -0.014072
    -10.62519     -3.84588     -4.97882         0.008095      0.011119     -0.014072
      0.44204     -7.70926     -3.81599         0.000000      0.001852     -0.000000
      0.44204     -3.83356     -3.81599         0.000000     -0.001852     -0.000000
     -2.58938     -1.92553     -2.28851        -0.008095     -0.011119      0.014072
     -2.58938     -9.61730     -2.28851        -0.008095      0.011119      0.014072
     -5.02530     -5.77141     -5.95723        -0.004296     -0.000000     -0.003172
     -2.24121     -7.74454     -4.18755         0.000906     -0.000679     -0.003075
     -7.95600     -3.75028     -4.42560         0.001057      0.003688     -0.003018
     -2.24121     -3.79829     -4.18755         0.000906      0.000679     -0.003075
     -7.95600     -7.79254     -4.42560         0.001057     -0.003688     -0.003018
     -8.18927      0.00000     -1.31010         0.004296      0.000000      0.003172
     -5.25857     -2.02113     -2.84173        -0.001057     -0.003688      0.003018
    -10.97336      1.97312     -3.07978        -0.000906      0.000679      0.003075
     -5.25857      2.02113     -2.84173        -0.001057      0.003688      0.003018
    -10.97336     -1.97312     -3.07978        -0.000906     -0.000679      0.003075
    -10.83322     -5.77141     -3.06845         0.001977     -0.000000     -0.001839
    -10.27698     -5.77141     -6.87293        -0.007530      0.000000      0.005044
      0.10436     -9.59512     -1.89940        -0.000770      0.004242      0.000179
      0.10436     -1.94771     -1.89940        -0.000770     -0.004242      0.000179
    -13.85477      0.00000     -1.55850         0.004693     -0.000000     -0.001454
      0.64020     -5.77141     -5.70883        -0.004693      0.000000      0.001454
    -10.29223     -1.94892     -6.90059         0.003997      0.000893     -0.000359
     -2.92234     -3.82249     -0.36674        -0.003997     -0.000893      0.000359
    -10.29223      1.94892     -6.90059         0.003997     -0.000893     -0.000359
     -2.92234     -7.72033     -0.36674        -0.003997      0.000893      0.000359
     -2.93759     -0.00000     -0.39440         0.007530     -0.000000     -0.005044
     -2.38135      0.00000     -4.19888        -0.001977      0.000000      0.001839
    -13.31893      3.82370     -5.36793         0.000770     -0.004242     -0.000179
    -13.31893     -3.82370     -5.36793         0.000770      0.004242     -0.000179
     -5.87789     -7.66217     -0.61690         0.009228      0.002602     -0.003092
     -5.87789     -3.88066     -0.61690         0.009228     -0.002602     -0.003092
     -7.33668     -1.89076     -6.65043        -0.009228      0.002602      0.003092
     -7.33668      1.89076     -6.65043        -0.009228     -0.002602      0.003092
 -----------------------------------------------------------------------------------
    total drift:                               -0.000003      0.000013     -0.000025
```

The levels, in eV, are:

```
on the mesh  k = 0.0000 0.0000 0.0000  spin 1  highest filled 3.1554  lowest empty 4.4030
on the mesh  k = 0.0000 0.0000 0.5000  spin 1  highest filled 3.1545  lowest empty 4.2044
at an edge   k = 0.0000 0.0000 0.5000  spin 1  highest filled 3.1545  lowest empty 4.2044
at an edge   k = 0.0000 0.0000 0.5000  spin 2  highest filled 2.9726  lowest empty 5.6334
```

The gap is 4.2044 − 3.1554 = 1.0490 eV.

Together, the points are:

| pressure (GPa) | volume (Å³/atom) | energy (meV/atom) | a, b, c (Å) | space group | gap (eV) | cell's moment (μB) | largest atom's moment (μB) | Cr–I (Å) | Lu–F (Å) | Lu–I (Å) |
| --- | --- | --- | --- | --- | --- | --- | --- | --- | --- | --- |
| 0.000 | 34.761 | 0.00 | 29.2225, 11.8025, 8.0910 | C2/m | 1.280 | 18.00 | 3.18 | 2.7494 | 2.1506 | 2.9918 |
| 0.296 | 33.963 | 0.50 | 29.0494, 11.7577, 7.9906 | C2/m | 1.226 | 18.00 | 3.17 | 2.7437 | 2.1497 | 2.9872 |
| 0.994 | 32.544 | 5.62 | 28.6647, 11.6621, 7.8403 | C2/m | 1.141 | 18.00 | 3.15 | 2.7315 | 2.1481 | 2.9768 |
| 2.011 | 30.957 | 20.00 | 28.2067, 11.5428, 7.6830 | C2/m | 1.049 | 18.00 | 3.12 | 2.7154 | 2.1469 | 2.9676 |

By 2.01 GPa the crystal's lengths have changed by -3.79% on average, and its mean bond lengths by -1.23% for Cr–I, -0.17% for Lu–F and -0.81% for Lu–I. The columns of bonds follow the same pairs of atoms at every pressure, those that at rest are within 1.2 times an atom's nearest distance and under 1 Å longer than the sum of the covalent radii, or else under 1.1 times that sum, counting only a cation's distances to anions. No kind of bond shortens nearly as much as the cell, so the volume is lost largely by bending or from the spaces between the polyhedra.

The Birch–Murnaghan equation of third order is P = (3K/2)(x⁷ − x⁵)[1 + (3/4)(K′ − 4)(x² − 1)], with x = (V₀/V)^(1/3). With V₀ held at 34.761 Å³/atom, a fit to 4 points gives K = 12.3 ± 0.3 GPa and K′ = 5.93 ± 0.57, where the error bars are the standard errors of the fit. It returns the pressures 0.000 0.307 0.988 2.012 GPa, and misses none by more than 0.011. A single crystal under pressure has the same stress everywhere, so K should equal Reuss's bound from the elastic tensor, which is 11.5 GPa.

The parabola through the three points nearest to zero pressure gives the gap a slope of -201.3 ± 35.7 meV/GPa. Against the logarithm of the volume the slope, which is the gap's deformation potential, is +2.45 ± 0.16 eV. The error bar is the largest change as further points join the fit.

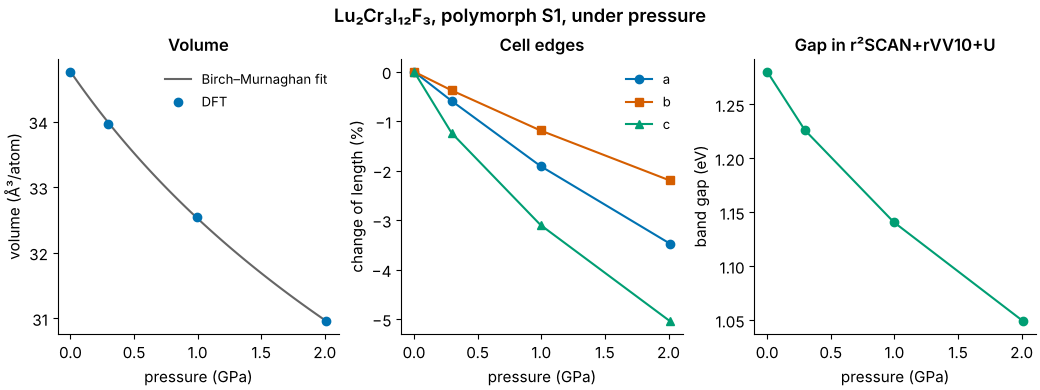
The volume of polymorph S1 against pressure (left), and the change in its cell's edges (middle) and its gap in DFT (right). That is the conventional C2/m cell of these runs, whose a, b and c at rest are 29.22, 11.80 and 8.09 Å. At 2.01 GPa the volume is 10.9% smaller than at rest.

### As a strained film

The (1 0 0) planes are the lattice's most widely spaced, with the normal (1.00, 0.00, 0.09), and are the one orientation tried for a film. That plane is stretched or squeezed equally in all directions, as a substrate would hold it, with a positive misfit for a stretch, while the atoms, the thickness and the tilt of the cell's third axis relax. The cell is bulk crystal, with no surface or interface.

At a misfit of -2.0% the points were:

```
point 1
DAV:  38    -0.902518710047E+03   -0.82402E-06   -0.46147E-06  4936   0.159E-02
   1 F= -.90251871E+03 E0= -.90251871E+03  d E =-.303724E-16  mag=    18.0000
  in kB      -2.72037     5.84840     0.23840     0.00000     0.00000    -0.39932
  largest force 31.4 meV/Å
point 2
DAV:  40    -0.902526276798E+03    0.33194E-06   -0.94461E-06  5056   0.487E-02
   1 F= -.90252628E+03 E0= -.90252628E+03  d E =-.804048E-11  mag=    18.0000
  in kB      -9.16988    -0.31939    -5.72881     0.00000     0.00000    -0.27969
  largest force 52.7 meV/Å
point 3
DAV:  26    -0.902525870719E+03   -0.35513E-06   -0.14034E-05  7378   0.250E-02
   1 F= -.90252587E+03 E0= -.90252587E+03  d E =-.278370E-11  mag=    18.0001
  in kB      -2.76053     6.15944     0.66029     0.00000     0.00000    -0.25532
  largest force 35.7 meV/Å
point 4
DAV:  15    -0.902527090761E+03   -0.14173E-05   -0.10409E-06  4158   0.161E-02
   1 F= -.90252709E+03 E0= -.90252709E+03  d E =-.558583E-23  mag=    18.0000
  in kB      -1.78370     6.48198     1.08980     0.00000     0.00000    -0.27233
  largest force 17.5 meV/Å
point 5
DAV:  18    -0.902526451647E+03    0.14703E-05   -0.13052E-06  3878   0.108E-02
   1 F= -.90252645E+03 E0= -.90252645E+03  d E =-.811690E-14  mag=    18.0000
  in kB      -2.33391     6.10380     0.79116     0.00000     0.00000    -0.30075
  largest force 22.8 meV/Å
point 6
DAV:  19    -0.902527363352E+03   -0.28835E-06   -0.16379E-06  4046   0.966E-03
   1 F= -.90252736E+03 E0= -.90252736E+03  d E =-.711472E-13  mag=    18.0000
  in kB      -2.45124     6.23121     0.86548     0.00000     0.00000    -0.30276
  largest force 3.8 meV/Å
```

The last point's cell, positions and forces are:

```
  volume of cell :     1358.14
      direct lattice vectors                 reciprocal lattice vectors
     0.673501449  0.000000000 -7.900122674     0.000711778  0.000000000 -0.126519632
    -0.000000020-11.566457500 -0.000000002    -0.033640255 -0.086456895 -0.002867900
   -14.856020421  5.783228775 -0.083577489    -0.067280509  0.000000000 -0.005735800

 POSITION                                       TOTAL-FORCE (eV/Angst)
 -----------------------------------------------------------------------------------
     -6.31351     -5.78323     -1.61911        -0.001761      0.000000     -0.001560
     -7.86901      0.00000     -6.36459         0.001761     -0.000000      0.001560
     -8.23651     -8.05874     -0.78946        -0.000864     -0.000719     -0.000991
     -8.23651     -3.50772     -0.78946        -0.000864      0.000719     -0.000991
     -5.94601      2.27551     -7.19424         0.000864      0.000719      0.000991
     -5.94601     -2.27551     -7.19424         0.000864     -0.000719      0.000991
    -11.35618      3.82120     -5.56252         0.002697      0.000051     -0.002655
    -11.35618     -3.82120     -5.56252         0.002697     -0.000051     -0.002655
      0.33675     -7.73101     -3.95006         0.000000      0.000891      0.000000
      0.33675     -3.83545     -3.95006        -0.000000     -0.000891     -0.000000
     -2.82634     -1.96203     -2.42118        -0.002697      0.000051      0.002655
     -2.82634     -9.60442     -2.42118        -0.002697     -0.000051      0.002655
     -5.44837     -5.78323     -6.22012         0.000523     -0.000000     -0.000068
     -2.36675     -7.75930     -4.34917        -0.001357      0.000296     -0.001401
     -8.64204     -3.60104     -4.97680         0.001442      0.000816      0.000608
     -2.36675     -3.80716     -4.34917        -0.001357     -0.000296     -0.001401
     -8.64204     -7.96542     -4.97680         0.001442     -0.000816      0.000608
     -8.73415      0.00000     -1.76358        -0.000523      0.000000      0.000068
     -5.54048     -2.18219     -3.00690        -0.001442     -0.000816     -0.000608
    -11.81577      1.97607     -3.63453         0.001357     -0.000296      0.001401
     -5.54048      2.18219     -3.00690        -0.001442      0.000816     -0.000608
    -11.81577     -1.97607     -3.63453         0.001357      0.000296      0.001401
    -11.55844     -5.78323     -3.66432         0.000892     -0.000000     -0.000269
    -10.99925     -5.78323     -7.43688         0.000837     -0.000000      0.000668
     -0.09602     -9.60202     -2.00652        -0.000801      0.000254      0.000630
     -0.09602     -1.96444     -2.00652        -0.000801     -0.000254      0.000630
      0.14130     -5.78323     -2.04071         0.000559     -0.000000     -0.000425
    -14.32382      0.00000     -5.94299        -0.000559      0.000000      0.000425
    -11.03400     -1.98272     -7.57003         0.002053     -0.000660     -0.000277
     -3.14852     -3.80051     -0.41367        -0.002053      0.000660      0.000277
    -11.03400      1.98272     -7.57003         0.002053      0.000660     -0.000277
     -3.14852     -7.76595     -0.41367        -0.002053     -0.000660      0.000277
     -3.18327      0.00000     -0.54682        -0.000837      0.000000     -0.000668
     -2.62408      0.00000     -4.31938        -0.000892      0.000000      0.000269
    -14.08650      3.81879     -5.97718         0.000801     -0.000254     -0.000630
    -14.08650     -3.81879     -5.97718         0.000801      0.000254     -0.000630
     -6.13269     -7.68088     -0.64566        -0.000407      0.000388     -0.000236
     -6.13269     -3.88558     -0.64566        -0.000407     -0.000388     -0.000236
     -8.04982     -1.89765     -7.33804         0.000407      0.000388      0.000236
     -8.04982      1.89765     -7.33804         0.000407     -0.000388      0.000236
 -----------------------------------------------------------------------------------
    total drift:                                0.000000     -0.000000     -0.000000
```

The levels, in eV, are:

```
on the mesh  k = 0.0000 0.0000 0.5000  spin 1  highest filled 2.1350  lowest empty 3.3180
at an edge   k = 0.0000 0.0000 0.5000  spin 1  highest filled 2.1349  lowest empty 3.3179
at an edge   k = 0.0000 0.0000 0.5000  spin 2  highest filled 1.9462  lowest empty 4.8932
```

The gap is 3.3179 − 2.1350 = 1.1829 eV.

At a misfit of +2.0% the points were:

```
point 1
DAV:  35    -0.902482556297E+03   -0.15275E-05   -0.31052E-06  4584   0.147E-02
   1 F= -.90248256E+03 E0= -.90248256E+03  d E =-.268483E-35  mag=    18.0000
  in kB      -1.37350    -8.28187    -3.22774    -0.00000     0.00000    -1.22618
  largest force 151.9 meV/Å
point 2
DAV:  25    -0.902512832023E+03    0.16943E-05   -0.67317E-06  5016   0.187E-02
   1 F= -.90251283E+03 E0= -.90251283E+03  d E =-.160456E-20  mag=    18.0000
  in kB      -3.33588   -10.61967    -5.41382    -0.00000    -0.00000     0.86656
  largest force 123.0 meV/Å
point 3
DAV:  15    -0.902527097202E+03    0.19145E-05   -0.88297E-06  5568   0.178E-02
   1 F= -.90252710E+03 E0= -.90252710E+03  d E =-.187379E-20  mag=    18.0000
  in kB      -1.88182    -9.28890    -4.15688    -0.00000    -0.00000     0.15002
  largest force 19.2 meV/Å
point 4
DAV:  17    -0.902526738299E+03   -0.26621E-06   -0.24062E-06  4280   0.146E-02
   1 F= -.90252674E+03 E0= -.90252674E+03  d E =-.316253E-20  mag=    18.0000
  in kB      -3.06272   -10.26353    -5.17827    -0.00000    -0.00000     0.12943
  largest force 4.5 meV/Å
point 5
DAV:  35    -0.902527081857E+03   -0.10930E-05   -0.72528E-06  5832   0.130E-02
   1 F= -.90252708E+03 E0= -.90252708E+03  d E =-.358735E-41  mag=    18.0000
  in kB      -1.82991    -9.24160    -4.11208    -0.00000    -0.00000     0.14825
  largest force 19.4 meV/Å
point 6
DAV:  16    -0.902525675231E+03   -0.16533E-05   -0.26284E-06  4544   0.149E-02
   1 F= -.90252568E+03 E0= -.90252568E+03  d E =-.715862E-30  mag=    18.0000
  in kB      -2.66443    -9.80008    -4.72550    -0.00000    -0.00000     0.31992
  largest force 23.1 meV/Å
point 7
DAV:  15    -0.902527142965E+03   -0.33761E-06   -0.71636E-06  5168   0.266E-02
   1 F= -.90252714E+03 E0= -.90252714E+03  d E =-.982720E-26  mag=    18.0000
  in kB      -2.41448    -9.54705    -4.39784    -0.00000    -0.00000     0.14808
  largest force 5.8 meV/Å
```

The last point's cell, positions and forces are:

```
  volume of cell :     1421.01
      direct lattice vectors                 reciprocal lattice vectors
     0.707399012  0.000000000 -8.221972239    -0.000136249  0.000000000 -0.121637042
    -0.000000021-12.038557900 -0.000000002    -0.034827520 -0.083066428 -0.002996477
   -14.357846600  6.019278975  0.016082571    -0.069655040  0.000000000 -0.005992955

 POSITION                                       TOTAL-FORCE (eV/Angst)
 -----------------------------------------------------------------------------------
     -6.15698     -6.01928     -1.56299         0.000297     -0.000000      0.000400
     -7.49347      0.00000     -6.64290        -0.000297      0.000000     -0.000400
     -8.02236     -8.47601     -0.74089         0.003287     -0.000507     -0.004738
     -8.02236     -3.56255     -0.74089         0.003287      0.000507     -0.004738
     -5.62809      2.45673     -7.46500        -0.003287      0.000507      0.004738
     -5.62809     -2.45673     -7.46500        -0.003287     -0.000507      0.004738
    -10.94141      3.99758     -5.76264        -0.002264      0.000126      0.002914
    -10.94141     -3.99758     -5.76264        -0.002264     -0.000126      0.002914
      0.35370     -8.03368     -4.11099         0.000000      0.000011      0.000000
      0.35370     -4.00488     -4.11099        -0.000000     -0.000011     -0.000000
     -2.70903     -2.02170     -2.44325         0.002264      0.000126     -0.002914
     -2.70903    -10.01686     -2.44325         0.002264     -0.000126     -0.002914
     -5.12550     -6.01928     -6.53754        -0.000620      0.000000     -0.000312
     -2.36130     -8.13649     -4.40350         0.001429     -0.000031      0.000216
     -8.21739     -3.76542     -5.29407        -0.001835     -0.000567     -0.001114
     -2.36130     -3.90207     -4.40350         0.001429      0.000031      0.000216
     -8.21739     -8.27314     -5.29407        -0.001835      0.000567     -0.001114
     -8.52495      0.00000     -1.66835         0.000620     -0.000000      0.000312
     -5.43306     -2.25386     -2.91182         0.001835      0.000567      0.001114
    -11.28914      2.11721     -3.80239        -0.001429      0.000031     -0.000216
     -5.43306      2.25386     -2.91182         0.001835     -0.000567      0.001114
    -11.28914     -2.11721     -3.80239        -0.001429     -0.000031     -0.000216
    -11.08318     -6.01928     -3.88669        -0.000466      0.000000     -0.000103
    -10.68827     -6.01928     -7.62693         0.001704     -0.000000     -0.000253
      0.02623     -9.93827     -2.14022        -0.002342      0.000029      0.000150
      0.02623     -2.10028     -2.14022        -0.002342     -0.000029      0.000150
    -14.12239      0.00000     -2.21210        -0.000747      0.000000      0.000220
      0.47195     -6.01928     -5.99379         0.000747     -0.000000     -0.000220
    -10.67868     -2.12224     -7.77962         0.003980     -0.000369     -0.000066
     -2.97177     -3.89703     -0.42627        -0.003980      0.000369      0.000066
    -10.67868      2.12224     -7.77962         0.003980      0.000369     -0.000066
     -2.97177     -8.14152     -0.42627        -0.003980     -0.000369      0.000066
     -2.96218      0.00000     -0.57896        -0.001704      0.000000      0.000253
     -2.56727      0.00000     -4.31920         0.000466     -0.000000      0.000103
    -13.67668      3.91899     -6.06567         0.002342     -0.000029     -0.000150
    -13.67668     -3.91899     -6.06567         0.002342      0.000029     -0.000150
     -5.95383     -7.94618     -0.61533         0.000875     -0.001960     -0.000188
     -5.95383     -4.09237     -0.61533         0.000875      0.001960     -0.000188
     -7.69662     -1.92691     -7.59056        -0.000875     -0.001960      0.000188
     -7.69662      1.92691     -7.59056        -0.000875      0.001960      0.000188
 -----------------------------------------------------------------------------------
    total drift:                                0.000000     -0.000000      0.000000
```

The levels, in eV, are:

```
on the mesh  k = 0.0000 0.0000 0.5000  spin 1  highest filled 1.5949  lowest empty 2.9635
at an edge   k = 0.0000 0.0000 0.5000  spin 1  highest filled 1.5949  lowest empty 2.9635
at an edge   k = 0.0000 0.0000 0.5000  spin 2  highest filled 1.4239  lowest empty 4.6147
```

The gap is 2.9635 − 1.5949 = 1.3686 eV.

The stress that the unstrained cell keeps does work on any strain, which would favour one sign. So the strain energy is the energy less V₀ σ₀:ε, where ε is the whole strain of the relaxed cell. Together, the points are:

| misfit (%) | energy (meV/atom) | strain energy (meV/atom) | from the elastic tensor (meV/atom) | mean tension in the plane (GPa) | strain along the normal (%) | space group | gap (eV) | cell's moment (μB) | largest atom's moment (μB) |
| --- | --- | --- | --- | --- | --- | --- | --- | --- | --- |
| -2.0 | 2.29 | 2.51 | 2.31 | -0.603 | 1.71 | C2/m | 1.183 | 18.00 | 3.16 |
| 0.0 | 0.00 | 0.00 | 0.00 | 0.000 | 0.00 | C2/m | 1.280 | 18.00 | 3.18 |
| 2.0 | 2.30 | 2.09 | 2.31 | 0.460 | -1.77 | C2/m | 1.369 | 18.00 | 3.19 |

The elastic tensor gives this plane a biaxial modulus M of 26.6 GPa, an energy of M e² per volume, and a strain along the normal of -0.83 e. The strain energies depart from that as the response stops being linear.

A strain can split a band edge or change which band it is, so the gap's slope is given for each side, from the unstrained point and the nearest other. For each 1% by which the misfit rises it is +49 meV when squeezed and +44 meV when stretched.

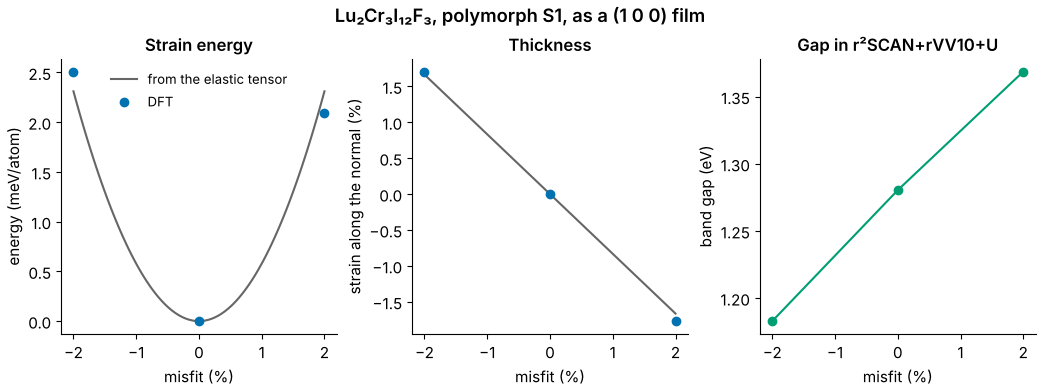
The strain energy of polymorph S1 when its (1 0 0) plane is stretched or squeezed equally in all directions (left), and its strain along the normal (middle) and its gap in DFT (right). The grey lines are what the elastic tensor predicts.

### How far to trust it

The error bars are those of the fits, and leave out the functional's error and the effect of temperature. These runs follow this polymorph alone, in its own cell and symmetry, so they would miss most transitions. These gaps are those of r²SCAN+rVV10+U, which are usually too small, so their changes mean more than their sizes.

## Ideal strength of Lu2Cr3I12F3, polymorph S1

The ideal strength is the highest stress that a perfect crystal bears before it gives way. A real one fails at its flaws far sooner, but the ideal strength sets the limit, and shows which bonds go first and whether shear or tension is the easier way to fail.

The settings and the unstrained structure are those of the elastic constants: VASP with plane waves up to 600 eV and r²SCAN+rVV10 with a Hubbard U of 2 eV on Cr's d shell (fitted to HSE06's moment), in a cell of 40 atoms with a 3×2×2 k-mesh. There is no spin–orbit coupling. The spins are in the lowest collinear order that fits this cell. A larger cell may hold a lower one. A load is applied in steps, each to the last one's relaxed cell. One strain is imposed, and the other five and the atoms relax until those stresses match the unstrained cell's, to forces under 10 meV/Å, or 20 after eight points. A relaxation starts from a guess in the open learned potential PET-OMat, where that stays near the start. That guess could break a bond too soon, so where the stress falls by over 3% straight after its highest, the step is done again without it. A load ends once its stress has fallen by about 2% from its highest, or after twelve steps, or at a step that doesn't settle. So only the first peak is found, which may be a slip or a change of structure rather than a fracture. The first pull is across the most widely spaced planes. The shear slides the most widely spaced planes along their shortest repeat, in one sense only. The cell keeps whatever symmetry the load leaves it, so a weaker way of failing that breaks that symmetry, or needs a larger cell, would be missed. The numbers of k-points and of points in the Fourier grids stay as they were, so along a stretch the k-mesh gets finer and the grids coarser.

For each point the listings have VASP's last cycle, its energy in eV and its stress, and then the largest force. The stress is in kbar, in the order xx, yy, zz, xy, yz, zx, and is positive in compression. In the tables it is multiplied by −0.1 and resolved on the load. It is the true stress, and the strain is the engineering one. Normal stresses first have the finite basis's offset taken off, which is 0.203 GPa, with tension positive, times the unstrained volume over the cell's own. The unstrained cell keeps a stress of 0.033 0.034 0.045 0.000 0.003 0.000 GPa, with tension positive and in the order xx, yy, zz, yz, xz, xy. Indices are the conventional cell's, and Cartesian directions refer to the frame that has x along a and y along b. The unstrained cell's last point was:

```
DAV:  14    -0.902619139303E+03   -0.18816E-07   -0.73313E-08  3216   0.285E-03
   1 F= -.90261914E+03 E0= -.90261914E+03  d E =-.990589E-15  mag=    18.0000
  in kB      -2.35784    -2.36815    -2.47318    -0.00000     0.00000    -0.03252
```

Gaps are followed on the k-mesh alone, whose points are in the calculated cell's reciprocal vectors, so the true one may be smaller.

The levels, in eV, are:

```
on the mesh  k = 0.0000 0.0000 0.5000  spin 1  highest filled 1.8479  lowest empty 3.1285
```

The gap is 3.1285 − 1.8479 = 1.2806 eV.

### The pull across (1 0 0)

In Cartesian axes the pull is along (1.00, 0.00, 0.09). Each step adds a strain of 4% to the last cell. At step 3 the stress fell when the relaxation started from the guess, so that run is set aside, and from that step on the listings are of runs without one.

Step 1:

```
point 1
DAV:  30    -0.902525246801E+03    0.11107E-04   -0.57550E-05  5792   0.465E-02
   1 F= -.90252525E+03 E0= -.90252525E+03  d E =-.149955E-35  mag=    17.9997
  in kB      -5.79932    -1.59818    -2.23794     0.00000     0.00000    -0.35216
  largest force 39.5 meV/Å
point 2
DAV:  47    -0.902526941955E+03   -0.13734E-05   -0.21421E-06  4018   0.127E-02
   1 F= -.90252694E+03 E0= -.90252694E+03  d E =-.193341E-23  mag=    18.0000
  in kB      -6.58499    -2.23575    -1.94766     0.00000    -0.00000    -0.54762
  largest force 29.4 meV/Å
point 3
DAV:  13    -0.902516424822E+03   -0.87618E-06   -0.92676E-06  6860   0.230E-02
   1 F= -.90251642E+03 E0= -.90251642E+03  d E =-.161474E-20  mag=    18.0000
  in kB      -6.46042    -1.52753    -3.20603     0.00000    -0.00000     0.24016
  largest force 106.0 meV/Å
point 4
DAV:  15    -0.902526950273E+03   -0.11203E-05   -0.86462E-06  6132   0.203E-02
   1 F= -.90252695E+03 E0= -.90252695E+03  d E =-.377574E-22  mag=    18.0000
  in kB      -6.49674    -2.46457    -2.44303     0.00000    -0.00000    -0.38246
  largest force 6.6 meV/Å
```

The last point's cell, positions and forces are:

```
  volume of cell :     1420.70
      direct lattice vectors                 reciprocal lattice vectors
     0.527532805 -0.000000000 -7.960559720     0.003197901  0.000000000 -0.125407388
     0.000000000-11.766386121 -0.000000000    -0.032965023 -0.084987862 -0.002184536
   -15.142003872  5.883193061 -0.386122669    -0.065930045  0.000000000 -0.004369072

 POSITION                                       TOTAL-FORCE (eV/Angst)
 -----------------------------------------------------------------------------------
     -6.45932     -5.88319     -1.71309        -0.000093      0.000000      0.000457
     -8.15515     -0.00000     -6.63360         0.000093     -0.000000     -0.000457
     -8.36954     -8.21880     -0.95114        -0.001202     -0.001248     -0.000648
     -8.36954     -3.54759     -0.95114        -0.001202      0.001248     -0.000648
     -6.24493      2.33560     -7.39554         0.001202      0.001248      0.000648
     -6.24493     -2.33560     -7.39554         0.001202     -0.001248      0.000648
    -11.66500      3.88626     -5.84060        -0.000927     -0.001557     -0.000127
    -11.66500     -3.88626     -5.84060        -0.000927      0.001557     -0.000127
      0.26377     -7.86019     -3.98028         0.000000     -0.001394     -0.000000
      0.26377     -3.90620     -3.98028         0.000000      0.001394      0.000000
     -2.94947     -1.99694     -2.50609         0.000927     -0.001557      0.000127
     -2.94947     -9.76945     -2.50609         0.000927      0.001557      0.000127
     -5.70243     -5.88319     -6.38737        -0.000655     -0.000000     -0.001702
     -2.44005     -7.91112     -4.43011        -0.001251     -0.000389     -0.000427
     -8.94880     -3.62174     -5.22642         0.000432      0.000677     -0.002146
     -2.44005     -3.85527     -4.43011        -0.001251      0.000389     -0.000427
     -8.94880     -8.14464     -5.22642         0.000432     -0.000677     -0.002146
     -8.91204     -0.00000     -1.95931         0.000655      0.000000      0.001702
     -5.66568     -2.26145     -3.12026        -0.000432     -0.000677      0.002146
    -12.17442      2.02792     -3.91657         0.001251      0.000389      0.000427
     -5.66568      2.26145     -3.12026        -0.000432      0.000677      0.002146
    -12.17442     -2.02792     -3.91657         0.001251     -0.000389      0.000427
    -11.88717     -5.88319     -3.96321        -0.001213      0.000000      0.000756
    -11.28450     -5.88319     -7.69034         0.001710      0.000000      0.000620
     -0.21896     -9.74989     -2.04776         0.000375      0.000361     -0.000863
     -0.21896     -2.01649     -2.04776         0.000375     -0.000361     -0.000863
      0.04214     -5.88319     -2.08647        -0.000900      0.000000      0.000189
    -14.65661      0.00000     -6.26021         0.000900     -0.000000     -0.000189
    -11.32200     -2.04258     -7.85376        -0.000119     -0.000721      0.000385
     -3.29248     -3.84062     -0.49292         0.000119      0.000721     -0.000385
    -11.32200      2.04258     -7.85376        -0.000119      0.000721      0.000385
     -3.29248     -7.92577     -0.49292         0.000119     -0.000721     -0.000385
     -3.32997      0.00000     -0.65635        -0.001710     -0.000000     -0.000620
     -2.72731     -0.00000     -4.38347         0.001213     -0.000000     -0.000756
    -14.39551      3.86670     -6.29892        -0.000375     -0.000361      0.000863
    -14.39551     -3.86670     -6.29892        -0.000375      0.000361      0.000863
     -6.27817     -7.79364     -0.75591         0.001214     -0.005967      0.002434
     -6.27817     -3.97275     -0.75591         0.001214      0.005967      0.002434
     -8.33630     -1.91044     -7.59077        -0.001214     -0.005967     -0.002434
     -8.33630      1.91044     -7.59077        -0.001214      0.005967     -0.002434
 -----------------------------------------------------------------------------------
    total drift:                               -0.000000      0.000000     -0.000000
```

The levels, in eV, are:

```
on the mesh  k = 0.0000 0.0000 0.5000  spin 1  highest filled 1.6691  lowest empty 2.9334
```

The gap is 2.9334 − 1.6691 = 1.2643 eV.

Step 2:

```
point 1
DAV:  60    -0.902345941101E+03   -0.11423E-07   -0.10898E-06  3712   0.114E-02
   1 F= -.90234594E+03 E0= -.90234594E+03  d E =-.661697E-12  mag=    18.0000
  in kB      -6.78454    -0.85170    -0.82261     0.00000    -0.00000     0.01860
  largest force 22.6 meV/Å
point 2
DAV:  29    -0.902332180999E+03    0.10060E-06   -0.10997E-06  3880   0.980E-03
   1 F= -.90233218E+03 E0= -.90233218E+03  d E =-.571286E-16  mag=    18.0000
  in kB      -8.42130    -5.00379    -4.24059     0.00000     0.00000    -0.73980
  largest force 52.3 meV/Å
point 3
DAV:  19    -0.902346550890E+03    0.14738E-05   -0.12955E-05  6112   0.179E-02
   1 F= -.90234655E+03 E0= -.90234655E+03  d E =-.140218E-76  mag=    18.0000
  in kB      -7.97849    -2.73065    -2.68408     0.00000     0.00000    -0.10658
  largest force 12.4 meV/Å
point 4
DAV:  18    -0.902348946044E+03    0.60779E-06   -0.96621E-07  3960   0.111E-02
   1 F= -.90234895E+03 E0= -.90234895E+03  d E =-.146946E-14  mag=    18.0000
  in kB      -6.82998    -2.59204    -2.54137     0.00000     0.00000    -0.61740
  largest force 22.6 meV/Å
point 5
DAV:  12    -0.902350295184E+03    0.76203E-06   -0.62354E-06  5904   0.216E-02
   1 F= -.90235030E+03 E0= -.90235030E+03  d E =-.711034E-15  mag=    18.0000
  in kB      -6.72652    -2.35174    -2.74631     0.00000     0.00000    -0.49721
  largest force 9.7 meV/Å
point 6
DAV:  19    -0.902351788079E+03    0.68204E-06   -0.16057E-06  4024   0.966E-03
   1 F= -.90235179E+03 E0= -.90235179E+03  d E =-.479234E-15  mag=    18.0000
  in kB      -6.82387    -2.56915    -2.66869     0.00000     0.00000    -0.40487
  largest force 5.4 meV/Å
point 7
DAV:  29    -0.902351736001E+03   -0.24372E-06   -0.42935E-06  5328   0.147E-02
   1 F= -.90235174E+03 E0= -.90235174E+03  d E =-.117079E-39  mag=    18.0000
  in kB      -6.54641    -2.28675    -2.39041     0.00000     0.00000    -0.40407
  largest force 5.8 meV/Å
```

The last point's cell, positions and forces are:

```
  volume of cell :     1445.43
      direct lattice vectors                 reciprocal lattice vectors
     0.272327500  0.000000000 -7.821528100     0.007489487 -0.000000000 -0.127591488
     0.000000000-11.762878800  0.000000000    -0.031825748 -0.085013203 -0.001108099
   -15.678506600  5.881439400 -0.920312000    -0.063651496 -0.000000000 -0.002216198

 POSITION                                       TOTAL-FORCE (eV/Angst)
 -----------------------------------------------------------------------------------
     -6.72357     -5.88144     -1.97468         0.001505     -0.000000     -0.000601
     -8.68261      0.00000     -6.76716        -0.001505     -0.000000      0.000601
     -8.63691     -8.21046     -1.21750        -0.003092     -0.004197      0.002624
     -8.63691     -3.55242     -1.21750        -0.003092      0.004197      0.002624
     -6.76927      2.32902     -7.52434         0.003092      0.004197     -0.002624
     -6.76927     -2.32902     -7.52434         0.003092     -0.004197     -0.002624
    -12.22131      3.88114     -6.08826         0.002923     -0.001189      0.002282
    -12.22131     -3.88114     -6.08826         0.002923      0.001189      0.002282
      0.13616     -7.86233     -3.91076        -0.000000     -0.000487      0.000000
      0.13616     -3.90054     -3.91076        -0.000000      0.000487      0.000000
     -3.18487     -2.00030     -2.65358        -0.002923     -0.001189     -0.002282
     -3.18487     -9.76258     -2.65358        -0.002923      0.001189     -0.002282
     -6.26728     -5.88144     -6.49670         0.000598     -0.000000      0.003588
     -2.53370     -7.91157     -4.54407        -0.000344     -0.000056     -0.000470
     -9.53231     -3.56798     -5.34600         0.000181      0.000467      0.004123
     -2.53370     -3.85130     -4.54407        -0.000344      0.000056     -0.000470
     -9.53231      3.56798     -5.34600         0.000181     -0.000467      0.004123
     -9.13890     -0.00000     -2.24514        -0.000598     -0.000000     -0.003588
     -5.87387     -2.31346     -3.39584        -0.000181     -0.000467     -0.004123
    -12.87248      2.03014     -4.19777         0.000344      0.000056      0.000470
     -5.87387     -9.44942     -3.39584        -0.000181      0.000467     -0.004123
    -12.87248     -2.03014     -4.19777         0.000344     -0.000056      0.000470
    -12.52917     -5.88144     -4.22799         0.000075     -0.000000     -0.000786
    -11.70358     -5.88144     -7.90030        -0.003386     -0.000000      0.000854
     -0.48575     -9.76235     -2.02679        -0.000479      0.000551      0.000451
     -0.48575     -2.00053     -2.02679        -0.000479     -0.000551      0.000451
     -0.20964     -5.88144     -2.04181        -0.000106     -0.000000     -0.000354
    -15.19654      0.00000     -6.70003         0.000106     -0.000000      0.000354
    -11.82001     -2.03743     -8.08466        -0.000512     -0.001059      0.000708
     -3.58617     -3.84401     -0.65718         0.000512      0.001059     -0.000708
    -11.82001      2.03743     -8.08466        -0.000512      0.001059      0.000708
     -3.58617     -7.91887     -0.65718         0.000512     -0.001059     -0.000708
     -3.70260     -0.00000     -0.84154         0.003386     -0.000000     -0.000854
     -2.87700      0.00000     -4.51385        -0.000075     -0.000000      0.000786
    -14.92043      3.88091     -6.71505         0.000479     -0.000551     -0.000451
    -14.92043     -3.88091     -6.71505         0.000479      0.000551     -0.000451
     -6.54947     -7.78635     -1.01134        -0.001944     -0.001818      0.000164
     -6.54947     -3.97653     -1.01134        -0.001944      0.001818      0.000164
     -8.85671     -1.90491     -7.73050         0.001944     -0.001818     -0.000164
     -8.85671      1.90491     -7.73050         0.001944      0.001818     -0.000164
 -----------------------------------------------------------------------------------
    total drift:                                0.000000     -0.000000      0.000000
```

The levels, in eV, are:

```
on the mesh  k = 0.0000 0.0000 0.5000  spin 1  highest filled 1.4756  lowest empty 2.7924
```

The gap is 2.7924 − 1.4756 = 1.3168 eV.

Step 3:

```
point 1
DAV:  29    -0.901660795866E+03    0.33384E-06   -0.16554E-06  4864   0.135E-02
   1 F= -.90166080E+03 E0= -.90166080E+03  d E =-.307890E-12  mag=    18.0000
  in kB     -33.18849    -7.32916    -7.43352     0.00000     0.00000    -1.96408
  largest force 616.1 meV/Å
point 2
DAV:  70    -0.902085439896E+03   -0.18696E-05   -0.40361E-06  4920   0.925E-03
   1 F= -.90208544E+03 E0= -.90208544E+03  d E =-.171700E-16  mag=    18.0000
  in kB     -20.33210   -10.74814   -11.26504     0.00000    -0.00000     1.69947
  largest force 341.2 meV/Å
point 3
DAV:  35    -0.902084142607E+03    0.27176E-06   -0.78639E-06  5516   0.386E-02
   1 F= -.90208414E+03 E0= -.90208414E+03  d E =-.527831E-25  mag=    18.0000
  in kB     -11.38485    -2.07918    -2.63313     0.00000     0.00000     1.75601
  largest force 293.9 meV/Å
point 4
DAV:  22    -0.902169603724E+03   -0.14132E-05   -0.90585E-06  5908   0.198E-02
   1 F= -.90216960E+03 E0= -.90216960E+03  d E =-.307615E-23  mag=    18.0000
  in kB     -10.66776    -2.05973    -3.50448     0.00000     0.00000     0.66244
  largest force 40.3 meV/Å
point 5
DAV:  20    -0.902210399180E+03   -0.28265E-06   -0.11301E-06  4172   0.108E-02
   1 F= -.90221040E+03 E0= -.90221040E+03  d E =-.381523E-20  mag=    18.0000
  in kB      -7.65161    -1.43620    -2.81128     0.00000     0.00000     0.33642
  largest force 46.6 meV/Å
point 6
DAV:  19    -0.902240731064E+03    0.19463E-05   -0.12457E-05  5754   0.248E-02
   1 F= -.90224073E+03 E0= -.90224073E+03  d E =-.197242E-29  mag=    18.0000
  in kB      -4.83031    -1.96901    -3.12286     0.00000     0.00000     0.14839
  largest force 52.1 meV/Å
point 7
DAV:  26    -0.902261733523E+03   -0.13869E-06   -0.25962E-06  4298   0.160E-02
   1 F= -.90226173E+03 E0= -.90226173E+03  d E =-.306848E-40  mag=    18.0000
  in kB      -2.15303    -1.46336    -2.25741     0.00000     0.00000     0.10611
  largest force 44.5 meV/Å
point 8
DAV:  21    -0.902284709642E+03   -0.15796E-05   -0.15346E-06  4214   0.159E-02
   1 F= -.90228471E+03 E0= -.90228471E+03  d E =-.707450E-58  mag=    18.0000
  in kB      -0.32154    -2.28079    -3.01601     0.00000     0.00000    -0.00344
  largest force 60.8 meV/Å
point 9
DAV:  25    -0.902300783464E+03    0.14617E-07   -0.90428E-07  3780   0.103E-02
   1 F= -.90230078E+03 E0= -.90230078E+03  d E =-.521848E-13  mag=    18.0000
  in kB       0.06979    -3.07774    -2.93577    -0.00000     0.00000     0.22128
  largest force 53.5 meV/Å
point 10
DAV:  22    -0.902305683100E+03    0.14640E-05   -0.21183E-06  4172   0.136E-02
   1 F= -.90230568E+03 E0= -.90230568E+03  d E =-.139607E-13  mag=    18.0000
  in kB       0.19346    -2.95561    -2.92746    -0.00000     0.00000     0.16219
  largest force 24.0 meV/Å
point 11
DAV:  33    -0.902305727446E+03    0.43648E-07   -0.92518E-07  4354   0.111E-02
   1 F= -.90230573E+03 E0= -.90230573E+03  d E =-.309500E-73  mag=    18.0000
  in kB       0.47652    -2.66695    -2.59653    -0.00000    -0.00000     0.16043
  largest force 24.2 meV/Å
point 12
DAV:  15    -0.902306215856E+03    0.41910E-06   -0.10653E-06  3864   0.128E-02
   1 F= -.90230622E+03 E0= -.90230622E+03  d E =-.642257E-17  mag=    18.0000
  in kB       0.64137    -2.18178    -2.35403    -0.00000    -0.00000     0.23398
  largest force 7.0 meV/Å
```

The last point's cell, positions and forces are:

```
  volume of cell :     1409.62
      direct lattice vectors                 reciprocal lattice vectors
    -0.144468599 -0.000000000 -7.360426990     0.014638139 -0.000000000 -0.136148997
    -0.000000018-11.829877419  0.000000000    -0.030885164 -0.084531730  0.000606206
   -16.223238627  5.914938735 -1.744250983    -0.061770327  0.000000000  0.001212412

 POSITION                                       TOTAL-FORCE (eV/Angst)
 -----------------------------------------------------------------------------------
     -7.05880     -5.91494     -2.50824        -0.002199      0.000000     -0.001789
     -9.30890      0.00000     -6.59644         0.002199     -0.000000      0.001789
     -8.96875     -8.29537     -1.59782        -0.006672     -0.001628      0.001568
     -8.96875     -3.53451     -1.59782        -0.006672      0.001628      0.001568
     -7.39895      2.38043     -7.50686         0.006672      0.001628     -0.001568
     -7.39895     -2.38043     -7.50686         0.006672     -0.001628     -0.001568
    -12.86157      3.90594     -6.23463         0.003347      0.000114     -0.003120
    -12.86157     -3.90594     -6.23463         0.003347     -0.000114     -0.003120
     -0.07223     -7.91741     -3.68021         0.000000      0.000772     -0.000000
     -0.07223     -3.91246     -3.68021        -0.000000     -0.000772      0.000000
     -3.50614     -2.00900     -2.87005        -0.003347      0.000114      0.003120
     -3.50614     -9.82088     -2.87005        -0.003347     -0.000114      0.003120
     -7.19761     -5.91494     -6.55235        -0.000756      0.000000      0.000108
     -2.61151     -7.98083     -4.68063        -0.000349     -0.000301     -0.000303
    -10.27223     -3.50385     -5.20379        -0.000124      0.000592      0.000896
     -2.61151     -3.84905     -4.68063        -0.000349      0.000301     -0.000303
    -10.27223      3.50385     -5.20379        -0.000124     -0.000592      0.000896
     -9.17010      0.00000     -2.55233         0.000756     -0.000000     -0.000108
     -6.09548     -2.41109     -3.90089         0.000124     -0.000592     -0.000896
    -13.75619      2.06589     -4.42405         0.000349      0.000301      0.000303
     -6.09548     -9.41879     -3.90089         0.000124      0.000592     -0.000896
    -13.75619     -2.06589     -4.42405         0.000349     -0.000301      0.000303
    -13.35774     -5.91494     -4.42643         0.000431     -0.000000     -0.000494
    -12.06844     -5.91494     -7.93895        -0.001685      0.000000     -0.000014
     -0.91466     -9.84418     -1.90103        -0.000072     -0.000026      0.000898
     -0.91466     -1.98569     -1.90103        -0.000072      0.000026      0.000898
     -0.67138     -5.91494     -1.90160         0.000238     -0.000000      0.001218
    -15.69633      0.00000     -7.20308        -0.000238      0.000000     -0.001218
    -12.34852     -2.04047     -8.17618        -0.000546     -0.000354     -0.000174
     -4.01918     -3.87447     -0.92850         0.000546      0.000354      0.000174
    -12.34852      2.04047     -8.17618        -0.000546      0.000354     -0.000174
     -4.01918     -7.95540     -0.92850         0.000546     -0.000354      0.000174
     -4.29927      0.00000     -1.16573         0.001685     -0.000000      0.000014
     -3.00997      0.00000     -4.67825        -0.000431      0.000000      0.000494
    -15.45304      3.92925     -7.20365         0.000072      0.000026     -0.000898
    -15.45304     -3.92925     -7.20365         0.000072     -0.000026     -0.000898
     -6.90473     -7.80807     -1.52094         0.005124     -0.000157      0.000345
     -6.90473     -4.02181     -1.52094         0.005124      0.000157      0.000345
     -9.46297     -1.89313     -7.58374        -0.005124     -0.000157     -0.000345
     -9.46297      1.89313     -7.58374        -0.005124      0.000157     -0.000345
 -----------------------------------------------------------------------------------
    total drift:                               -0.000000      0.000000     -0.000000
```

The levels, in eV, are:

```
on the mesh  k = 0.3333 0.0000 0.0000  spin 1  highest filled 1.6066  lowest empty 3.0506
on the mesh  k = 0.0000 0.0000 0.5000  spin 1  highest filled 1.5839  lowest empty 2.9692
```

The gap is 2.9692 − 1.6066 = 1.3626 eV.

The table follows the longest of each kind of bond that the unstrained crystal has, which are the contacts within 1.2 times an atom's nearest distance and under 1 Å longer than the sum of the covalent radii, or else under 1.1 times that sum, counting only a cation's distances to anions. Together, the steps are:

| strain (%) | stress (GPa) | energy (meV/atom) | volume (Å³/atom) | space group | gap on the mesh (eV) | cell's moment (μB) | largest atom's moment (μB) | longest Cr–I (Å) | longest Lu–F (Å) | longest Lu–I (Å) |
| --- | --- | --- | --- | --- | --- | --- | --- | --- | --- | --- |
| 0.00 | 0.034 | 0.00 | 34.761 | C2/m | 1.281 | 18.00 | 3.18 | 2.779 | 2.163 | 3.002 |
| 4.00 | 0.455 | 2.30 | 35.518 | C2/m | 1.264 | 18.00 | 3.18 | 2.797 | 2.161 | 3.013 |
| 8.24 | 0.464 | 6.69 | 36.136 | C2/m | 1.317 | 18.00 | 3.18 | 2.807 | 2.161 | 3.014 |
| 12.84 | -0.266 | 7.82 | 35.241 | C2/m | 1.363 | 18.00 | 3.19 | 2.816 | 2.169 | 3.005 |

In the relaxed steps the other five stresses stay within 0.016 GPa of the unstrained cell's. The first step's rise in stress over its strain is 10.5 GPa, where the elastic tensor, calculated separately, gives 14.2 for a very small one. The work of a step is the mean of stress times volume at its two ends, times its logarithmic strain, summed over the components. Up to step 2 that comes to 5.8 meV per atom, against a rise in energy of 6.7.

The highest stress is 0.46 GPa, at step 2, so the peak lies at a strain between 4.0 and 12.8%. If the curve bends downwards, no step rises by more than the one before it, so the peak is at most 2 × 0.455 − 0.034 = 0.88 GPa. The strength is then 0.46 to 0.88 GPa. At step 3 the bond that has stretched most in proportion, which need not be the longest, is Cr–I, from 2.78 Å at rest to 2.82.

### The shear on (1 0 0) along [0 0 −1]

In Cartesian axes the plane's normal is (1.00, 0.00, 0.09), and the side that it faces slides along (0.09, 0.00, -1.00). Each step adds a strain of 5.3% to the last cell. At step 4 the stress fell when the relaxation started from the guess, so that run is set aside, and from that step on the listings are of runs without one.

Step 1:

```
point 1
DAV:  42    -0.902525402792E+03   -0.17196E-05   -0.63710E-06  4936   0.134E-02
   1 F= -.90252540E+03 E0= -.90252540E+03  d E =-.202502E-16  mag=    18.0000
  in kB      -2.99287    -2.94007    -2.07389     0.00000     0.00000     4.26947
  largest force 34.4 meV/Å
point 2
DAV:  25    -0.902531732375E+03   -0.47714E-06   -0.39522E-06  4680   0.149E-02
   1 F= -.90253173E+03 E0= -.90253173E+03  d E =-.786188E-17  mag=    18.0000
  in kB      -3.28735    -2.83528    -1.70595     0.00000     0.00000     4.24192
  largest force 23.9 meV/Å
point 3
DAV:  17    -0.902532801240E+03   -0.18360E-05   -0.95492E-07  3912   0.104E-02
   1 F= -.90253280E+03 E0= -.90253280E+03  d E =-.601706E-16  mag=    18.0000
  in kB      -2.54371    -1.97858    -1.10474     0.00000     0.00000     4.08837
  largest force 18.3 meV/Å
point 4
DAV:  15    -0.902532844599E+03    0.27748E-06   -0.57307E-06  4832   0.181E-02
   1 F= -.90253284E+03 E0= -.90253284E+03  d E =-.165838E-16  mag=    18.0000
  in kB      -2.80378    -2.13779    -1.53548     0.00000     0.00000     4.07653
  largest force 12.0 meV/Å
point 5
DAV:  17    -0.902532508182E+03   -0.12741E-06   -0.84332E-07  3864   0.110E-02
   1 F= -.90253251E+03 E0= -.90253251E+03  d E =-.151147E-16  mag=    18.0000
  in kB      -3.08908    -2.45748    -1.90121     0.00000     0.00000     4.18322
  largest force 6.2 meV/Å
```

The last point's cell, positions and forces are:

```
  volume of cell :     1367.36
      direct lattice vectors                 reciprocal lattice vectors
     0.691117854 -0.000000000 -8.055198107    -0.006549261 -0.000000000 -0.124705351
    -0.000000000-11.792526008  0.000000000    -0.034735139 -0.084799474 -0.002980197
   -14.459799609  5.896263004  0.759398061    -0.069470279 -0.000000000 -0.005960393

 POSITION                                       TOTAL-FORCE (eV/Angst)
 -----------------------------------------------------------------------------------
     -6.23144     -5.89626     -1.29513        -0.000758      0.000000      0.004993
     -7.53724     -0.00000     -6.00067         0.000758     -0.000000     -0.004993
     -8.09702     -8.29379     -0.34196         0.005688     -0.000894     -0.002390
     -8.09702     -3.49874     -0.34196         0.005688      0.000894     -0.002390
     -5.67166      2.39752     -6.95384        -0.005688      0.000894      0.002390
     -5.67166     -2.39752     -6.95384        -0.005688     -0.000894      0.002390
    -11.04390      3.90669     -5.01484        -0.002371      0.002349      0.003073
    -11.04390     -3.90669     -5.01484        -0.002371     -0.002349      0.003073
      0.34556     -7.88275     -4.02760         0.000000     -0.002171      0.000000
      0.34556     -3.90978     -4.02760         0.000000      0.002171     -0.000000
     -2.72478     -1.98958     -2.28096         0.002371      0.002349     -0.003073
     -2.72478     -9.80295     -2.28096         0.002371     -0.002349     -0.003073
     -5.24310     -5.89626     -6.10523        -0.000210     -0.000000     -0.002301
     -2.38313     -7.95584     -4.25612         0.002326      0.003080     -0.000227
     -8.30662     -3.72891     -4.63167        -0.000020      0.000076     -0.002462
     -2.38313     -3.83668     -4.25612         0.002326     -0.003080     -0.000227
     -8.30662     -8.06362     -4.63167        -0.000020     -0.000076     -0.002462
     -8.52558     -0.00000     -1.19057         0.000210      0.000000      0.002301
     -5.46207     -2.16736     -2.66413         0.000020     -0.000076      0.002462
    -11.38555      2.05958     -3.03968        -0.002326     -0.003080      0.000227
     -5.46207      2.16736     -2.66413         0.000020      0.000076      0.002462
    -11.38555     -2.05958     -3.03968        -0.002326      0.003080      0.000227
    -11.14313     -5.89626     -3.11866        -0.001690     -0.000000     -0.000241
    -10.83620     -5.89626     -6.90102        -0.000694     -0.000000     -0.001168
      0.02072     -9.75854     -2.04783         0.001191      0.000263      0.000806
      0.02072     -2.03398     -2.04783         0.001191     -0.000263      0.000806
    -14.21115      0.00000     -1.37526         0.001252      0.000000     -0.000028
      0.44247     -5.89626     -5.92054        -0.001252      0.000000      0.000028
    -10.76422     -2.02920     -7.01593        -0.000290      0.000594     -0.000811
     -3.00446     -3.86706     -0.27987         0.000290     -0.000594      0.000811
    -10.76422      2.02920     -7.01593        -0.000290     -0.000594     -0.000811
     -3.00446     -7.92547     -0.27987         0.000290      0.000594      0.000811
     -2.93249      0.00000     -0.39478         0.000694      0.000000      0.001168
     -2.62555     -0.00000     -4.17714         0.001690      0.000000      0.000241
    -13.78941      3.86228     -5.24797        -0.001191     -0.000263     -0.000806
    -13.78941     -3.86228     -5.24797        -0.001191      0.000263     -0.000806
     -6.00969     -7.81748     -0.34556         0.000994      0.002888     -0.003355
     -6.00969     -3.97505     -0.34556         0.000994     -0.002888     -0.003355
     -7.75899     -1.92122     -6.95024        -0.000994      0.002888      0.003355
     -7.75899      1.92122     -6.95024        -0.000994     -0.002888      0.003355
 -----------------------------------------------------------------------------------
    total drift:                               -0.000000      0.000000      0.000000
```

The levels, in eV, are:

```
on the mesh  k = 0.0000 0.0000 0.5000  spin 1  highest filled 2.0208  lowest empty 3.2680
```

The gap is 3.2680 − 2.0208 = 1.2472 eV.

Step 2:

```
point 1
DAV:  48    -0.902174610143E+03    0.21504E-06   -0.51294E-06  4480   0.160E-02
   1 F= -.90217461E+03 E0= -.90217461E+03  d E =-.292198E-13  mag=    18.0000
  in kB      -0.44612     0.46304     3.37785    -0.00000     0.00000     9.40029
  largest force 299.5 meV/Å
point 2
DAV:  15    -0.902234480639E+03   -0.29077E-06   -0.65738E-06  5376   0.201E-02
   1 F= -.90223448E+03 E0= -.90223448E+03  d E =-.449714E-12  mag=    18.0000
  in kB      -2.99604    -1.40316     0.14372    -0.00000     0.00000     8.86368
  largest force 24.5 meV/Å
point 3
DAV:  18    -0.902236351512E+03    0.23554E-06   -0.14195E-06  4416   0.247E-02
   1 F= -.90223635E+03 E0= -.90223635E+03  d E =-.266792E-58  mag=    18.0000
  in kB      -4.53849    -2.86549    -1.64933    -0.00000     0.00000     9.15198
  largest force 20.7 meV/Å
point 4
DAV:  15    -0.902237349180E+03    0.75208E-06   -0.62134E-06  4736   0.166E-02
   1 F= -.90223735E+03 E0= -.90223735E+03  d E =-.140077E-50  mag=    18.0000
  in kB      -3.67966    -2.15283    -0.66078    -0.00000     0.00000     9.17233
  largest force 3.2 meV/Å
point 5
DAV:  15    -0.902236968760E+03   -0.33673E-06   -0.11109E-06  3848   0.110E-02
   1 F= -.90223697E+03 E0= -.90223697E+03  d E =-.312995E-49  mag=    18.0000
  in kB      -4.03032    -2.46512    -0.90455    -0.00000     0.00000     9.21293
  largest force 2.3 meV/Å
```

The last point's cell, positions and forces are:

```
  volume of cell :     1344.12
      direct lattice vectors                 reciprocal lattice vectors
     0.684277381  0.000000000 -7.975470265    -0.013164799 -0.000000000 -0.126513966
     0.000000021-11.781417445  0.000000002    -0.034953026 -0.084879430 -0.002998891
   -14.433777279  5.890708697  1.501951010    -0.069906051 -0.000000000 -0.005997782

 POSITION                                       TOTAL-FORCE (eV/Angst)
 -----------------------------------------------------------------------------------
     -6.28063     -5.89071     -1.01573         0.000144      0.000000      0.000170
     -7.46887     -0.00000     -5.45779        -0.000144     -0.000000     -0.000170
     -8.11925     -8.31916      0.05729        -0.000346     -0.000089     -0.001059
     -8.11925     -3.46226      0.05729        -0.000346      0.000089     -0.001059
     -5.63025      2.42845     -6.53080         0.000346      0.000089      0.001059
     -5.63025     -2.42845     -6.53080         0.000346     -0.000089      0.001059
    -11.03302      3.90391     -4.33176         0.000104     -0.000158     -0.000280
    -11.03302     -3.90391     -4.33176         0.000104      0.000158     -0.000280
      0.34214     -7.88075     -3.98774         0.000000     -0.000564      0.000000
      0.34214     -3.90067     -3.98774        -0.000000      0.000564     -0.000000
     -2.71648     -1.98680     -2.14176        -0.000104     -0.000158      0.000280
     -2.71648     -9.79462     -2.14176        -0.000104      0.000158      0.000280
     -5.28785     -5.89071     -5.77661         0.000403      0.000000      0.000202
     -2.40149     -7.95729     -4.13027        -0.000799      0.000554     -0.000834
     -8.28480     -3.77710     -4.07887         0.000776     -0.001272      0.000458
     -2.40149     -3.82413     -4.13027        -0.000799     -0.000554     -0.000834
     -8.28480     -8.00432     -4.07887         0.000776      0.001272      0.000458
     -8.46165     -0.00000     -0.69691        -0.000403     -0.000000     -0.000202
     -5.46470     -2.11361     -2.39465        -0.000776      0.001272     -0.000458
    -11.34801      2.06658     -2.34325         0.000799     -0.000554      0.000834
     -5.46470      2.11361     -2.39465        -0.000776     -0.001272     -0.000458
    -11.34801     -2.06658     -2.34325         0.000799      0.000554      0.000834
    -11.07776     -5.89071     -2.43103         0.000071      0.000000      0.001900
    -10.90097     -5.89071     -6.22407        -0.000168     -0.000000     -0.002013
      0.03676     -9.74814     -2.00323         0.002112      0.000389     -0.000792
      0.03676     -2.03327     -2.00323         0.002112     -0.000389     -0.000792
    -14.15375     -0.00000     -0.59967         0.000069      0.000000     -0.000765
      0.40425     -5.89071     -5.87385        -0.000069     -0.000000      0.000765
    -10.73427     -2.00544     -6.31492        -0.000654      0.001214     -0.000229
     -3.01523     -3.88527     -0.15860         0.000654     -0.001214      0.000229
    -10.73427      2.00544     -6.31492        -0.000654     -0.001214     -0.000229
     -3.01523     -7.89614     -0.15860         0.000654      0.001214      0.000229
     -2.84853     -0.00000     -0.24945         0.000168      0.000000      0.002013
     -2.67174     -0.00000     -4.04249        -0.000071     -0.000000     -0.001900
    -13.78626      3.85743     -4.47029        -0.002112     -0.000389      0.000792
    -13.78626     -3.85743     -4.47029        -0.002112      0.000389      0.000792
     -6.03938     -7.82472     -0.08140        -0.000681     -0.000041      0.000102
     -6.03938     -3.95669     -0.08140        -0.000681      0.000041      0.000102
     -7.71012     -1.93401     -6.39212         0.000681     -0.000041     -0.000102
     -7.71012      1.93401     -6.39212         0.000681      0.000041     -0.000102
 -----------------------------------------------------------------------------------
    total drift:                                0.000000      0.000000      0.000000
```

The levels, in eV, are:

```
on the mesh  k = 0.0000 0.0000 0.0000  spin 1  highest filled 2.2264  lowest empty 3.5462
on the mesh  k = 0.0000 0.0000 0.5000  spin 1  highest filled 2.2255  lowest empty 3.4055
```

The gap is 3.4055 − 2.2264 = 1.1791 eV.

Step 3:

```
point 1
DAV:  33    -0.901718549834E+03    0.15420E-06   -0.73923E-07  4488   0.945E-03
   1 F= -.90171855E+03 E0= -.90171855E+03  d E =-.195103E-13  mag=    18.0000
  in kB      -4.57807    -2.85086     0.79523     0.00000    -0.00000    14.29814
  largest force 41.8 meV/Å
point 2
DAV:  15    -0.901726166825E+03   -0.16040E-05   -0.17867E-06  4464   0.140E-02
   1 F= -.90172617E+03 E0= -.90172617E+03  d E =-.258808E-34  mag=    18.0000
  in kB      -5.27092    -2.29721    -0.63827     0.00000    -0.00000    14.02581
  largest force 20.9 meV/Å
point 3
DAV:  12    -0.901728760740E+03    0.76616E-06   -0.15010E-05  7000   0.232E-02
   1 F= -.90172876E+03 E0= -.90172876E+03  d E =-.699431E-28  mag=    18.0000
  in kB      -5.48018    -2.90096    -0.79271     0.00000    -0.00000    13.85923
  largest force 12.8 meV/Å
point 4
DAV:  20    -0.901727321771E+03   -0.52752E-06   -0.16358E-05  5896   0.203E-02
   1 F= -.90172732E+03 E0= -.90172732E+03  d E =-.164142E-25  mag=    18.0000
  in kB      -4.17906    -2.40522     0.43709     0.00000    -0.00000    13.13041
  largest force 19.8 meV/Å
point 5
DAV:  47    -0.901729855993E+03   -0.51373E-06   -0.80534E-07  3848   0.867E-03
   1 F= -.90172986E+03 E0= -.90172986E+03  d E =-.562371E-31  mag=    18.0000
  in kB      -8.72924    -6.18038    -3.99892     0.00000    -0.00000    13.84060
  largest force 31.2 meV/Å
point 6
DAV:  20    -0.901703115942E+03   -0.73574E-06   -0.56200E-06  5216   0.170E-02
   1 F= -.90170312E+03 E0= -.90170312E+03  d E =-.548891E-24  mag=    18.0000
  in kB      -0.35222     1.86419     4.35899     0.00000    -0.00000    12.74981
  largest force 33.8 meV/Å
point 7
DAV:  24    -0.901726554266E+03   -0.12020E-05   -0.16593E-06  4112   0.131E-02
   1 F= -.90172655E+03 E0= -.90172655E+03  d E =-.789575E-27  mag=    18.0000
  in kB      -2.86977    -0.39764     1.49234     0.00000    -0.00000    13.56848
  largest force 23.2 meV/Å
point 8
DAV:  16    -0.901729932078E+03   -0.10137E-05   -0.81800E-07  3888   0.106E-02
   1 F= -.90172993E+03 E0= -.90172993E+03  d E =-.191210E-26  mag=    18.0000
  in kB      -3.78894    -1.46421     0.82173     0.00000    -0.00000    13.41187
  largest force 7.0 meV/Å
point 9
DAV:  19    -0.901730408444E+03   -0.61895E-06   -0.50083E-06  4568   0.170E-02
   1 F= -.90173041E+03 E0= -.90173041E+03  d E =-.626329E-27  mag=    18.0000
  in kB      -4.66057    -2.39380    -0.04097     0.00000    -0.00000    13.51808
  largest force 7.0 meV/Å
point 10
DAV:  38    -0.901730422543E+03   -0.27649E-06   -0.12665E-06  4448   0.884E-03
   1 F= -.90173042E+03 E0= -.90173042E+03  d E =-.658359E-33  mag=    18.0000
  in kB      -4.58164    -2.32036     0.03274     0.00000    -0.00000    13.51781
  largest force 5.2 meV/Å
point 11
DAV:  17    -0.901729921748E+03    0.27176E-06   -0.12133E-06  3952   0.112E-02
   1 F= -.90172992E+03 E0= -.90172992E+03  d E =-.107337E-28  mag=    18.0000
  in kB      -4.98014    -2.58530    -0.39054     0.00000    -0.00000    13.68286
  largest force 2.8 meV/Å
```

The last point's cell, positions and forces are:

```
  volume of cell :     1319.23
      direct lattice vectors                 reciprocal lattice vectors
     0.674616905 -0.000000000 -7.862874849    -0.019789809  0.000000000 -0.128877867
    -0.000000000-11.782503195 -0.000000000    -0.035113134 -0.084871609 -0.003012628
   -14.429793566  5.891251598  2.215763337    -0.070226267  0.000000000 -0.006025255

 POSITION                                       TOTAL-FORCE (eV/Angst)
 -----------------------------------------------------------------------------------
     -6.35247     -5.89125     -0.77444         0.000351      0.000000      0.001738
     -7.40270     -0.00000     -4.87267        -0.000351     -0.000000     -0.001738
     -8.17062     -8.35000      0.47767         0.002419     -0.000354     -0.001338
     -8.17062     -3.43250      0.47767         0.002419      0.000354     -0.001338
     -5.58456      2.45875     -6.12478        -0.002419      0.000354      0.001338
     -5.58456     -2.45875     -6.12478        -0.002419     -0.000354      0.001338
    -11.03334      3.90603     -3.62262        -0.000700     -0.000515     -0.001060
    -11.03334     -3.90603     -3.62262        -0.000700      0.000515     -0.001060
      0.33731     -7.88155     -3.93144        -0.000000     -0.000324     -0.000000
      0.33731     -3.90096     -3.93144        -0.000000      0.000324      0.000000
     -2.72183     -1.98522     -2.02449         0.000700     -0.000515      0.001060
     -2.72183     -9.79728     -2.02449         0.000700      0.000515      0.001060
     -5.37137     -5.89125     -5.45639         0.000842     -0.000000     -0.000473
     -2.41926     -7.96136     -4.01454         0.000713      0.000403     -0.000531
     -8.28145     -3.84451     -3.47223         0.000325      0.000128     -0.000086
     -2.41926     -3.82114     -4.01454         0.000713     -0.000403     -0.000531
     -8.28145     -7.93799     -3.47223         0.000325     -0.000128     -0.000086
     -8.38381      0.00000     -0.19073        -0.000842      0.000000      0.000473
     -5.47373     -2.04674     -2.17488        -0.000325     -0.000128      0.000086
    -11.33591      2.07011     -1.63258        -0.000713     -0.000403      0.000531
     -5.47373      2.04674     -2.17488        -0.000325      0.000128      0.000086
    -11.33591     -2.07011     -1.63258        -0.000713      0.000403      0.000531
    -11.04463     -5.89125     -1.71927        -0.000663      0.000000      0.001449
    -10.95930     -5.89125     -5.51525        -0.001882     -0.000000     -0.001383
      0.03640     -9.74588     -1.95345         0.000846      0.000391      0.001605
      0.03640     -2.03663     -1.95345         0.000846     -0.000391      0.001605
    -14.13556      0.00000      0.16434         0.000438      0.000000      0.001116
      0.38038     -5.89125     -5.81145        -0.000438     -0.000000     -0.001116
    -10.68501     -1.98606     -5.58234        -0.000861      0.000373     -0.000236
     -3.07017     -3.90519     -0.06477         0.000861     -0.000373      0.000236
    -10.68501      1.98606     -5.58234        -0.000861     -0.000373     -0.000236
     -3.07017     -7.87731     -0.06477         0.000861      0.000373      0.000236
     -2.79588      0.00000     -0.13186         0.001882      0.000000      0.001383
     -2.71054     -0.00000     -3.92784         0.000663     -0.000000     -0.001449
    -13.79158      3.85462     -3.69366        -0.000846     -0.000391     -0.001605
    -13.79158     -3.85462     -3.69366        -0.000846      0.000391     -0.001605
     -6.11455     -7.84431      0.13609        -0.001325      0.001209     -0.001385
     -6.11455     -3.93819      0.13609        -0.001325     -0.001209     -0.001385
     -7.64062     -1.95306     -5.78320         0.001325      0.001209      0.001385
     -7.64062      1.95306     -5.78320         0.001325     -0.001209      0.001385
 -----------------------------------------------------------------------------------
    total drift:                               -0.000000      0.000000     -0.000000
```

The levels, in eV, are:

```
on the mesh  k = 0.0000 0.0000 0.0000  spin 1  highest filled 2.4659  lowest empty 3.7038
on the mesh  k = 0.0000 0.0000 0.5000  spin 1  highest filled 2.4628  lowest empty 3.5580
```

The gap is 3.5580 − 2.4659 = 1.0921 eV.

Step 4:

```
point 1
DAV:  31    -0.900919066063E+03    0.17050E-05   -0.26440E-06  4944   0.140E-02
   1 F= -.90091907E+03 E0= -.90091907E+03  d E =-.683818E-37  mag=    18.0000
  in kB      -7.27734    -1.33829    -1.33621     0.00000    -0.00000    22.88035
  largest force 350.6 meV/Å
point 2
DAV:  20    -0.901044660141E+03   -0.18902E-05   -0.48620E-06  5160   0.156E-02
   1 F= -.90104466E+03 E0= -.90104466E+03  d E =-.100521E-23  mag=    18.0000
  in kB      -5.86100    -1.80462    -0.32174     0.00000    -0.00000    18.26303
  largest force 106.7 meV/Å
point 3
DAV:  20    -0.901116640762E+03    0.88268E-06   -0.17134E-06  4624   0.168E-02
   1 F= -.90111664E+03 E0= -.90111664E+03  d E =-.285248E-15  mag=    18.0000
  in kB      -7.76786    -2.16687     0.11078     0.00000    -0.00000    15.46666
  largest force 172.3 meV/Å
point 4
DAV:  20    -0.901158657785E+03   -0.29885E-06   -0.32881E-06  5128   0.180E-02
   1 F= -.90115866E+03 E0= -.90115866E+03  d E =-.808989E-25  mag=    18.0000
  in kB      -6.69563    -2.70115    -0.20376     0.00000    -0.00000    13.26974
  largest force 272.8 meV/Å
point 5
DAV:  23    -0.901175149467E+03   -0.45760E-06   -0.10831E-06  3856   0.103E-02
   1 F= -.90117515E+03 E0= -.90117515E+03  d E =-.137552E-26  mag=    18.0000
  in kB      -3.92052    -3.15669    -0.71490     0.00000    -0.00000    12.94141
  largest force 137.8 meV/Å
point 6
DAV:  15    -0.901188714742E+03   -0.40833E-06   -0.63511E-06  5512   0.187E-02
   1 F= -.90118871E+03 E0= -.90118871E+03  d E =-.617903E-26  mag=    18.0000
  in kB      -4.74154    -2.43732    -0.34231     0.00000    -0.00000    12.82340
  largest force 46.7 meV/Å
point 7
DAV:  12    -0.901190026393E+03    0.10069E-05   -0.95346E-06  5656   0.218E-02
   1 F= -.90119003E+03 E0= -.90119003E+03  d E =-.956489E-27  mag=    18.0000
  in kB      -4.47740    -2.22474    -0.09769     0.00000    -0.00000    12.70582
  largest force 26.9 meV/Å
point 8
DAV:  16    -0.901189753661E+03    0.81090E-06   -0.10349E-06  3944   0.108E-02
   1 F= -.90118975E+03 E0= -.90118975E+03  d E =-.190792E-26  mag=    18.0000
  in kB      -4.83613    -2.60918    -0.59556     0.00000    -0.00000    12.76821
  largest force 8.8 meV/Å
point 9
DAV:  10    -0.901190030586E+03    0.15334E-05   -0.11294E-05  6872   0.212E-02
   1 F= -.90119003E+03 E0= -.90119003E+03  d E =-.306277E-26  mag=    18.0000
  in kB      -4.80235    -2.70993    -0.51344     0.00000    -0.00000    12.69385
  largest force 11.6 meV/Å
```

The last point's cell, positions and forces are:

```
  volume of cell :     1282.53
      direct lattice vectors                 reciprocal lattice vectors
     0.658437037 -0.000000000 -7.674293359    -0.026550624  0.000000000 -0.132583140
    -0.000000000-11.828470934 -0.000000000    -0.035389138 -0.084541781 -0.003036308
   -14.375624613  5.914235467  2.878811003    -0.070778275  0.000000000 -0.006072616

 POSITION                                       TOTAL-FORCE (eV/Angst)
 -----------------------------------------------------------------------------------
     -6.34422     -5.91424     -0.62359        -0.002043     -0.000000     -0.000896
     -7.37297     -0.00000     -4.17189         0.002043      0.000000      0.000896
     -8.25296     -8.40488      1.02916        -0.010679      0.001077      0.003329
     -8.25296     -3.42360      1.02916        -0.010679     -0.001077      0.003329
     -5.46423      2.49064     -5.82464         0.010679     -0.001077     -0.003329
     -5.46423     -2.49064     -5.82464         0.010679      0.001077     -0.003329
    -11.00338      3.92462     -2.78327         0.001585      0.000248     -0.001708
    -11.00338     -3.92462     -2.78327         0.001585     -0.000248     -0.001708
      0.32922     -7.88984     -3.83715        -0.000000     -0.000501     -0.000000
      0.32922     -3.93863     -3.83715        -0.000000      0.000501      0.000000
     -2.71380     -1.98961     -2.01221        -0.001585      0.000248      0.001708
     -2.71380     -9.83886     -2.01221        -0.001585     -0.000248      0.001708
     -5.54809     -5.91424     -5.17699         0.000342     -0.000000     -0.000343
     -2.42060     -7.96652     -3.94601        -0.000381      0.000324     -0.000114
     -8.25998     -3.93788     -2.58539         0.004043     -0.000319      0.001030
     -2.42060     -3.86195     -3.94601        -0.000381     -0.000324     -0.000114
     -8.25998     -7.89059     -2.58539         0.004043      0.000319      0.001030
     -8.16910      0.00000      0.38150        -0.000342      0.000000      0.000343
     -5.45721     -1.97636     -2.21009        -0.004043      0.000319     -0.001030
    -11.29658      2.05228     -0.84948         0.000381     -0.000324      0.000114
     -5.45721      1.97636     -2.21009        -0.004043     -0.000319     -0.001030
    -11.29658     -2.05228     -0.84948         0.000381      0.000324      0.000114
    -11.08726     -5.91424     -0.88284         0.003069     -0.000000     -0.002654
    -10.89793     -5.91424     -4.66508        -0.000600      0.000000      0.000454
      0.02902     -9.76509     -1.88412        -0.000519     -0.000052      0.000536
      0.02902     -2.06338     -1.88412        -0.000519      0.000052      0.000536
    -14.08977     -0.00000      0.92764        -0.000066     -0.000000     -0.000577
      0.37258     -5.91424     -5.72312         0.000066      0.000000      0.000577
    -10.49100     -2.00770     -4.72011         0.000271      0.000339     -0.000681
     -3.22619     -3.90653     -0.07538        -0.000271     -0.000339      0.000681
    -10.49100      2.00770     -4.72011         0.000271     -0.000339     -0.000681
     -3.22619     -7.92194     -0.07538        -0.000271      0.000339      0.000681
     -2.81926     -0.00000     -0.13040         0.000600     -0.000000     -0.000454
     -2.62993     -0.00000     -3.91265        -0.003069      0.000000      0.002654
    -13.74621      3.85085     -2.91136         0.000519      0.000052     -0.000536
    -13.74621     -3.85085     -2.91136         0.000519     -0.000052     -0.000536
     -6.32576     -7.91510      0.20031         0.007535      0.007671     -0.004357
     -6.32576     -3.91337      0.20031         0.007535     -0.007671     -0.004357
     -7.39143     -2.00086     -4.99579        -0.007535      0.007671      0.004357
     -7.39143      2.00086     -4.99579        -0.007535     -0.007671      0.004357
 -----------------------------------------------------------------------------------
    total drift:                                0.000000     -0.000000     -0.000000
```

The levels, in eV, are:

```
on the mesh  k = 0.0000 0.0000 0.0000  spin 1  highest filled 2.8281  lowest empty 3.9228
on the mesh  k = 0.0000 0.0000 0.5000  spin 1  highest filled 2.8207  lowest empty 3.7775
```

The gap is 3.7775 − 2.8281 = 0.9494 eV.

The table follows the longest of each kind of bond that the unstrained crystal has, which are the contacts within 1.2 times an atom's nearest distance and under 1 Å longer than the sum of the covalent radii, or else under 1.1 times that sum, counting only a cation's distances to anions. Together, the steps are:

| strain (%) | stress (GPa) | energy (meV/atom) | volume (Å³/atom) | space group | gap on the mesh (eV) | cell's moment (μB) | largest atom's moment (μB) | longest Cr–I (Å) | longest Lu–F (Å) | longest Lu–I (Å) |
| --- | --- | --- | --- | --- | --- | --- | --- | --- | --- | --- |
| 0.00 | -0.004 | 0.00 | 34.761 | C2/m | 1.281 | 18.00 | 3.18 | 2.779 | 2.163 | 3.002 |
| 5.33 | 0.422 | 2.17 | 34.184 | C2/m | 1.247 | 18.00 | 3.18 | 2.770 | 2.170 | 3.008 |
| 10.48 | 0.934 | 9.55 | 33.603 | C2/m | 1.179 | 18.00 | 3.18 | 2.763 | 2.177 | 3.026 |
| 15.48 | 1.387 | 22.23 | 32.981 | C2/m | 1.092 | 18.00 | 3.19 | 2.766 | 2.185 | 3.054 |
| 20.18 | 1.287 | 35.73 | 32.063 | C2/m | 0.949 | 18.00 | 3.17 | 2.773 | 2.188 | 3.212 |

In the relaxed steps the other five stresses stay within 0.018 GPa of the unstrained cell's. The first step's rise in stress over its strain is 8.0 GPa, where the elastic tensor, calculated separately, gives 6.6 for a very small one. The work of a step is the mean of stress times volume at its two ends, times its logarithmic strain, summed over the components. Up to step 3 that comes to 22.3 meV per atom, against a rise in energy of 22.2.

The highest stress is 1.39 GPa, at step 3, so the peak lies at a strain between 10.5 and 20.2%. The curve doesn't bend steadily downwards before it, so the steps set no upper limit, and the strength is at least that. At step 4 the bond that has stretched most in proportion, which need not be the longest, is Lu–I, from 2.98 Å at rest to 3.21.

### All the loads

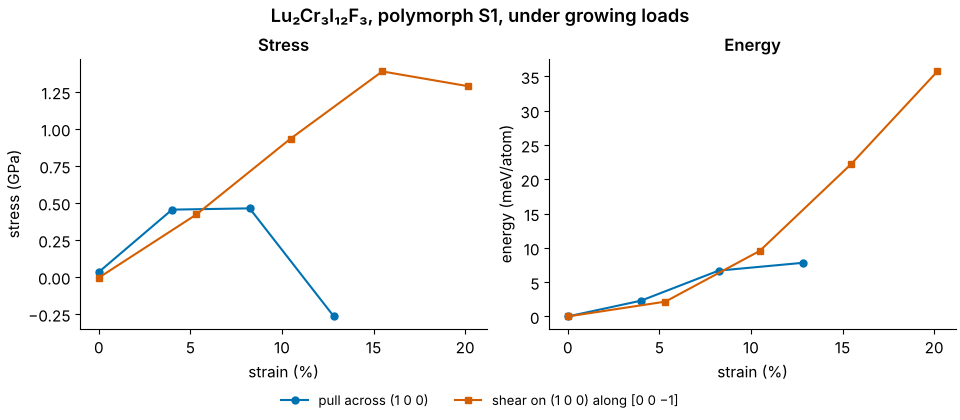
The stress (left) and the energy (right) of polymorph S1 along each load, with the other strains and the atoms relaxed at every step. A curve's peak, which lies near its highest point, is its ideal strength.

These strengths are for a perfect crystal at 0 K, with its symmetry kept, and along these loads alone. The weakest direction may be another, and vibrations and flaws would lower them all. Their ranges come from the steps' size alone, and leave out the k-mesh and the functional's error.

## Vibrations at the zone centre, in DFT: polymorph S1 of Lu2Cr3I12F3

### The relaxed cell

A calculation with spin can converge on a state that isn't the lowest. With a U, here 3.8 eV on Cr, several fillings of a partly filled shell can each be self-consistent too. So a single point in r²SCAN+rVV10+U came before the relaxation, on a coarse k-mesh and with scf.lower_state_search set to standard. At that setting our DFT code can try other magnetic orders of the same cell and keep a lower one. It doesn't always try any, and no setting proves that a state is the lowest.

That run ended at an energy of -264764.9992 eV, with a net moment of 18.00 μB in its cell. The sizes of the atoms' moments moved from their starting values by up to 0.62 μB. The relaxed cell has a net moment of 18.00 μB, with parallel moments on 6 Cr. The table has each atom that was given a starting moment or ended either run with at least 0.3 μB. These moments needn't add up to the cell's.

| Atom | Start (μB) | After the single point (μB) | Relaxed (μB) |
|---|---:|---:|---:|
| Cr1 | 2.87 | 3.48 | 3.57 |
| Cr2 | 2.87 | 3.48 | 3.57 |
| Cr3 | 2.87 | 3.48 | 3.56 |
| Cr4 | 2.87 | 3.48 | 3.56 |
| Cr5 | 2.87 | 3.48 | 3.57 |
| Cr6 | 2.87 | 3.48 | 3.57 |

Frequencies are curvatures of the energy at its minimum, and a low one moves a lot with a small error in the structure. So the cell and the atoms were relaxed again with the settings that give the forces: r²SCAN+rVV10 with a Hubbard U of 3.8 eV on Cr in our DFT code, with projector-augmented waves up to 500 eV and a mesh of 4×3×2 k-points through Γ. All the runs here are without spin–orbit coupling. Our DFT code's steps follow, between which the energy can also shift slightly as the basis follows the cell. The aim was forces under 0.004 eV/Å and stresses under 0.01 GPa.

| Step | Energy above the lowest (meV/atom) | Largest force component (eV/Å) | Pressure (GPa) |
| --- | --- | --- | --- |
| 1 | 5.239 | 0.3639 | 0.729 |
| 2 | 3.295 | 0.2592 | -0.152 |
| 3 | 0.103 | 0.0516 | 0.001 |
| 4 | 0.001 | 0.0043 | 0.004 |
| 5 | 0.000 | 0.0013 | -0.001 |

The volume went from 34.443 to 34.786 Å³ per atom. The total energy at rest is -6619.1312 eV per atom, which compares only with runs of the same build and settings and the same U. The space group is C2/m and the point group 2/m. The gap on this mesh is 0.65 eV. The primitive cell that it returned, averaged over that symmetry, has these vectors, as rows in Å. They fix the Cartesian axes x, y and z of every tensor below:

```
  0.7233    0.0000   -8.0586
  0.0000  -11.8317    0.0000
-14.5958    5.9159    0.0272
```

The conventional cell, to whose axes a, b and c the modes' labels refer, is:

```
29.1916   0.0000  -0.0543
 0.0000  11.8317   0.0000
-0.7233   0.0000   8.0586
```

| Atom | Fractional coordinates in the primitive cell | Moment (μB) |
| --- | --- | --- |
| F1 | 0.19221 0.71897 0.43795 | 0.00 |
| F2 | 0.80779 0.28103 0.56205 | 0.00 |
| F3 | 0.09285 0.98208 0.56115 | 0.00 |
| F4 | 0.09285 0.57907 0.56115 | 0.00 |
| F5 | 0.90715 0.01792 0.43885 | 0.00 |
| F6 | 0.90715 0.42093 0.43885 | 0.00 |
| Cr1 | 0.70234 0.06686 0.79567 | 3.57 |
| Cr2 | 0.70234 0.72881 0.79567 | 3.57 |
| Cr3 | 0.50000 0.66802 0.00000 | 3.56 |
| Cr4 | 0.50000 0.33198 0.00000 | 3.56 |
| Cr5 | 0.29766 0.27119 0.20433 | 3.57 |
| Cr6 | 0.29766 0.93314 0.20433 | 3.57 |
| I1 | 0.78767 0.69995 0.39990 | -0.02 |
| I2 | 0.54214 0.76701 0.18950 | -0.20 |
| I3 | 0.63609 0.61308 0.60450 | -0.10 |
| I4 | 0.54214 0.42249 0.18950 | -0.20 |
| I5 | 0.63609 0.99142 0.60450 | -0.10 |
| I6 | 0.21233 0.30005 0.60010 | -0.02 |
| I7 | 0.36391 0.38692 0.39550 | -0.10 |
| I8 | 0.45786 0.23299 0.81050 | -0.20 |
| I9 | 0.36391 0.00858 0.39550 | -0.10 |
| I10 | 0.45786 0.57751 0.81050 | -0.20 |
| I11 | 0.46427 0.89780 0.79560 | -0.20 |
| I12 | 0.93813 0.89302 0.78604 | -0.19 |
| I13 | 0.25404 0.83533 0.01295 | -0.20 |
| I14 | 0.25404 0.17762 0.01295 | -0.20 |
| I15 | 0.26082 0.49930 0.99860 | -0.20 |
| I16 | 0.73918 0.50070 0.00140 | -0.20 |
| I17 | 0.95344 0.56530 0.78721 | -0.10 |
| I18 | 0.04656 0.43470 0.21279 | -0.10 |
| I19 | 0.95344 0.22192 0.78721 | -0.10 |
| I20 | 0.04656 0.77808 0.21279 | -0.10 |
| I21 | 0.06187 0.10698 0.21396 | -0.19 |
| I22 | 0.53573 0.10220 0.20440 | -0.20 |
| I23 | 0.74596 0.16467 0.98705 | -0.20 |
| I24 | 0.74596 0.82238 0.98705 | -0.20 |
| Lu1 | 0.07504 0.87053 0.41843 | 0.00 |
| Lu2 | 0.07504 0.54790 0.41843 | 0.00 |
| Lu3 | 0.92496 0.45210 0.58157 | 0.00 |
| Lu4 | 0.92496 0.12947 0.58157 | 0.00 |

The spins are collinear and parallel, with 18.0 μB in the cell: parallel moments on 6 Cr, sizes up to 0.70 μB from the start's; the lowest order of the magnetic calculations needs a larger cell.

The U is the same as in the magnetic calculations, where it is calculated by linear response. A U belongs to its program's projectors, so this one is our DFT code's alone.

### Displaced cells and force constants

Each atom that symmetry doesn't relate to an earlier one was moved by 0.015 Å, in as many directions as its site's symmetry needs, and in both senses unless symmetry turns one into the other. That takes 65 cells, where there would be 240 without symmetry. Our DFT code returned these energies in eV (at zero smearing) and forces along x, y and z in eV/Å, with the shifts in Å:

```
at rest; energy -264765.247687
F1 0.00025 0.00000 -0.00011
F2 -0.00025 0.00000 0.00011
F3 0.00128 0.00051 -0.00004
F4 0.00127 -0.00052 -0.00004
F5 -0.00128 -0.00051 0.00004
F6 -0.00127 0.00052 0.00004
Cr1 -0.00008 -0.00031 0.00013
Cr2 -0.00002 0.00034 0.00015
Cr3 -0.00004 0.00023 -0.00002
Cr4 0.00004 -0.00023 0.00002
Cr5 0.00002 -0.00034 -0.00015
Cr6 0.00008 0.00031 -0.00013
I1 0.00010 0.00000 -0.00121
I2 0.00016 -0.00012 -0.00015
I3 -0.00040 0.00033 -0.00094
I4 0.00014 0.00008 -0.00027
I5 -0.00034 -0.00034 -0.00090
I6 -0.00010 0.00000 0.00121
I7 0.00040 -0.00033 0.00094
I8 -0.00016 0.00012 0.00015
I9 0.00034 0.00034 0.00090
I10 -0.00014 -0.00008 0.00027
I11 -0.00002 0.00001 -0.00033
I12 0.00010 0.00001 -0.00029
I13 0.00002 0.00005 -0.00010
I14 0.00001 -0.00004 -0.00008
I15 -0.00017 0.00000 -0.00036
I16 0.00017 0.00000 0.00036
I17 0.00044 -0.00077 0.00053
I18 -0.00044 0.00077 -0.00053
I19 0.00045 0.00077 0.00053
I20 -0.00045 -0.00077 -0.00053
I21 -0.00010 -0.00001 0.00029
I22 0.00002 -0.00001 0.00033
I23 -0.00002 -0.00005 0.00010
I24 -0.00001 0.00004 0.00008
Lu1 -0.00079 0.00071 0.00117
Lu2 -0.00078 -0.00070 0.00115
Lu3 0.00078 0.00070 -0.00115
Lu4 0.00079 -0.00071 -0.00117

F1 moved by -0.01390 0.00563 0.00003; energy -264765.247354
F1 0.02162 -0.06426 0.01307
F2 0.00000 0.00162 0.00029
F3 0.00421 -0.00142 0.00109
F4 -0.00201 0.00624 0.00330
F5 0.00398 0.00710 -0.00676
F6 -0.00406 0.00401 0.00301
Cr1 -0.00016 -0.00001 0.00012
Cr2 0.00066 0.00030 0.00005
Cr3 0.00052 0.00032 -0.00009
Cr4 0.00009 -0.00010 0.00001
Cr5 -0.00078 -0.00057 -0.00045
Cr6 0.00106 -0.00073 -0.00090
I1 0.00352 -0.00293 -0.00252
I2 0.00001 -0.00006 -0.00020
I3 -0.00072 0.00027 -0.00061
I4 0.00005 0.00031 -0.00022
I5 -0.00023 -0.00037 -0.00100
I6 -0.00008 0.00068 0.00108
I7 0.00170 0.00084 -0.00022
I8 -0.00017 0.00008 0.00018
I9 -0.00039 0.00257 0.00222
I10 -0.00032 -0.00013 0.00031
I11 0.00010 -0.00006 -0.00048
I12 0.00013 -0.00001 -0.00009
I13 -0.00023 -0.00002 -0.00005
I14 0.00023 -0.00004 -0.00007
I15 -0.00015 -0.00003 -0.00030
I16 0.00022 -0.00007 0.00038
I17 -0.00012 -0.00076 0.00055
I18 0.00075 -0.00047 -0.00127
I19 0.00070 0.00072 0.00050
I20 -0.00346 0.00153 -0.00134
I21 -0.00013 0.00010 0.00044
I22 0.00006 0.00036 0.00049
I23 -0.00004 -0.00011 0.00012
I24 -0.00028 0.00001 0.00010
Lu1 -0.01859 0.03651 -0.01101
Lu2 -0.00762 0.01428 0.00494
Lu3 0.00314 -0.00378 -0.00325
Lu4 -0.00319 -0.00189 -0.00142

F1 moved by 0.01390 -0.00563 -0.00003; energy -264765.247360
F1 -0.02082 0.06547 -0.01370
F2 -0.00050 -0.00160 -0.00007
F3 -0.00166 0.00245 -0.00117
F4 0.00452 -0.00713 -0.00332
F5 -0.00651 -0.00817 0.00688
F6 0.00158 -0.00307 -0.00301
Cr1 0.00000 -0.00061 0.00014
Cr2 -0.00069 0.00038 0.00025
Cr3 -0.00060 0.00015 0.00006
Cr4 0.00000 -0.00037 0.00002
Cr5 0.00082 -0.00011 0.00016
Cr6 -0.00090 0.00136 0.00065
I1 -0.00334 0.00294 -0.00005
I2 0.00031 -0.00017 -0.00010
I3 -0.00009 0.00039 -0.00127
I4 0.00023 -0.00014 -0.00032
I5 -0.00045 -0.00031 -0.00080
I6 -0.00012 -0.00069 0.00134
I7 -0.00090 -0.00152 0.00211
I8 -0.00015 0.00016 0.00012
I9 0.00107 -0.00190 -0.00042
I10 0.00004 -0.00004 0.00022
I11 -0.00014 0.00008 -0.00019
I12 0.00007 0.00003 -0.00048
I13 0.00027 0.00013 -0.00015
I14 -0.00021 -0.00003 -0.00008
I15 -0.00019 0.00003 -0.00042
I16 0.00013 0.00008 0.00034
I17 0.00100 -0.00078 0.00051
I18 -0.00162 0.00201 0.00022
I19 0.00020 0.00082 0.00056
I20 0.00261 -0.00313 0.00032
I21 -0.00007 -0.00011 0.00013
I22 -0.00002 -0.00038 0.00018
I23 0.00001 0.00001 0.00008
I24 0.00027 0.00006 0.00005
Lu1 0.01656 -0.03611 0.01388
Lu2 0.00617 -0.01581 -0.00266
Lu3 -0.00162 0.00516 0.00092
Lu4 0.00478 0.00048 -0.00093

F1 moved by 0.00134 0.00000 -0.01494; energy -264765.247029
F1 0.01248 0.00000 0.08923
F2 -0.00008 0.00000 0.00006
F3 0.00270 0.00102 0.00096
F4 0.00270 -0.00103 0.00096
F5 0.00116 0.00183 -0.00268
F6 0.00116 -0.00183 -0.00267
Cr1 -0.00002 -0.00020 0.00009
Cr2 0.00004 0.00023 0.00011
Cr3 0.00004 0.00022 -0.00007
Cr4 0.00012 -0.00022 -0.00004
Cr5 -0.00061 -0.00019 -0.00031
Cr6 -0.00055 0.00016 -0.00029
I1 -0.00274 0.00000 -0.02126
I2 0.00011 -0.00020 0.00002
I3 -0.00011 0.00044 -0.00090
I4 0.00009 0.00017 -0.00010
I5 -0.00004 -0.00045 -0.00086
I6 -0.00006 0.00000 0.00132
I7 0.00092 0.00097 0.00182
I8 -0.00021 0.00011 0.00015
I9 0.00085 -0.00096 0.00178
I10 -0.00019 -0.00008 0.00026
I11 0.00004 0.00001 -0.00044
I12 0.00009 0.00001 -0.00027
I13 0.00009 0.00007 -0.00008
I14 0.00008 -0.00006 -0.00006
I15 -0.00018 0.00000 -0.00033
I16 0.00020 0.00000 0.00035
I17 0.00055 -0.00071 0.00046
I18 -0.00090 0.00100 0.00003
I19 0.00056 0.00071 0.00046
I20 -0.00091 -0.00100 0.00003
I21 -0.00001 -0.00001 0.00024
I22 0.00011 -0.00001 0.00041
I23 -0.00001 -0.00007 0.00011
I24 0.00000 0.00006 0.00009
Lu1 -0.00754 0.04907 -0.03326
Lu2 -0.00753 -0.04906 -0.03328
Lu3 -0.00120 0.00127 -0.00101
Lu4 -0.00119 -0.00127 -0.00103

F1 moved by -0.00134 0.00000 0.01494; energy -264765.247023
F1 -0.01253 0.00000 -0.08999
F2 -0.00042 0.00000 0.00014
F3 -0.00012 0.00004 -0.00106
F4 -0.00013 -0.00005 -0.00106
F5 -0.00366 -0.00277 0.00270
F6 -0.00365 0.00278 0.00270
Cr1 -0.00013 -0.00042 0.00017
Cr2 -0.00007 0.00046 0.00018
Cr3 -0.00013 0.00024 0.00004
Cr4 -0.00004 -0.00024 0.00007
Cr5 0.00065 -0.00049 0.00001
Cr6 0.00071 0.00046 0.00003
I1 0.00302 0.00000 0.01949
I2 0.00020 -0.00003 -0.00032
I3 -0.00070 0.00022 -0.00098
I4 0.00018 0.00000 -0.00043
I5 -0.00063 -0.00023 -0.00094
I6 -0.00014 0.00000 0.00110
I7 -0.00011 -0.00163 0.00006
I8 -0.00011 0.00012 0.00016
I9 -0.00017 0.00164 0.00002
I10 -0.00009 -0.00009 0.00027
I11 -0.00008 0.00001 -0.00023
I12 0.00011 0.00001 -0.00030
I13 -0.00005 0.00003 -0.00012
I14 -0.00007 -0.00002 -0.00010
I15 -0.00016 0.00000 -0.00039
I16 0.00015 0.00000 0.00037
I17 0.00034 -0.00083 0.00059
I18 -0.00001 0.00053 -0.00109
I19 0.00035 0.00083 0.00059
I20 -0.00003 -0.00053 -0.00109
I21 -0.00019 -0.00001 0.00034
I22 -0.00007 -0.00001 0.00026
I23 -0.00003 -0.00003 0.00009
I24 -0.00002 0.00002 0.00006
Lu1 0.00618 -0.04938 0.03563
Lu2 0.00619 0.04938 0.03561
Lu3 0.00273 0.00016 -0.00127
Lu4 0.00274 -0.00016 -0.00129

F3 moved by 0.00134 0.00000 -0.01494; energy -264765.247137
F1 0.00266 0.00361 0.00101
F2 -0.00240 0.01390 -0.00295
F3 0.01019 -0.05424 0.07453
F4 0.00082 0.00028 0.00062
F5 -0.02165 0.00925 -0.00672
F6 -0.00179 0.00129 0.00055
Cr1 -0.00119 0.00033 0.00052
Cr2 -0.00028 0.00037 0.00033
Cr3 -0.00031 0.00003 0.00008
Cr4 -0.00011 -0.00038 0.00001
Cr5 -0.00013 -0.00016 -0.00014
Cr6 -0.00142 0.00052 -0.00084
I1 -0.00059 -0.00007 -0.00053
I2 0.00028 -0.00016 -0.00005
I3 -0.00027 0.00051 -0.00103
I4 0.00026 0.00002 -0.00029
I5 0.00192 -0.00142 -0.00620
I6 -0.00016 -0.00061 0.00331
I7 0.00049 -0.00021 0.00090
I8 0.00003 0.00020 0.00035
I9 0.00535 -0.00122 -0.00003
I10 0.00004 -0.00016 0.00025
I11 0.00019 -0.00021 -0.00058
I12 0.00013 -0.00002 -0.00039
I13 0.00052 0.00009 -0.00011
I14 0.00006 0.00001 -0.00010
I15 -0.00021 0.00006 -0.00039
I16 0.00013 0.00009 0.00026
I17 0.00067 -0.00067 0.00053
I18 -0.00035 0.00078 -0.00049
I19 0.00333 0.00074 0.00025
I20 0.00103 -0.00119 -0.00123
I21 -0.00011 -0.00007 0.00032
I22 0.00024 -0.00033 0.00018
I23 0.00023 0.00000 0.00009
I24 0.00003 0.00007 0.00006
Lu1 -0.01133 0.00283 -0.01264
Lu2 -0.00085 -0.00325 -0.00053
Lu3 0.00068 -0.00346 -0.00385
Lu4 0.01389 0.03288 -0.04506

F3 moved by -0.00134 0.00000 0.01494; energy -264765.247124
F1 -0.00214 -0.00364 -0.00119
F2 0.00194 -0.01408 0.00325
F3 -0.00655 0.05869 -0.07616
F4 0.00173 -0.00133 -0.00071
F5 0.01945 -0.01043 0.00672
F6 -0.00074 -0.00026 -0.00046
Cr1 0.00105 -0.00095 -0.00026
Cr2 0.00025 0.00032 -0.00003
Cr3 0.00023 0.00043 -0.00011
Cr4 0.00020 -0.00008 0.00002
Cr5 0.00017 -0.00052 -0.00015
Cr6 0.00157 0.00008 0.00056
I1 0.00078 0.00006 -0.00191
I2 0.00003 -0.00007 -0.00025
I3 -0.00054 0.00014 -0.00085
I4 0.00002 0.00015 -0.00025
I5 -0.00264 0.00073 0.00452
I6 -0.00003 0.00063 -0.00090
I7 0.00032 -0.00045 0.00098
I8 -0.00035 0.00004 -0.00005
I9 -0.00461 0.00190 0.00184
I10 -0.00033 -0.00001 0.00028
I11 -0.00023 0.00023 -0.00009
I12 0.00007 0.00004 -0.00019
I13 -0.00048 0.00001 -0.00009
I14 -0.00004 -0.00009 -0.00005
I15 -0.00013 -0.00006 -0.00032
I16 0.00022 -0.00008 0.00045
I17 0.00021 -0.00087 0.00053
I18 -0.00053 0.00076 -0.00057
I19 -0.00243 0.00080 0.00080
I20 -0.00206 -0.00032 0.00016
I21 -0.00009 0.00006 0.00026
I22 -0.00021 0.00031 0.00049
I23 -0.00027 -0.00010 0.00011
I24 -0.00004 0.00000 0.00010
Lu1 0.00926 -0.00156 0.01476
Lu2 -0.00071 0.00187 0.00283
Lu3 0.00088 0.00492 0.00158
Lu4 -0.01322 -0.03727 0.04435

F3 moved by 0.00000 -0.01500 0.00000; energy -264765.247037
F1 -0.00434 -0.00631 -0.00003
F2 0.00199 -0.01498 0.00262
F3 0.01386 0.08670 -0.05745
F4 0.00262 -0.00323 -0.00074
F5 0.01783 0.00108 0.01167
F6 0.00010 -0.00140 -0.00061
Cr1 0.00020 -0.00145 -0.00033
Cr2 0.00030 0.00093 0.00005
Cr3 0.00038 0.00037 -0.00009
Cr4 0.00049 -0.00011 -0.00006
Cr5 0.00005 -0.00023 -0.00036
Cr6 0.00006 -0.00040 -0.00108
I1 -0.00155 -0.00203 -0.00323
I2 0.00002 -0.00017 -0.00016
I3 -0.00069 -0.00020 -0.00042
I4 -0.00008 0.00019 -0.00029
I5 -0.00101 0.00212 0.00046
I6 -0.00106 -0.00691 0.00041
I7 0.00031 -0.00068 0.00134
I8 -0.00025 0.00005 0.00019
I9 0.00132 0.00133 0.00134
I10 -0.00030 0.00003 0.00022
I11 -0.00029 0.00016 0.00014
I12 0.00003 -0.00008 -0.00075
I13 -0.00010 0.00005 0.00005
I14 -0.00003 -0.00009 -0.00004
I15 -0.00003 -0.00006 -0.00030
I16 0.00028 -0.00006 0.00042
I17 -0.00002 -0.00112 0.00081
I18 -0.00073 0.00053 -0.00039
I19 -0.00305 0.00132 0.00129
I20 -0.00631 -0.00008 -0.00061
I21 -0.00016 -0.00003 0.00020
I22 -0.00006 0.00013 0.00064
I23 -0.00020 -0.00007 0.00018
I24 -0.00010 -0.00004 0.00010
Lu1 -0.00464 -0.01769 0.00516
Lu2 -0.00060 0.00627 0.00227
Lu3 0.00032 0.00832 -0.00098
Lu4 -0.01455 -0.05218 0.03836

F3 moved by 0.00000 0.01500 0.00000; energy -264765.247069
F1 0.00496 0.00634 -0.00019
F2 -0.00244 0.01478 -0.00240
F3 -0.01026 -0.08236 0.05379
F4 -0.00006 0.00218 0.00065
F5 -0.02020 -0.00187 -0.01150
F6 -0.00263 0.00243 0.00070
Cr1 -0.00036 0.00083 0.00058
Cr2 -0.00033 -0.00024 0.00024
Cr3 -0.00046 0.00009 0.00005
Cr4 -0.00041 -0.00035 0.00009
Cr5 -0.00002 -0.00047 0.00007
Cr6 0.00011 0.00101 0.00082
I1 0.00177 0.00202 0.00081
I2 0.00029 -0.00005 -0.00014
I3 -0.00012 0.00085 -0.00145
I4 0.00036 -0.00002 -0.00024
I5 0.00033 -0.00276 -0.00228
I6 0.00083 0.00674 0.00198
I7 0.00050 0.00003 0.00054
I8 -0.00006 0.00018 0.00012
I9 -0.00067 -0.00063 0.00047
I10 0.00002 -0.00019 0.00032
I11 0.00026 -0.00015 -0.00081
I12 0.00017 0.00010 0.00018
I13 0.00013 0.00005 -0.00025
I14 0.00005 0.00001 -0.00012
I15 -0.00031 0.00006 -0.00041
I16 0.00007 0.00007 0.00030
I17 0.00089 -0.00043 0.00025
I18 -0.00015 0.00101 -0.00067
I19 0.00394 0.00023 -0.00024
I20 0.00533 -0.00142 -0.00045
I21 -0.00004 0.00002 0.00037
I22 0.00009 -0.00014 0.00003
I23 0.00016 -0.00003 0.00002
I24 0.00009 0.00011 0.00005
Lu1 0.00310 0.01902 -0.00283
Lu2 -0.00100 -0.00769 0.00002
Lu3 0.00125 -0.00685 -0.00132
Lu4 0.01483 0.04751 -0.03716

F3 moved by -0.01390 0.00563 0.00003; energy -264765.246736
F1 0.00181 -0.00526 0.00115
F2 0.00011 -0.00426 0.00150
F3 0.12648 -0.02101 0.03995
F4 0.00229 -0.00074 -0.00007
F5 -0.01467 0.01631 -0.02362
F6 -0.00037 -0.00002 -0.00006
Cr1 0.00095 -0.00089 -0.00085
Cr2 -0.00004 -0.00065 -0.00027
Cr3 0.00075 0.00053 -0.00028
Cr4 0.00093 -0.00004 -0.00023
Cr5 0.00022 -0.00083 -0.00032
Cr6 0.00151 -0.00088 -0.00061
I1 0.00056 -0.00202 -0.00262
I2 -0.00024 0.00000 -0.00014
I3 -0.00040 0.00022 -0.00085
I4 -0.00026 0.00031 -0.00019
I5 -0.00095 -0.00065 0.00157
I6 0.00050 -0.00018 0.00110
I7 0.00032 -0.00047 0.00105
I8 -0.00055 0.00039 0.00043
I9 -0.00403 0.00233 0.00384
I10 -0.00053 0.00015 0.00045
I11 0.00027 0.00024 -0.00033
I12 0.00028 0.00010 0.00036
I13 -0.00055 -0.00003 0.00007
I14 -0.00004 -0.00007 -0.00004
I15 -0.00009 -0.00010 -0.00020
I16 0.00023 -0.00020 0.00050
I17 0.00052 -0.00069 0.00048
I18 -0.00046 0.00077 -0.00048
I19 -0.00226 -0.00051 0.00241
I20 -0.00827 0.00135 -0.00043
I21 -0.00007 0.00005 0.00047
I22 -0.00006 0.00046 0.00059
I23 -0.00021 -0.00021 0.00018
I24 -0.00015 0.00003 0.00016
Lu1 -0.08831 -0.01120 -0.00592
Lu2 -0.00245 0.00139 0.00117
Lu3 -0.00041 0.00172 -0.00107
Lu4 -0.01234 0.02454 -0.01887

F3 moved by 0.01390 -0.00563 -0.00003; energy -264765.246739
F1 -0.00135 0.00530 -0.00138
F2 -0.00067 0.00449 -0.00133
F3 -0.13054 0.01990 -0.04103
F4 0.00024 -0.00028 -0.00002
F5 0.01245 -0.01779 0.02446
F6 -0.00219 0.00107 0.00016
Cr1 -0.00112 0.00028 0.00110
Cr2 0.00000 0.00132 0.00056
Cr3 -0.00084 -0.00007 0.00024
Cr4 -0.00085 -0.00043 0.00027
Cr5 -0.00018 0.00015 0.00003
Cr6 -0.00135 0.00152 0.00036
I1 -0.00039 0.00204 0.00022
I2 0.00056 -0.00023 -0.00017
I3 -0.00040 0.00044 -0.00103
I4 0.00054 -0.00014 -0.00035
I5 0.00030 -0.00006 -0.00341
I6 -0.00069 0.00024 0.00133
I7 0.00049 -0.00019 0.00082
I8 0.00024 -0.00016 -0.00012
I9 0.00479 -0.00168 -0.00211
I10 0.00025 -0.00032 0.00009
I11 -0.00030 -0.00023 -0.00034
I12 -0.00008 -0.00009 -0.00092
I13 0.00059 0.00013 -0.00028
I14 0.00005 -0.00001 -0.00012
I15 -0.00026 0.00010 -0.00052
I16 0.00012 0.00021 0.00022
I17 0.00037 -0.00084 0.00058
I18 -0.00042 0.00078 -0.00058
I19 0.00316 0.00202 -0.00133
I20 0.00746 -0.00293 -0.00063
I21 -0.00013 -0.00006 0.00010
I22 0.00009 -0.00048 0.00008
I23 0.00018 0.00011 0.00002
I24 0.00013 0.00004 0.00000
Lu1 0.09314 0.01492 0.00870
Lu2 0.00091 -0.00283 0.00112
Lu3 0.00197 -0.00040 -0.00124
Lu4 0.01372 -0.02582 0.01645

Cr1 moved by 0.00134 0.00000 -0.01494; energy -264765.246705
F1 0.00016 -0.00021 -0.00015
F2 -0.00084 0.00084 -0.00005
F3 -0.00007 0.00004 0.00033
F4 0.00078 -0.00040 0.00012
F5 -0.00231 -0.00145 -0.00063
F6 -0.00157 0.00074 0.00004
Cr1 -0.01210 -0.00452 0.13027
Cr2 -0.00133 0.00029 0.00963
Cr3 0.00059 0.00047 -0.00005
Cr4 0.00555 -0.00043 0.00103
Cr5 0.00005 -0.00059 0.00027
Cr6 0.00057 0.00050 -0.00003
I1 0.00031 0.00027 -0.00163
I2 0.00017 -0.00007 -0.00016
I3 -0.00045 0.00035 -0.00119
I4 -0.00005 0.00055 -0.00071
I5 -0.00404 -0.00208 -0.01029
I6 -0.00081 0.00071 0.00183
I7 0.00020 -0.00027 0.00099
I8 0.00276 0.02405 -0.03090
I9 -0.00041 0.00035 0.00078
I10 -0.00026 -0.00011 -0.00107
I11 0.00294 -0.01962 -0.03031
I12 0.00513 0.02167 -0.03172
I13 -0.00033 -0.00010 -0.00029
I14 -0.00001 -0.00004 -0.00055
I15 -0.00074 -0.00018 -0.00030
I16 -0.00011 -0.00019 0.00032
I17 0.00059 -0.00037 -0.00133
I18 -0.00078 0.00076 -0.00072
I19 0.00012 -0.02080 -0.02844
I20 -0.00058 -0.00081 -0.00056
I21 -0.00015 0.00012 0.00025
I22 0.00014 -0.00018 0.00014
I23 -0.00346 0.00019 -0.00771
I24 -0.00023 0.00005 0.00013
Lu1 0.00004 0.00127 0.00160
Lu2 -0.00006 -0.00088 0.00123
Lu3 0.00163 -0.00024 -0.00098
Lu4 0.00894 0.00031 0.00080

Cr1 moved by -0.00134 0.00000 0.01494; energy -264765.246709
F1 0.00034 0.00020 -0.00006
F2 0.00034 -0.00083 0.00026
F3 0.00261 0.00099 -0.00041
F4 0.00176 -0.00064 -0.00020
F5 -0.00024 0.00043 0.00070
F6 -0.00097 0.00030 0.00005
Cr1 0.01186 0.00423 -0.13003
Cr2 0.00128 0.00040 -0.00935
Cr3 -0.00068 0.00000 0.00003
Cr4 -0.00548 -0.00007 -0.00098
Cr5 -0.00003 -0.00009 -0.00057
Cr6 -0.00042 0.00012 -0.00023
I1 -0.00012 -0.00027 -0.00079
I2 0.00015 -0.00017 -0.00015
I3 -0.00036 0.00030 -0.00069
I4 0.00032 -0.00038 0.00018
I5 0.00325 0.00141 0.00846
I6 0.00063 -0.00073 0.00059
I7 0.00061 -0.00039 0.00089
I8 -0.00337 -0.02528 0.03254
I9 0.00109 0.00033 0.00102
I10 -0.00002 -0.00004 0.00162
I11 -0.00306 0.02087 0.03079
I12 -0.00475 -0.02041 0.03002
I13 0.00037 0.00020 0.00009
I14 0.00004 -0.00003 0.00040
I15 0.00038 0.00017 -0.00042
I16 0.00047 0.00021 0.00039
I17 0.00029 -0.00115 0.00238
I18 -0.00010 0.00078 -0.00034
I19 0.00100 0.02097 0.02815
I20 -0.00032 -0.00073 -0.00050
I21 -0.00005 -0.00014 0.00032
I22 -0.00010 0.00016 0.00053
I23 0.00363 -0.00027 0.00795
I24 0.00022 0.00001 0.00002
Lu1 -0.00161 0.00014 0.00074
Lu2 -0.00151 -0.00053 0.00107
Lu3 -0.00007 0.00165 -0.00133
Lu4 -0.00738 -0.00173 -0.00313

Cr1 moved by 0.00000 -0.01500 0.00000; energy -264765.246714
F1 0.00043 -0.00035 0.00002
F2 -0.00070 0.00171 -0.00008
F3 0.00018 -0.00063 0.00050
F4 0.00210 0.00006 0.00001
F5 -0.00286 -0.00122 0.00012
F6 -0.00079 0.00064 -0.00010
Cr1 0.00076 0.13001 -0.00425
Cr2 -0.00002 -0.00811 0.00021
Cr3 0.00082 -0.00119 -0.00036
Cr4 -0.00563 -0.00037 -0.00064
Cr5 -0.00039 -0.00043 0.00007
Cr6 0.00074 0.00065 0.00012
I1 -0.00016 -0.00056 -0.00069
I2 -0.00011 -0.00015 -0.00011
I3 -0.00009 0.00108 -0.00133
I4 0.00051 -0.00023 0.00016
I5 -0.00021 -0.00728 -0.00242
I6 -0.00045 0.00155 0.00126
I7 0.00067 -0.00031 0.00078
I8 -0.00267 -0.03119 0.02578
I9 0.00033 0.00049 0.00108
I10 -0.00041 -0.00069 0.00049
I11 0.00247 -0.02400 -0.02035
I12 -0.00375 -0.02469 0.02043
I13 -0.00009 0.00012 -0.00037
I14 0.00031 0.00045 -0.00028
I15 -0.00024 0.00072 0.00021
I16 0.00009 0.00032 0.00003
I17 0.00098 -0.00070 0.00021
I18 -0.00066 0.00067 -0.00056
I19 -0.00005 -0.02646 -0.02146
I20 -0.00062 -0.00080 -0.00053
I21 -0.00001 -0.00018 0.00031
I22 0.00009 -0.00027 0.00017
I23 0.00300 -0.00685 0.00061
I24 0.00002 0.00053 0.00038
Lu1 0.00014 0.00143 0.00050
Lu2 -0.00186 -0.00048 0.00095
Lu3 -0.00060 -0.00253 -0.00022
Lu4 0.00870 -0.00079 -0.00066

Cr1 moved by 0.00000 0.01500 0.00000; energy -264765.246701
F1 0.00007 0.00034 -0.00024
F2 0.00019 -0.00169 0.00030
F3 0.00236 0.00165 -0.00058
F4 0.00045 -0.00110 -0.00010
F5 0.00031 0.00019 -0.00005
F6 -0.00175 0.00040 0.00018
Cr1 -0.00101 -0.13126 0.00438
Cr2 -0.00001 0.00892 0.00009
Cr3 -0.00090 0.00165 0.00033
Cr4 0.00568 -0.00010 0.00069
Cr5 0.00041 -0.00026 -0.00036
Cr6 -0.00059 -0.00003 -0.00038
I1 0.00035 0.00056 -0.00172
I2 0.00043 -0.00008 -0.00020
I3 -0.00072 -0.00043 -0.00055
I4 -0.00024 0.00040 -0.00070
I5 -0.00060 0.00658 0.00059
I6 0.00026 -0.00156 0.00115
I7 0.00014 -0.00035 0.00109
I8 0.00208 0.03039 -0.02409
I9 0.00035 0.00020 0.00072
I10 0.00012 0.00055 0.00006
I11 -0.00262 0.02526 0.02099
I12 0.00414 0.02594 -0.02231
I13 0.00014 -0.00002 0.00017
I14 -0.00027 -0.00053 0.00013
I15 -0.00011 -0.00073 -0.00093
I16 0.00026 -0.00031 0.00068
I17 -0.00009 -0.00080 0.00083
I18 -0.00022 0.00087 -0.00050
I19 0.00116 0.02704 0.02125
I20 -0.00028 -0.00074 -0.00052
I21 -0.00018 0.00016 0.00026
I22 -0.00005 0.00025 0.00050
I23 -0.00283 0.00673 -0.00039
I24 -0.00004 -0.00046 -0.00023
Lu1 -0.00171 -0.00003 0.00185
Lu2 0.00030 -0.00092 0.00136
Lu3 0.00214 0.00393 -0.00209
Lu4 -0.00710 -0.00061 -0.00167

Cr1 moved by -0.01390 0.00563 0.00003; energy -264765.246787
F1 0.00048 0.00106 -0.00008
F2 0.00000 -0.00283 -0.00040
F3 0.00282 0.00120 -0.00118
F4 0.00105 -0.00103 -0.00031
F5 0.00074 -0.00027 -0.00126
F6 -0.00124 0.00044 -0.00002
Cr1 0.10988 -0.04832 0.00029
Cr2 0.00055 0.00356 -0.00106
Cr3 -0.00073 0.00013 0.00078
Cr4 0.00074 -0.00561 0.00560
Cr5 -0.00055 0.00006 -0.00026
Cr6 -0.00100 0.00079 0.00017
I1 0.00042 0.00088 -0.00166
I2 0.00011 -0.00020 -0.00012
I3 -0.00076 -0.00017 -0.00087
I4 -0.00015 0.00016 -0.00081
I5 -0.03695 0.00118 -0.00918
I6 -0.00080 -0.00110 0.00029
I7 0.00070 -0.00016 0.00086
I8 -0.00502 0.00971 -0.00734
I9 0.00129 0.00038 0.00074
I10 0.00021 0.00038 0.00043
I11 -0.00773 0.01128 0.00958
I12 -0.00601 0.00590 -0.00422
I13 0.00036 0.00046 -0.00011
I14 0.00043 0.00007 -0.00010
I15 -0.00074 -0.00018 -0.00127
I16 0.00040 0.00000 0.00013
I17 0.00028 -0.00095 0.00091
I18 0.00020 0.00084 -0.00052
I19 -0.00770 0.01154 0.00874
I20 0.00013 -0.00092 -0.00065
I21 -0.00014 -0.00017 0.00036
I22 -0.00023 -0.00013 0.00014
I23 -0.04382 0.00506 -0.00696
I24 -0.00026 0.00016 -0.00034
Lu1 -0.00389 -0.00094 0.00196
Lu2 -0.00133 -0.00201 0.00188
Lu3 0.00128 0.00349 -0.00073
Lu4 -0.00301 0.00627 0.00659

Cr1 moved by 0.01390 -0.00563 -0.00003; energy -264765.246787
F1 0.00002 -0.00106 -0.00013
F2 -0.00051 0.00283 0.00061
F3 -0.00028 -0.00017 0.00110
F4 0.00148 -0.00001 0.00022
F5 -0.00328 -0.00076 0.00133
F6 -0.00130 0.00060 0.00011
Cr1 -0.11018 0.04814 -0.00004
Cr2 -0.00057 -0.00285 0.00135
Cr3 0.00065 0.00034 -0.00080
Cr4 -0.00069 0.00512 -0.00557
Cr5 0.00059 -0.00074 -0.00004
Cr6 0.00114 -0.00018 -0.00042
I1 -0.00022 -0.00087 -0.00076
I2 0.00021 -0.00003 -0.00019
I3 -0.00005 0.00081 -0.00100
I4 0.00042 0.00000 0.00028
I5 0.03920 -0.00214 0.00795
I6 0.00061 0.00109 0.00213
I7 0.00010 -0.00049 0.00102
I8 0.00473 -0.00933 0.00753
I9 -0.00060 0.00031 0.00106
I10 -0.00049 -0.00054 0.00010
I11 0.00777 -0.01116 -0.01012
I12 0.00622 -0.00596 0.00371
I13 -0.00031 -0.00036 -0.00009
I14 -0.00041 -0.00014 -0.00005
I15 0.00041 0.00016 0.00057
I16 -0.00006 0.00002 0.00057
I17 0.00060 -0.00058 0.00015
I18 -0.00108 0.00070 -0.00053
I19 0.00861 -0.01020 -0.00793
I20 -0.00103 -0.00061 -0.00040
I21 -0.00006 0.00016 0.00021
I22 0.00027 0.00011 0.00053
I23 0.04087 -0.00530 0.00676
I24 0.00024 -0.00009 0.00049
Lu1 0.00232 0.00234 0.00038
Lu2 -0.00022 0.00061 0.00043
Lu3 0.00027 -0.00207 -0.00158
Lu4 0.00462 -0.00770 -0.00893

Cr3 moved by -0.01390 0.00563 0.00003; energy -264765.246670
F1 0.00057 -0.00053 0.00000
F2 0.00004 0.00075 0.00021
F3 0.00209 0.00085 -0.00014
F4 0.00243 -0.00098 -0.00014
F5 -0.00031 -0.00014 0.00004
F6 -0.00017 0.00008 -0.00018
Cr1 -0.00019 0.00103 0.00062
Cr2 -0.00358 0.00561 0.00487
Cr3 0.12715 -0.04768 0.00095
Cr4 0.00091 0.00302 -0.00088
Cr5 -0.00060 -0.00061 0.00048
Cr6 0.00085 -0.00489 0.00514
I1 0.00027 -0.00042 -0.00116
I2 -0.05079 0.00461 -0.00722
I3 0.00012 0.00038 -0.00145
I4 -0.00025 0.00028 -0.00060
I5 -0.00045 -0.00030 -0.00084
I6 0.00018 0.00069 0.00142
I7 0.00063 -0.00039 0.00100
I8 -0.00042 -0.00037 0.00002
I9 0.00039 0.00050 0.00016
I10 -0.04648 -0.00009 -0.00659
I11 0.00008 -0.00020 -0.00079
I12 -0.00035 -0.00060 -0.00067
I13 -0.00593 0.00937 -0.00748
I14 0.00025 0.00036 0.00010
I15 -0.00785 0.01141 0.00995
I16 -0.00538 0.00724 -0.00525
I17 0.00107 -0.00113 0.00038
I18 -0.00052 0.00130 -0.00064
I19 0.00014 0.00009 0.00022
I20 -0.00005 -0.00055 -0.00056
I21 -0.00060 0.00021 -0.00052
I22 0.00018 0.00000 0.00013
I23 0.00002 -0.00009 0.00050
I24 -0.00682 0.01149 0.00880
Lu1 -0.00263 0.00107 0.00123
Lu2 -0.00246 0.00057 0.00107
Lu3 -0.00142 0.00033 -0.00074
Lu4 -0.00012 -0.00225 -0.00142

Cr3 moved by 0.01390 -0.00563 -0.00003; energy -264765.246664
F1 -0.00006 0.00052 -0.00021
F2 -0.00055 -0.00073 0.00000
F3 0.00046 0.00017 0.00006
F4 0.00011 -0.00006 0.00005
F5 -0.00224 -0.00088 0.00005
F6 -0.00237 0.00096 0.00027
Cr1 0.00002 -0.00164 -0.00037
Cr2 0.00363 -0.00497 -0.00461
Cr3 -0.12754 0.04843 -0.00071
Cr4 -0.00080 -0.00347 0.00091
Cr5 0.00064 -0.00007 -0.00077
Cr6 -0.00073 0.00548 -0.00539
I1 -0.00007 0.00043 -0.00126
I2 0.04794 -0.00502 0.00644
I3 -0.00090 0.00027 -0.00044
I4 0.00053 -0.00012 0.00006
I5 -0.00023 -0.00038 -0.00096
I6 -0.00039 -0.00069 0.00100
I7 0.00018 -0.00027 0.00088
I8 0.00010 0.00058 0.00029
I9 0.00027 0.00018 0.00165
I10 0.04949 -0.00008 0.00758
I11 -0.00011 0.00022 0.00014
I12 0.00055 0.00060 0.00008
I13 0.00597 -0.00916 0.00720
I14 -0.00024 -0.00042 -0.00026
I15 0.00759 -0.01131 -0.01052
I16 0.00575 -0.00727 0.00597
I17 -0.00020 -0.00040 0.00067
I18 -0.00036 0.00024 -0.00042
I19 0.00076 0.00144 0.00083
I20 -0.00085 -0.00098 -0.00049
I21 0.00041 -0.00024 0.00110
I22 -0.00015 0.00000 0.00053
I23 -0.00005 0.00001 -0.00030
I24 0.00678 -0.01165 -0.00892
Lu1 0.00104 0.00034 0.00111
Lu2 0.00089 -0.00197 0.00124
Lu3 0.00299 0.00107 -0.00156
Lu4 0.00170 0.00083 -0.00092

Cr3 moved by 0.00134 0.00000 -0.01494; energy -264765.246739
F1 0.00018 0.00015 -0.00018
F2 -0.00032 -0.00015 0.00003
F3 0.00088 0.00041 0.00005
F4 0.00087 -0.00040 -0.00007
F5 -0.00168 -0.00063 0.00002
F6 -0.00167 0.00063 0.00013
Cr1 0.00067 -0.00073 0.00009
Cr2 0.00586 0.00048 0.00118
Cr3 -0.01121 0.00031 0.12594
Cr4 -0.00098 -0.00023 0.00925
Cr5 0.00076 0.00008 -0.00017
Cr6 0.00595 0.00013 0.00092
I1 -0.00008 0.00030 -0.00128
I2 -0.00347 -0.00065 -0.00764
I3 -0.00074 -0.00037 -0.00122
I4 -0.00010 0.00005 -0.00014
I5 -0.00052 -0.00034 -0.00095
I6 -0.00028 -0.00030 0.00114
I7 0.00022 -0.00032 0.00089
I8 -0.00041 0.00013 0.00028
I9 0.00000 0.00104 0.00062
I10 -0.00401 0.00049 -0.00725
I11 -0.00033 0.00022 -0.00026
I12 -0.00035 0.00017 -0.00046
I13 0.00155 0.02101 -0.02757
I14 -0.00008 -0.00017 -0.00176
I15 0.00320 -0.02013 -0.03075
I16 0.00360 0.02139 -0.03122
I17 0.00029 -0.00072 0.00043
I18 -0.00069 0.00066 -0.00055
I19 0.00020 0.00088 0.00051
I20 -0.00059 -0.00081 -0.00062
I21 -0.00056 -0.00018 0.00011
I22 -0.00029 -0.00021 0.00040
I23 -0.00010 0.00010 -0.00160
I24 0.00178 -0.02227 -0.02866
Lu1 -0.00013 0.00040 0.00119
Lu2 -0.00021 -0.00094 0.00132
Lu3 0.00145 0.00100 -0.00113
Lu4 0.00136 -0.00047 -0.00101

I1 moved by -0.01390 0.00563 0.00003; energy -264765.247490
F1 0.00369 -0.00295 -0.00238
F2 -0.00023 0.00069 0.00015
F3 0.00226 -0.00026 -0.00057
F4 -0.00001 0.00179 -0.00084
F5 0.00009 0.00118 0.00033
F6 -0.00215 0.00397 -0.00034
Cr1 -0.00013 -0.00034 0.00022
Cr2 0.00047 0.00080 0.00050
Cr3 0.00041 0.00050 -0.00025
Cr4 0.00004 -0.00024 -0.00004
Cr5 -0.00102 -0.00060 -0.00064
Cr6 -0.00054 -0.00060 -0.00112
I1 0.02018 -0.01993 -0.00224
I2 -0.00267 0.00161 -0.00199
I3 -0.00616 0.00374 0.00131
I4 -0.00122 -0.00079 -0.00135
I5 -0.00300 -0.00245 0.00036
I6 -0.00010 0.00031 0.00112
I7 0.00113 0.00141 -0.00126
I8 -0.00022 0.00008 0.00014
I9 -0.00032 0.00068 0.00141
I10 -0.00047 -0.00009 0.00023
I11 0.00008 -0.00003 -0.00035
I12 0.00031 -0.00003 -0.00023
I13 -0.00017 0.00002 0.00002
I14 0.00013 -0.00005 -0.00004
I15 -0.00006 -0.00001 -0.00032
I16 0.00024 -0.00008 0.00048
I17 0.00022 -0.00082 0.00057
I18 -0.00094 -0.00110 0.00154
I19 0.00054 0.00078 0.00055
I20 -0.00326 0.00304 0.00369
I21 -0.00007 0.00008 0.00012
I22 0.00006 0.00042 0.00095
I23 -0.00005 -0.00007 0.00010
I24 -0.00029 -0.00002 0.00004
Lu1 -0.00414 0.00777 0.00686
Lu2 -0.00497 0.00435 -0.00362
Lu3 0.00261 -0.00154 -0.00184
Lu4 -0.00027 -0.00123 -0.00130

I1 moved by 0.01390 -0.00563 -0.00003; energy -264765.247493
F1 -0.00317 0.00293 0.00228
F2 -0.00028 -0.00068 0.00006
F3 0.00029 0.00129 0.00049
F4 0.00255 -0.00280 0.00072
F5 -0.00264 -0.00219 -0.00026
F6 -0.00038 -0.00290 0.00042
Cr1 -0.00004 -0.00028 0.00003
Cr2 -0.00052 -0.00010 -0.00020
Cr3 -0.00049 -0.00004 0.00022
Cr4 0.00004 -0.00022 0.00007
Cr5 0.00106 -0.00008 0.00034
Cr6 0.00072 0.00122 0.00088
I1 -0.01998 0.01986 -0.00042
I2 0.00308 -0.00191 0.00176
I3 0.00518 -0.00295 -0.00311
I4 0.00151 0.00098 0.00083
I5 0.00228 0.00173 -0.00214
I6 -0.00009 -0.00031 0.00130
I7 -0.00034 -0.00208 0.00315
I8 -0.00009 0.00015 0.00017
I9 0.00099 0.00002 0.00043
I10 0.00020 -0.00008 0.00031
I11 -0.00012 0.00005 -0.00032
I12 -0.00010 0.00004 -0.00034
I13 0.00021 0.00008 -0.00022
I14 -0.00012 -0.00003 -0.00011
I15 -0.00029 0.00001 -0.00040
I16 0.00011 0.00008 0.00023
I17 0.00067 -0.00072 0.00049
I18 0.00006 0.00265 -0.00261
I19 0.00037 0.00076 0.00050
I20 0.00242 -0.00466 -0.00485
I21 -0.00013 -0.00009 0.00046
I22 -0.00003 -0.00045 -0.00029
I23 0.00002 -0.00003 0.00010
I24 0.00027 0.00009 0.00011
Lu1 0.00250 -0.00635 -0.00449
Lu2 0.00351 -0.00574 0.00592
Lu3 -0.00106 0.00296 -0.00047
Lu4 0.00184 -0.00020 -0.00105

I1 moved by 0.00134 0.00000 -0.01494; energy -264765.247006
F1 -0.00149 0.00000 -0.02065
F2 -0.00039 0.00000 0.00020
F3 -0.00104 -0.00134 0.00051
F4 -0.00105 0.00133 0.00050
F5 -0.00172 -0.00117 0.00211
F6 -0.00171 0.00118 0.00212
Cr1 -0.00038 0.00022 -0.00034
Cr2 -0.00032 -0.00019 -0.00032
Cr3 0.00008 0.00043 -0.00006
Cr4 0.00016 -0.00043 -0.00003
Cr5 -0.00086 -0.00042 0.00045
Cr6 -0.00081 0.00039 0.00047
I1 -0.00255 0.00000 0.09268
I2 -0.00117 0.00050 -0.00084
I3 0.00218 -0.00088 -0.00075
I4 -0.00118 -0.00053 -0.00095
I5 0.00224 0.00086 -0.00071
I6 -0.00019 0.00000 0.00124
I7 0.00223 0.00205 -0.00211
I8 -0.00044 0.00006 0.00014
I9 0.00217 -0.00204 -0.00215
I10 -0.00041 -0.00003 0.00025
I11 -0.00011 0.00001 -0.00036
I12 -0.00001 0.00001 -0.00017
I13 0.00038 0.00003 -0.00013
I14 0.00037 -0.00002 -0.00010
I15 -0.00012 0.00000 -0.00039
I16 0.00029 0.00000 0.00042
I17 0.00020 -0.00080 0.00061
I18 0.00247 0.00328 -0.00262
I19 0.00022 0.00080 0.00061
I20 0.00246 -0.00328 -0.00262
I21 -0.00006 -0.00001 -0.00020
I22 0.00030 -0.00001 0.00007
I23 0.00031 -0.00010 0.00016
I24 0.00032 0.00009 0.00014
Lu1 -0.00217 -0.01524 -0.03091
Lu2 -0.00216 0.01524 -0.03093
Lu3 0.00197 -0.00011 -0.00265
Lu4 0.00198 0.00010 -0.00267

I1 moved by -0.00134 0.00000 0.01494; energy -264765.246986
F1 0.00191 0.00000 0.01989
F2 -0.00011 0.00000 0.00001
F3 0.00361 0.00239 -0.00058
F4 0.00360 -0.00240 -0.00058
F5 -0.00080 0.00022 -0.00203
F6 -0.00080 -0.00021 -0.00202
Cr1 0.00022 -0.00085 0.00060
Cr2 0.00028 0.00088 0.00062
Cr3 -0.00016 0.00003 0.00003
Cr4 -0.00007 -0.00003 0.00006
Cr5 0.00090 -0.00025 -0.00076
Cr6 0.00096 0.00021 -0.00074
I1 0.00293 0.00000 -0.09186
I2 0.00149 -0.00073 0.00054
I3 -0.00299 0.00153 -0.00116
I4 0.00147 0.00070 0.00042
I5 -0.00292 -0.00154 -0.00112
I6 0.00000 0.00000 0.00118
I7 -0.00142 -0.00271 0.00399
I8 0.00013 0.00017 0.00017
I9 -0.00148 0.00272 0.00396
I10 0.00014 -0.00014 0.00029
I11 0.00008 0.00001 -0.00031
I12 0.00021 0.00001 -0.00040
I13 -0.00035 0.00007 -0.00008
I14 -0.00036 -0.00005 -0.00005
I15 -0.00023 0.00000 -0.00033
I16 0.00005 0.00000 0.00030
I17 0.00068 -0.00074 0.00045
I18 -0.00336 -0.00174 0.00158
I19 0.00070 0.00074 0.00044
I20 -0.00337 0.00174 0.00158
I21 -0.00014 -0.00001 0.00079
I22 -0.00027 -0.00001 0.00061
I23 -0.00036 0.00000 0.00003
I24 -0.00035 -0.00001 0.00001
Lu1 0.00053 0.01524 0.03190
Lu2 0.00054 -0.01523 0.03188
Lu3 -0.00045 0.00154 0.00036
Lu4 -0.00044 -0.00155 0.00034

I2 moved by 0.00134 0.00000 -0.01494; energy -264765.247267
F1 0.00027 0.00011 0.00007
F2 -0.00020 0.00005 0.00011
F3 0.00134 0.00051 0.00005
F4 0.00139 -0.00051 -0.00006
F5 -0.00092 -0.00046 0.00026
F6 -0.00105 0.00055 0.00003
Cr1 0.00000 -0.00024 0.00013
Cr2 -0.00042 -0.00005 -0.00032
Cr3 -0.00294 -0.00028 -0.00746
Cr4 -0.00018 -0.00047 0.00014
Cr5 0.00026 -0.00058 -0.00146
Cr6 0.00252 0.02465 -0.03125
I1 -0.00130 0.00087 -0.00192
I2 -0.00265 -0.03101 0.05605
I3 -0.00006 0.00045 -0.00094
I4 -0.00004 0.00042 0.00073
I5 -0.00028 -0.00032 -0.00088
I6 -0.00011 -0.00001 0.00122
I7 0.00044 -0.00028 0.00090
I8 -0.00015 0.00009 0.00016
I9 0.00273 0.00173 0.00046
I10 -0.00035 -0.00007 0.00127
I11 -0.00007 -0.00002 -0.00036
I12 0.00012 -0.00001 -0.00025
I13 -0.00314 0.00347 -0.00320
I14 0.00008 0.00000 -0.00021
I15 -0.00381 -0.00180 -0.00224
I16 0.00473 0.00285 -0.00120
I17 0.00041 -0.00076 0.00050
I18 -0.00039 0.00101 -0.00012
I19 0.00048 0.00075 0.00052
I20 0.00105 0.00033 -0.01156
I21 -0.00008 0.00066 0.00091
I22 0.00009 -0.00054 0.00110
I23 -0.00007 -0.00003 0.00000
I24 0.00360 -0.00074 0.00012
Lu1 -0.00120 0.00077 -0.00002
Lu2 -0.00118 -0.00093 0.00101
Lu3 0.00049 0.00059 -0.00104
Lu4 0.00056 -0.00074 -0.00124

I2 moved by -0.00134 0.00000 0.01494; energy -264765.247255
F1 0.00024 -0.00013 -0.00028
F2 -0.00030 -0.00004 0.00010
F3 0.00122 0.00051 -0.00014
F4 0.00115 -0.00053 -0.00003
F5 -0.00162 -0.00056 -0.00018
F6 -0.00149 0.00048 0.00006
Cr1 -0.00015 -0.00038 0.00013
Cr2 0.00038 0.00073 0.00061
Cr3 0.00264 0.00073 0.00737
Cr4 0.00026 0.00001 -0.00011
Cr5 -0.00022 -0.00010 0.00116
Cr6 -0.00262 -0.02545 0.03228
I1 0.00148 -0.00085 -0.00052
I2 0.00334 0.03230 -0.05765
I3 -0.00074 0.00021 -0.00093
I4 0.00031 -0.00029 -0.00127
I5 -0.00041 -0.00036 -0.00092
I6 -0.00009 0.00000 0.00120
I7 0.00037 -0.00038 0.00097
I8 -0.00017 0.00014 0.00015
I9 -0.00206 -0.00106 0.00135
I10 0.00010 -0.00010 -0.00073
I11 0.00003 0.00004 -0.00030
I12 0.00008 0.00002 -0.00032
I13 0.00321 -0.00344 0.00303
I14 -0.00007 -0.00008 0.00005
I15 0.00351 0.00184 0.00155
I16 -0.00432 -0.00279 0.00191
I17 0.00047 -0.00078 0.00056
I18 -0.00049 0.00053 -0.00094
I19 0.00042 0.00079 0.00054
I20 -0.00200 -0.00191 0.01055
I21 -0.00013 -0.00073 -0.00030
I22 -0.00004 0.00057 -0.00047
I23 0.00004 -0.00008 0.00020
I24 -0.00359 0.00079 0.00004
Lu1 -0.00042 0.00064 0.00237
Lu2 -0.00039 -0.00047 0.00130
Lu3 0.00107 0.00082 -0.00125
Lu4 0.00101 -0.00068 -0.00110

I2 moved by 0.00000 -0.01500 0.00000; energy -264765.247268
F1 0.00016 -0.00038 -0.00020
F2 -0.00025 0.00011 0.00010
F3 0.00137 0.00045 -0.00008
F4 0.00098 -0.00041 0.00000
F5 -0.00100 -0.00058 0.00015
F6 -0.00157 0.00063 0.00009
Cr1 -0.00019 -0.00035 0.00017
Cr2 0.00003 0.00002 -0.00032
Cr3 0.00244 -0.00616 -0.00035
Cr4 -0.00032 0.00014 0.00001
Cr5 -0.00023 -0.00096 -0.00014
Cr6 -0.00221 -0.03100 0.02509
I1 0.00151 -0.00116 -0.00047
I2 0.00464 0.05620 -0.03228
I3 -0.00037 0.00040 -0.00086
I4 0.00004 -0.00442 -0.00063
I5 -0.00037 -0.00038 -0.00096
I6 -0.00012 0.00005 0.00115
I7 0.00038 -0.00022 0.00088
I8 0.00006 0.00014 0.00014
I9 -0.00202 -0.00084 0.00194
I10 -0.00035 0.00095 0.00023
I11 -0.00007 0.00000 -0.00035
I12 0.00007 0.00009 -0.00022
I13 0.00271 -0.00232 0.00364
I14 0.00005 0.00015 -0.00010
I15 -0.00394 -0.00184 -0.00257
I16 -0.00419 -0.00267 0.00236
I17 0.00036 -0.00076 0.00052
I18 -0.00077 0.00033 -0.00026
I19 0.00048 0.00079 0.00052
I20 -0.00034 0.00128 -0.00158
I21 -0.00025 0.00045 0.00082
I22 -0.00057 -0.00775 0.00322
I23 0.00001 -0.00004 0.00007
I24 0.00320 -0.00073 -0.00041
Lu1 -0.00115 0.00178 0.00161
Lu2 0.00006 -0.00068 0.00129
Lu3 0.00117 0.00044 -0.00110
Lu4 0.00056 -0.00074 -0.00112

I2 moved by 0.00000 0.01500 0.00000; energy -264765.247270
F1 0.00034 0.00037 -0.00001
F2 -0.00025 -0.00010 0.00011
F3 0.00118 0.00057 0.00000
F4 0.00156 -0.00063 -0.00008
F5 -0.00155 -0.00045 -0.00006
F6 -0.00098 0.00041 0.00000
Cr1 0.00003 -0.00027 0.00009
Cr2 -0.00006 0.00066 0.00061
Cr3 -0.00275 0.00667 0.00030
Cr4 0.00041 -0.00059 0.00003
Cr5 0.00026 0.00028 -0.00017
Cr6 0.00211 0.03058 -0.02404
I1 -0.00135 0.00117 -0.00196
I2 -0.00398 -0.05535 0.03051
I3 -0.00043 0.00026 -0.00102
I4 0.00025 0.00479 0.00010
I5 -0.00032 -0.00030 -0.00084
I6 -0.00008 -0.00006 0.00126
I7 0.00043 -0.00044 0.00099
I8 -0.00038 0.00009 0.00016
I9 0.00268 0.00152 -0.00013
I10 0.00009 -0.00112 0.00030
I11 0.00003 0.00002 -0.00031
I12 0.00013 -0.00007 -0.00035
I13 -0.00265 0.00241 -0.00379
I14 -0.00003 -0.00022 -0.00006
I15 0.00365 0.00186 0.00190
I16 0.00461 0.00271 -0.00168
I17 0.00052 -0.00078 0.00054
I18 -0.00011 0.00120 -0.00078
I19 0.00043 0.00075 0.00053
I20 -0.00056 -0.00279 0.00054
I21 0.00005 -0.00051 -0.00018
I22 0.00058 0.00743 -0.00249
I23 -0.00005 -0.00006 0.00013
I24 -0.00318 0.00080 0.00053
Lu1 -0.00042 -0.00037 0.00074
Lu2 -0.00161 -0.00073 0.00101
Lu3 0.00039 0.00097 -0.00120
Lu4 0.00102 -0.00067 -0.00122

I2 moved by -0.01390 0.00563 0.00003; energy -264765.247129
F1 0.00017 0.00021 -0.00012
F2 -0.00035 -0.00024 0.00005
F3 0.00079 0.00041 0.00005
F4 0.00090 -0.00036 0.00001
F5 -0.00181 -0.00058 0.00014
F6 -0.00161 0.00062 0.00016
Cr1 -0.00019 -0.00055 0.00011
Cr2 -0.00018 0.00012 0.00014
Cr3 -0.04815 0.00442 -0.00750
Cr4 -0.00014 -0.00053 -0.00024
Cr5 0.00036 0.00013 -0.00023
Cr6 -0.00489 0.00970 -0.00701
I1 -0.00260 0.00234 -0.00295
I2 0.07267 -0.01708 0.01533
I3 -0.00100 0.00036 -0.00038
I4 0.00060 0.00191 -0.00026
I5 -0.00015 -0.00036 -0.00090
I6 -0.00029 -0.00036 0.00095
I7 0.00030 -0.00032 0.00090
I8 -0.00005 0.00031 0.00018
I9 -0.00568 -0.00360 0.00461
I10 -0.00019 -0.00027 0.00006
I11 0.00003 -0.00009 -0.00032
I12 0.00012 0.00026 -0.00010
I13 -0.00517 0.00343 -0.00477
I14 -0.00010 -0.00009 -0.00001
I15 -0.00130 -0.00136 -0.00170
I16 -0.00096 -0.00115 0.00155
I17 0.00057 -0.00071 0.00057
I18 -0.00052 0.00069 -0.00059
I19 0.00044 0.00085 0.00054
I20 -0.00060 -0.00193 0.00111
I21 0.00081 -0.00030 0.00024
I22 0.00040 0.00244 -0.00033
I23 0.00003 -0.00005 0.00009
I24 -0.00506 0.00184 0.00127
Lu1 0.00034 0.00003 0.00103
Lu2 -0.00024 -0.00099 0.00092
Lu3 0.00130 0.00102 -0.00152
Lu4 0.00143 -0.00017 -0.00111

I2 moved by 0.01390 -0.00563 -0.00003; energy -264765.247120
F1 0.00034 -0.00022 -0.00009
F2 -0.00015 0.00025 0.00016
F3 0.00176 0.00062 -0.00013
F4 0.00165 -0.00068 -0.00010
F5 -0.00074 -0.00044 -0.00006
F6 -0.00093 0.00041 -0.00007
Cr1 0.00003 -0.00007 0.00015
Cr2 0.00014 0.00057 0.00016
Cr3 0.05116 -0.00380 0.00795
Cr4 0.00023 0.00007 0.00027
Cr5 -0.00032 -0.00082 -0.00005
Cr6 0.00501 -0.00895 0.00666
I1 0.00271 -0.00225 0.00046
I2 -0.07561 0.01672 -0.01609
I3 0.00020 0.00030 -0.00150
I4 -0.00031 -0.00173 -0.00028
I5 -0.00053 -0.00032 -0.00090
I6 0.00010 0.00035 0.00147
I7 0.00051 -0.00034 0.00098
I8 -0.00027 -0.00008 0.00013
I9 0.00626 0.00420 -0.00276
I10 0.00003 0.00010 0.00048
I11 -0.00007 0.00010 -0.00035
I12 0.00008 -0.00025 -0.00047
I13 0.00534 -0.00338 0.00469
I14 0.00011 0.00002 -0.00015
I15 0.00092 0.00135 0.00097
I16 0.00131 0.00116 -0.00084
I17 0.00031 -0.00083 0.00048
I18 -0.00036 0.00085 -0.00047
I19 0.00047 0.00069 0.00051
I20 -0.00029 0.00039 -0.00216
I21 -0.00102 0.00024 0.00037
I22 -0.00038 -0.00244 0.00098
I23 -0.00006 -0.00005 0.00011
I24 0.00520 -0.00183 -0.00118
Lu1 -0.00192 0.00138 0.00131
Lu2 -0.00132 -0.00041 0.00138
Lu3 0.00026 0.00039 -0.00078
Lu4 0.00015 -0.00125 -0.00124

I3 moved by 0.00134 0.00000 -0.01494; energy -264765.247272
F1 0.00039 -0.00063 -0.00008
F2 -0.00020 0.00355 0.00096
F3 0.00160 0.00106 -0.00012
F4 0.00460 -0.00194 -0.00536
F5 -0.00098 -0.00010 0.00002
F6 0.00250 0.00017 -0.00099
Cr1 -0.00015 -0.00073 -0.00012
Cr2 -0.00614 0.00185 -0.00940
Cr3 -0.00074 -0.00003 -0.00033
Cr4 0.00010 -0.00018 -0.00001
Cr5 -0.00017 -0.00052 -0.00022
Cr6 -0.00011 0.00013 -0.00008
I1 0.00236 -0.00162 -0.00103
I2 0.00084 -0.00004 -0.00013
I3 -0.00394 -0.02784 0.05641
I4 0.00010 0.00014 -0.00026
I5 -0.00044 0.00009 -0.00058
I6 -0.00104 0.00375 -0.00210
I7 -0.00182 -0.00148 -0.00035
I8 -0.00021 0.00006 0.00011
I9 0.00054 0.00034 0.00089
I10 0.00489 -0.00132 0.00006
I11 0.00393 0.00258 -0.00081
I12 -0.00297 -0.00146 -0.00160
I13 0.00000 0.00009 -0.00011
I14 -0.00017 -0.00008 -0.00006
I15 -0.00019 -0.00008 -0.00044
I16 0.00013 -0.00001 0.00040
I17 -0.00691 0.00217 -0.00358
I18 0.00001 0.00080 -0.00051
I19 0.00022 0.00097 0.00064
I20 -0.00032 -0.00075 -0.00048
I21 -0.00005 0.00008 0.00025
I22 0.00002 0.00001 0.00035
I23 -0.00003 -0.00009 0.00012
I24 0.00077 -0.00009 0.00100
Lu1 -0.00132 0.00035 0.00107
Lu2 -0.00410 0.00195 0.00171
Lu3 0.00792 0.02247 -0.03348
Lu4 0.00107 -0.00362 -0.00178

I3 moved by -0.00134 0.00000 0.01494; energy -264765.247253
F1 0.00012 0.00061 -0.00013
F2 -0.00031 -0.00353 -0.00072
F3 0.00096 -0.00003 0.00003
F4 -0.00200 0.00091 0.00517
F5 -0.00157 -0.00092 0.00006
F6 -0.00502 0.00087 0.00109
Cr1 -0.00002 0.00011 0.00038
Cr2 0.00618 -0.00118 0.00981
Cr3 0.00066 0.00050 0.00029
Cr4 -0.00002 -0.00028 0.00004
Cr5 0.00021 -0.00016 -0.00008
Cr6 0.00027 0.00049 -0.00018
I1 -0.00216 0.00163 -0.00138
I2 -0.00054 -0.00019 -0.00018
I3 0.00275 0.02701 -0.05674
I4 0.00018 0.00003 -0.00027
I5 -0.00025 -0.00076 -0.00122
I6 0.00083 -0.00374 0.00450
I7 0.00266 0.00085 0.00224
I8 -0.00010 0.00017 0.00020
I9 0.00014 0.00034 0.00091
I10 -0.00519 0.00117 0.00047
I11 -0.00400 -0.00261 0.00014
I12 0.00313 0.00144 0.00101
I13 0.00004 0.00001 -0.00009
I14 0.00019 0.00000 -0.00010
I15 -0.00015 0.00007 -0.00028
I16 0.00022 0.00001 0.00032
I17 0.00774 -0.00364 0.00459
I18 -0.00089 0.00075 -0.00054
I19 0.00068 0.00056 0.00041
I20 -0.00058 -0.00078 -0.00057
I21 -0.00015 -0.00009 0.00032
I22 0.00001 -0.00003 0.00032
I23 -0.00001 -0.00001 0.00008
I24 -0.00081 0.00017 -0.00085
Lu1 -0.00027 0.00106 0.00126
Lu2 0.00254 -0.00335 0.00055
Lu3 -0.00596 -0.01962 0.02969
Lu4 0.00051 0.00219 -0.00057

I3 moved by 0.00000 -0.01500 0.00000; energy -264765.247401
F1 0.00024 0.00012 0.00001
F2 -0.00081 -0.00451 0.00134
F3 0.00095 -0.00001 0.00011
F4 0.00060 0.00191 0.00098
F5 -0.00156 -0.00086 0.00014
F6 -0.00382 0.00150 0.00138
Cr1 -0.00031 0.00044 0.00013
Cr2 0.00108 -0.00662 0.00202
Cr3 -0.00010 -0.00005 -0.00072
Cr4 -0.00001 -0.00021 0.00002
Cr5 -0.00008 -0.00020 -0.00016
Cr6 0.00026 0.00033 -0.00005
I1 0.00305 -0.00166 -0.00216
I2 0.00022 -0.00005 -0.00003
I3 0.00345 0.03778 -0.02765
I4 0.00017 0.00005 -0.00028
I5 -0.00006 -0.00169 -0.00131
I6 0.00067 -0.00276 0.00367
I7 -0.00171 -0.00128 -0.00041
I8 -0.00010 0.00023 0.00021
I9 0.00022 0.00044 0.00088
I10 0.00453 -0.00126 -0.00070
I11 -0.00479 -0.00282 0.00115
I12 -0.00300 -0.00194 -0.00218
I13 0.00000 0.00001 -0.00011
I14 0.00000 -0.00001 -0.00011
I15 -0.00030 0.00012 -0.00020
I16 0.00007 -0.00002 0.00030
I17 0.00596 -0.00160 0.00474
I18 -0.00065 0.00072 -0.00046
I19 0.00078 0.00068 0.00042
I20 -0.00068 -0.00076 -0.00055
I21 -0.00007 -0.00001 0.00031
I22 0.00005 -0.00003 0.00033
I23 0.00010 -0.00002 0.00011
I24 -0.00078 0.00087 -0.00011
Lu1 -0.00017 0.00102 0.00107
Lu2 0.00018 -0.00185 -0.00026
Lu3 -0.00401 -0.01834 0.01941
Lu4 0.00044 0.00235 -0.00126

I3 moved by 0.00000 0.01500 0.00000; energy -264765.247410
F1 0.00027 -0.00013 -0.00021
F2 0.00032 0.00457 -0.00116
F3 0.00161 0.00104 -0.00020
F4 0.00194 -0.00296 -0.00105
F5 -0.00098 -0.00016 -0.00005
F6 0.00129 -0.00046 -0.00130
Cr1 0.00015 -0.00106 0.00012
Cr2 -0.00096 0.00724 -0.00167
Cr3 0.00001 0.00051 0.00070
Cr4 0.00010 -0.00025 0.00002
Cr5 0.00011 -0.00048 -0.00013
Cr6 -0.00011 0.00029 -0.00020
I1 -0.00281 0.00166 -0.00026
I2 0.00010 -0.00018 -0.00028
I3 -0.00451 -0.03736 0.02670
I4 0.00011 0.00012 -0.00025
I5 -0.00062 0.00093 -0.00050
I6 -0.00087 0.00276 -0.00125
I7 0.00255 0.00061 0.00231
I8 -0.00022 0.00001 0.00010
I9 0.00047 0.00024 0.00092
I10 -0.00484 0.00110 0.00126
I11 0.00467 0.00279 -0.00177
I12 0.00314 0.00194 0.00157
I13 0.00004 0.00009 -0.00009
I14 0.00002 -0.00007 -0.00004
I15 -0.00005 -0.00013 -0.00052
I16 0.00028 0.00002 0.00041
I17 -0.00509 0.00006 -0.00373
I18 -0.00023 0.00082 -0.00060
I19 0.00013 0.00086 0.00063
I20 -0.00023 -0.00078 -0.00050
I21 -0.00013 -0.00001 0.00026
I22 -0.00002 0.00002 0.00034
I23 -0.00014 -0.00008 0.00009
I24 0.00074 -0.00078 0.00026
Lu1 -0.00141 0.00039 0.00127
Lu2 -0.00175 0.00046 0.00256
Lu3 0.00579 0.02015 -0.02266
Lu4 0.00114 -0.00377 -0.00107

I3 moved by -0.01390 0.00563 0.00003; energy -264765.247191
F1 0.00016 0.00047 0.00012
F2 0.00025 -0.00083 0.00014
F3 0.00128 0.00044 0.00002
F4 0.00063 -0.00080 0.00163
F5 -0.00129 -0.00047 0.00007
F6 -0.00433 -0.00075 0.00379
Cr1 -0.00023 -0.00030 0.00006
Cr2 -0.03958 0.00262 -0.00759
Cr3 0.00026 -0.00021 -0.00004
Cr4 0.00012 -0.00065 -0.00014
Cr5 0.00099 -0.00038 -0.00075
Cr6 0.00041 0.00055 -0.00031
I1 -0.00506 0.00430 0.00113
I2 -0.00046 -0.00011 0.00006
I3 0.06845 -0.00984 0.01246
I4 0.00031 0.00012 -0.00019
I5 -0.00030 -0.00011 -0.00083
I6 -0.00034 -0.00071 0.00201
I7 -0.00384 -0.00193 -0.00107
I8 -0.00029 0.00005 0.00016
I9 0.00004 0.00042 0.00106
I10 -0.00888 0.00259 0.00230
I11 -0.00175 -0.00181 0.00092
I12 0.00006 -0.00082 -0.00118
I13 -0.00011 0.00015 -0.00005
I14 -0.00081 0.00022 -0.00003
I15 -0.00007 0.00033 -0.00017
I16 0.00025 -0.00004 0.00047
I17 -0.00470 0.00160 -0.00483
I18 -0.00064 0.00072 -0.00045
I19 0.00061 0.00065 0.00054
I20 -0.00077 -0.00066 -0.00041
I21 -0.00007 -0.00020 0.00024
I22 0.00014 -0.00017 0.00060
I23 0.00010 0.00015 0.00013
I24 -0.00067 -0.00023 -0.00025
Lu1 -0.00049 -0.00004 0.00047
Lu2 0.00122 -0.00222 -0.00028
Lu3 -0.00099 0.00793 -0.00859
Lu4 0.00041 -0.00005 -0.00124

I3 moved by 0.01390 -0.00563 -0.00003; energy -264765.247186
F1 0.00035 -0.00048 -0.00033
F2 -0.00076 0.00079 0.00008
F3 0.00126 0.00058 -0.00010
F4 0.00188 -0.00021 -0.00170
F5 -0.00127 -0.00056 0.00001
F6 0.00182 0.00183 -0.00376
Cr1 0.00007 -0.00032 0.00020
Cr2 0.03717 -0.00221 0.00738
Cr3 -0.00036 0.00067 0.00001
Cr4 -0.00003 0.00019 0.00018
Cr5 -0.00096 -0.00029 0.00047
Cr6 -0.00025 0.00007 0.00005
I1 0.00545 -0.00443 -0.00364
I2 0.00076 -0.00012 -0.00037
I3 -0.06675 0.01091 -0.01394
I4 -0.00003 0.00004 -0.00035
I5 -0.00038 -0.00058 -0.00098
I6 0.00015 0.00065 0.00044
I7 0.00469 0.00131 0.00298
I8 -0.00002 0.00018 0.00015
I9 0.00064 0.00026 0.00074
I10 0.00835 -0.00266 -0.00167
I11 0.00172 0.00181 -0.00159
I12 0.00018 0.00085 0.00062
I13 0.00014 -0.00005 -0.00015
I14 0.00084 -0.00030 -0.00012
I15 -0.00027 -0.00033 -0.00055
I16 0.00009 0.00004 0.00024
I17 0.00550 -0.00311 0.00578
I18 -0.00025 0.00082 -0.00061
I19 0.00030 0.00088 0.00051
I20 -0.00014 -0.00088 -0.00065
I21 -0.00013 0.00018 0.00033
I22 -0.00011 0.00015 0.00007
I23 -0.00013 -0.00025 0.00007
I24 0.00055 0.00030 0.00040
Lu1 -0.00107 0.00145 0.00187
Lu2 -0.00275 0.00080 0.00257
Lu3 0.00257 -0.00668 0.00644
Lu4 0.00117 -0.00132 -0.00110

I11 moved by -0.01390 0.00563 0.00003; energy -264765.247431
F1 0.00037 -0.00007 -0.00004
F2 -0.00021 0.00037 0.00019
F3 0.00134 0.00020 0.00024
F4 0.00157 -0.00032 0.00009
F5 -0.00159 -0.00063 0.00034
F6 -0.00117 0.00054 0.00014
Cr1 -0.00768 0.01127 0.00987
Cr2 -0.00602 0.00718 -0.00515
Cr3 0.00013 0.00022 -0.00037
Cr4 0.00014 -0.00042 -0.00019
Cr5 -0.00030 -0.00031 -0.00013
Cr6 -0.00006 0.00047 0.00004
I1 0.00020 -0.00003 -0.00129
I2 0.00023 -0.00016 -0.00018
I3 -0.00273 -0.00298 0.00156
I4 0.00013 0.00013 -0.00033
I5 -0.00492 0.00501 0.00328
I6 -0.00006 0.00043 0.00148
I7 0.00061 -0.00029 0.00095
I8 0.00017 0.00242 0.00045
I9 0.00041 0.00032 0.00092
I10 -0.00013 0.00333 0.00012
I11 0.02550 -0.02815 -0.00678
I12 0.00092 0.00013 0.00117
I13 -0.00149 0.00094 0.00069
I14 -0.00065 -0.00056 0.00054
I15 -0.00019 0.00007 -0.00032
I16 0.00016 -0.00005 0.00046
I17 0.00162 -0.00062 0.00014
I18 -0.00036 0.00079 -0.00054
I19 0.00101 0.00066 0.00078
I20 -0.00044 -0.00081 -0.00054
I21 -0.00007 0.00000 0.00032
I22 0.00007 -0.00006 0.00029
I23 -0.00197 -0.00274 -0.00264
I24 -0.00370 0.00424 -0.00432
Lu1 -0.00081 0.00103 0.00100
Lu2 -0.00117 -0.00078 0.00112
Lu3 -0.00001 0.00019 -0.00144
Lu4 0.00116 -0.00092 -0.00191

I11 moved by 0.01390 -0.00563 -0.00003; energy -264765.247430
F1 0.00013 0.00006 -0.00017
F2 -0.00029 -0.00036 0.00002
F3 0.00121 0.00083 -0.00033
F4 0.00097 -0.00072 -0.00019
F5 -0.00096 -0.00039 -0.00026
F6 -0.00137 0.00050 -0.00005
Cr1 0.00748 -0.01202 -0.00972
Cr2 0.00600 -0.00653 0.00550
Cr3 -0.00022 0.00026 0.00033
Cr4 -0.00004 -0.00004 0.00022
Cr5 0.00033 -0.00038 -0.00017
Cr6 0.00021 0.00015 -0.00029
I1 0.00000 0.00004 -0.00113
I2 0.00009 -0.00007 -0.00013
I3 0.00198 0.00369 -0.00344
I4 0.00015 0.00003 -0.00021
I5 0.00442 -0.00587 -0.00522
I6 -0.00014 -0.00044 0.00094
I7 0.00020 -0.00037 0.00092
I8 -0.00050 -0.00221 -0.00015
I9 0.00027 0.00036 0.00088
I10 -0.00014 -0.00345 0.00042
I11 -0.02552 0.02833 0.00647
I12 -0.00074 -0.00011 -0.00173
I13 0.00146 -0.00080 -0.00085
I14 0.00067 0.00047 -0.00068
I15 -0.00016 -0.00007 -0.00039
I16 0.00019 0.00005 0.00026
I17 -0.00073 -0.00090 0.00090
I18 -0.00052 0.00076 -0.00052
I19 -0.00011 0.00085 0.00024
I20 -0.00047 -0.00073 -0.00051
I21 -0.00012 -0.00001 0.00025
I22 -0.00003 0.00004 0.00037
I23 0.00190 0.00262 0.00282
I24 0.00357 -0.00405 0.00433
Lu1 -0.00077 0.00038 0.00135
Lu2 -0.00039 -0.00062 0.00118
Lu3 0.00157 0.00123 -0.00085
Lu4 0.00041 -0.00049 -0.00043

I11 moved by 0.00134 0.00000 -0.01494; energy -264765.247115
F1 0.00008 0.00000 -0.00023
F2 -0.00009 0.00000 0.00019
F3 0.00145 0.00101 -0.00029
F4 0.00145 -0.00101 -0.00029
F5 -0.00087 -0.00020 -0.00010
F6 -0.00086 0.00021 -0.00009
Cr1 0.00281 -0.02175 -0.03098
Cr2 0.00287 0.02178 -0.03096
Cr3 -0.00041 0.00058 0.00005
Cr4 -0.00032 -0.00058 0.00008
Cr5 -0.00024 -0.00017 -0.00037
Cr6 -0.00018 0.00014 -0.00036
I1 0.00008 0.00000 -0.00123
I2 0.00016 -0.00013 -0.00018
I3 0.00188 0.00221 -0.00156
I4 0.00015 0.00010 -0.00029
I5 0.00194 -0.00222 -0.00152
I6 0.00056 0.00000 0.00098
I7 0.00067 -0.00034 0.00097
I8 0.00027 0.00303 0.00098
I9 0.00061 0.00035 0.00094
I10 0.00029 -0.00300 0.00109
I11 -0.00954 0.00001 0.07648
I12 0.00118 0.00001 -0.01107
I13 0.00113 -0.00022 -0.00010
I14 0.00112 0.00024 -0.00008
I15 -0.00028 0.00000 -0.00070
I16 0.00025 0.00000 0.00042
I17 0.00110 -0.00019 0.00104
I18 -0.00042 0.00078 -0.00054
I19 0.00111 0.00019 0.00103
I20 -0.00043 -0.00078 -0.00054
I21 -0.00016 -0.00001 0.00030
I22 -0.00003 -0.00001 0.00030
I23 -0.00219 -0.00202 -0.00180
I24 -0.00218 0.00200 -0.00182
Lu1 -0.00071 0.00026 0.00146
Lu2 -0.00071 -0.00025 0.00144
Lu3 -0.00078 0.00171 -0.00131
Lu4 -0.00077 -0.00171 -0.00133

I11 moved by -0.00134 0.00000 0.01494; energy -264765.247118
F1 0.00042 0.00000 0.00002
F2 -0.00042 0.00000 0.00002
F3 0.00110 0.00001 0.00021
F4 0.00109 -0.00002 0.00021
F5 -0.00168 -0.00082 0.00018
F6 -0.00168 0.00083 0.00018
Cr1 -0.00289 0.01988 0.03014
Cr2 -0.00283 -0.01985 0.03016
Cr3 0.00033 -0.00011 -0.00008
Cr4 0.00042 0.00011 -0.00005
Cr5 0.00028 -0.00052 0.00008
Cr6 0.00034 0.00048 0.00010
I1 0.00012 0.00000 -0.00119
I2 0.00015 -0.00010 -0.00013
I3 -0.00268 -0.00154 -0.00030
I4 0.00013 0.00007 -0.00024
I5 -0.00261 0.00153 -0.00026
I6 -0.00076 0.00000 0.00144
I7 0.00013 -0.00032 0.00090
I8 -0.00059 -0.00275 -0.00066
I9 0.00007 0.00033 0.00086
I10 -0.00057 0.00278 -0.00054
I11 0.00934 0.00001 -0.07467
I12 -0.00094 0.00001 0.01026
I13 -0.00111 0.00033 -0.00011
I14 -0.00112 -0.00031 -0.00008
I15 -0.00006 0.00000 -0.00002
I16 0.00010 0.00000 0.00030
I17 -0.00020 -0.00129 -0.00003
I18 -0.00046 0.00076 -0.00052
I19 -0.00019 0.00129 -0.00003
I20 -0.00047 -0.00076 -0.00051
I21 -0.00004 -0.00001 0.00027
I22 0.00006 -0.00001 0.00037
I23 0.00214 0.00189 0.00199
I24 0.00215 -0.00191 0.00197
Lu1 -0.00087 0.00116 0.00088
Lu2 -0.00086 -0.00115 0.00086
Lu3 0.00233 -0.00030 -0.00101
Lu4 0.00233 0.00029 -0.00103

I12 moved by -0.01390 0.00563 0.00003; energy -264765.247468
F1 0.00028 -0.00002 -0.00011
F2 -0.00028 0.00011 0.00019
F3 0.00140 0.00048 0.00001
F4 0.00145 -0.00043 -0.00001
F5 -0.00129 -0.00055 0.00005
F6 -0.00125 0.00058 0.00001
Cr1 -0.00623 0.00554 -0.00376
Cr2 -0.00901 0.01365 0.01202
Cr3 -0.00036 -0.00002 -0.00053
Cr4 -0.00060 -0.00036 -0.00040
Cr5 -0.00008 -0.00036 -0.00015
Cr6 0.00016 0.00045 -0.00022
I1 0.00030 -0.00003 -0.00129
I2 0.00005 -0.00018 -0.00014
I3 -0.00097 -0.00178 -0.00328
I4 0.00026 0.00008 -0.00025
I5 -0.00216 0.00318 -0.00439
I6 -0.00007 0.00008 0.00125
I7 0.00052 -0.00030 0.00097
I8 0.00073 -0.00021 0.00000
I9 0.00030 0.00031 0.00098
I10 0.00068 -0.00012 0.00064
I11 0.00082 0.00013 0.00074
I12 0.01996 -0.02828 -0.00877
I13 -0.00041 0.00032 -0.00049
I14 -0.00025 -0.00004 -0.00026
I15 -0.00022 0.00033 0.00012
I16 0.00016 0.00004 0.00028
I17 0.00068 0.00195 0.00075
I18 -0.00041 0.00080 -0.00054
I19 0.00075 0.00427 0.00035
I20 -0.00039 -0.00080 -0.00053
I21 -0.00014 -0.00007 0.00037
I22 0.00004 0.00000 0.00028
I23 -0.00155 -0.00263 0.00261
I24 -0.00290 0.00405 0.00394
Lu1 -0.00072 0.00068 0.00116
Lu2 -0.00090 -0.00065 0.00119
Lu3 0.00085 0.00032 -0.00122
Lu4 0.00076 -0.00056 -0.00157

I12 moved by 0.01390 -0.00563 -0.00003; energy -264765.247472
F1 0.00022 0.00001 -0.00010
F2 -0.00022 -0.00010 0.00002
F3 0.00115 0.00054 -0.00010
F4 0.00109 -0.00062 -0.00008
F5 -0.00126 -0.00047 0.00003
F6 -0.00129 0.00046 0.00008
Cr1 0.00609 -0.00609 0.00392
Cr2 0.00904 -0.01274 -0.01152
Cr3 0.00026 0.00048 0.00049
Cr4 0.00068 -0.00011 0.00043
Cr5 0.00012 -0.00033 -0.00014
Cr6 -0.00001 0.00017 -0.00004
I1 -0.00011 0.00004 -0.00113
I2 0.00027 -0.00006 -0.00016
I3 0.00019 0.00245 0.00141
I4 0.00002 0.00009 -0.00029
I5 0.00154 -0.00396 0.00271
I6 -0.00013 -0.00009 0.00117
I7 0.00029 -0.00035 0.00091
I8 -0.00105 0.00043 0.00032
I9 0.00038 0.00037 0.00082
I10 -0.00096 -0.00003 -0.00008
I11 -0.00084 -0.00011 -0.00142
I12 -0.01973 0.02799 0.00782
I13 0.00042 -0.00020 0.00027
I14 0.00026 -0.00003 0.00011
I15 -0.00012 -0.00033 -0.00082
I16 0.00019 -0.00004 0.00043
I17 0.00021 -0.00346 0.00031
I18 -0.00047 0.00074 -0.00052
I19 0.00014 -0.00278 0.00070
I20 -0.00051 -0.00074 -0.00052
I21 -0.00006 0.00005 0.00021
I22 -0.00001 -0.00001 0.00039
I23 0.00146 0.00249 -0.00238
I24 0.00276 -0.00385 -0.00366
Lu1 -0.00085 0.00073 0.00118
Lu2 -0.00066 -0.00076 0.00111
Lu3 0.00070 0.00109 -0.00108
Lu4 0.00082 -0.00086 -0.00077

I12 moved by 0.00134 0.00000 -0.01494; energy -264765.247130
F1 0.00046 0.00000 -0.00007
F2 -0.00008 0.00000 0.00006
F3 0.00176 0.00005 -0.00010
F4 0.00176 -0.00006 -0.00010
F5 -0.00111 -0.00059 0.00009
F6 -0.00110 0.00060 0.00009
Cr1 0.00486 0.02071 -0.03020
Cr2 0.00492 -0.02068 -0.03018
Cr3 -0.00063 -0.00034 -0.00020
Cr4 -0.00054 0.00034 -0.00017
Cr5 0.00012 -0.00036 -0.00017
Cr6 0.00018 0.00033 -0.00015
I1 0.00014 0.00000 -0.00108
I2 0.00038 -0.00005 -0.00009
I3 -0.00201 -0.00126 -0.00211
I4 0.00036 0.00002 -0.00021
I5 -0.00195 0.00125 -0.00207
I6 -0.00028 0.00000 0.00069
I7 0.00036 -0.00031 0.00090
I8 -0.00011 0.00060 0.00079
I9 0.00030 0.00032 0.00086
I10 -0.00009 -0.00057 0.00090
I11 0.00142 0.00001 -0.01084
I12 -0.01037 0.00001 0.07361
I13 -0.00022 0.00011 -0.00021
I14 -0.00023 -0.00010 -0.00019
I15 0.00066 0.00000 -0.00043
I16 0.00018 0.00000 0.00015
I17 0.00048 0.00244 0.00143
I18 -0.00029 0.00078 -0.00054
I19 0.00049 -0.00244 0.00143
I20 -0.00030 -0.00077 -0.00054
I21 -0.00001 -0.00001 0.00029
I22 0.00005 -0.00001 0.00036
I23 0.00168 0.00136 -0.00092
I24 0.00169 -0.00138 -0.00094
Lu1 -0.00164 0.00094 0.00113
Lu2 -0.00163 -0.00093 0.00110
Lu3 0.00019 -0.00021 -0.00118
Lu4 0.00019 0.00021 -0.00120

I12 moved by -0.00134 0.00000 0.01494; energy -264765.247109
F1 0.00005 0.00000 -0.00014
F2 -0.00042 0.00000 0.00015
F3 0.00080 0.00097 0.00002
F4 0.00079 -0.00098 0.00001
F5 -0.00144 -0.00043 0.00000
F6 -0.00144 0.00044 0.00000
Cr1 -0.00521 -0.02257 0.03153
Cr2 -0.00515 0.02260 0.03155
Cr3 0.00055 0.00080 0.00018
Cr4 0.00063 -0.00080 0.00021
Cr5 -0.00008 -0.00032 -0.00013
Cr6 -0.00002 0.00029 -0.00011
I1 0.00006 0.00000 -0.00134
I2 -0.00006 -0.00018 -0.00021
I3 0.00122 0.00193 0.00024
I4 -0.00008 0.00015 -0.00033
I5 0.00128 -0.00195 0.00028
I6 0.00008 0.00000 0.00173
I7 0.00045 -0.00035 0.00098
I8 -0.00022 -0.00043 -0.00043
I9 0.00038 0.00036 0.00094
I10 -0.00020 0.00046 -0.00032
I11 -0.00150 0.00001 0.01041
I12 0.01102 0.00001 -0.07662
I13 0.00025 -0.00001 0.00001
I14 0.00024 0.00002 0.00003
I15 -0.00100 0.00000 -0.00029
I16 0.00017 0.00000 0.00056
I17 0.00041 -0.00403 -0.00037
I18 -0.00059 0.00076 -0.00052
I19 0.00042 0.00403 -0.00037
I20 -0.00060 -0.00076 -0.00052
I21 -0.00019 -0.00001 0.00028
I22 -0.00002 -0.00001 0.00031
I23 -0.00172 -0.00147 0.00111
I24 -0.00171 0.00146 0.00108
Lu1 0.00006 0.00048 0.00121
Lu2 0.00007 -0.00047 0.00119
Lu3 0.00137 0.00162 -0.00114
Lu4 0.00137 -0.00162 -0.00116

I13 moved by 0.00134 0.00000 -0.01494; energy -264765.247286
F1 0.00028 -0.00012 -0.00009
F2 -0.00021 0.00004 0.00012
F3 0.00158 0.00067 -0.00007
F4 0.00133 -0.00056 -0.00007
F5 -0.00113 -0.00041 0.00002
F6 -0.00116 0.00049 0.00003
Cr1 -0.00023 -0.00057 -0.00004
Cr2 -0.00017 0.00058 -0.00034
Cr3 0.00144 0.02246 -0.02875
Cr4 0.00034 -0.00056 -0.00163
Cr5 -0.00028 -0.00064 -0.00010
Cr6 -0.00303 0.00054 -0.00788
I1 0.00019 -0.00014 -0.00126
I2 -0.00304 0.00338 -0.00328
I3 -0.00035 0.00032 -0.00094
I4 0.00022 0.00011 -0.00040
I5 -0.00022 -0.00031 -0.00085
I6 -0.00011 -0.00002 0.00125
I7 0.00043 -0.00033 0.00096
I8 -0.00019 0.00008 0.00006
I9 -0.00002 0.00046 0.00172
I10 0.00137 0.00067 0.00012
I11 0.00083 -0.00030 -0.00035
I12 -0.00017 0.00024 -0.00039
I13 -0.00195 -0.02658 0.05384
I14 -0.00010 0.00058 0.00127
I15 -0.00014 -0.00043 0.00047
I16 0.00004 0.00119 0.00074
I17 0.00021 -0.00109 0.00042
I18 -0.00046 0.00083 -0.00067
I19 0.00059 0.00082 0.00058
I20 0.00376 -0.00221 -0.00120
I21 0.00346 0.00186 -0.00056
I22 -0.00353 -0.00195 -0.00170
I23 -0.00002 0.00022 0.00045
I24 0.00157 0.00083 -0.01130
Lu1 -0.00136 0.00047 0.00106
Lu2 -0.00078 -0.00057 0.00114
Lu3 0.00049 0.00076 -0.00119
Lu4 0.00050 -0.00083 -0.00121

I13 moved by -0.00134 0.00000 0.01494; energy -264765.247289
F1 0.00022 0.00011 -0.00012
F2 -0.00029 -0.00004 0.00009
F3 0.00096 0.00035 -0.00001
F4 0.00120 -0.00048 -0.00002
F5 -0.00143 -0.00061 0.00006
F6 -0.00139 0.00055 0.00006
Cr1 0.00007 -0.00005 0.00029
Cr2 0.00016 0.00011 0.00063
Cr3 -0.00131 -0.02071 0.02752
Cr4 -0.00026 0.00008 0.00167
Cr5 0.00031 -0.00004 -0.00019
Cr6 0.00337 0.00007 0.00772
I1 0.00001 0.00015 -0.00116
I2 0.00333 -0.00354 0.00294
I3 -0.00047 0.00034 -0.00094
I4 0.00006 0.00006 -0.00014
I5 -0.00046 -0.00037 -0.00094
I6 -0.00009 0.00001 0.00118
I7 0.00038 -0.00033 0.00091
I8 -0.00013 0.00015 0.00025
I9 0.00066 0.00022 0.00007
I10 -0.00165 -0.00083 0.00041
I11 -0.00086 0.00032 -0.00031
I12 0.00037 -0.00024 -0.00017
I13 0.00172 0.02527 -0.05282
I14 0.00012 -0.00061 -0.00143
I15 -0.00021 0.00038 -0.00115
I16 0.00031 -0.00113 -0.00007
I17 0.00067 -0.00045 0.00064
I18 -0.00042 0.00071 -0.00039
I19 0.00032 0.00072 0.00047
I20 -0.00472 0.00071 0.00015
I21 -0.00372 -0.00192 0.00113
I22 0.00352 0.00188 0.00234
I23 -0.00002 -0.00032 -0.00025
I24 -0.00153 -0.00071 0.01138
Lu1 -0.00022 0.00094 0.00128
Lu2 -0.00078 -0.00084 0.00116
Lu3 0.00108 0.00065 -0.00112
Lu4 0.00108 -0.00058 -0.00114

I13 moved by 0.00000 -0.01500 0.00000; energy -264765.247292
F1 0.00021 0.00010 -0.00009
F2 -0.00027 0.00012 0.00008
F3 0.00119 0.00051 -0.00001
F4 0.00132 -0.00057 -0.00009
F5 -0.00145 -0.00053 0.00007
F6 -0.00124 0.00045 0.00001
Cr1 0.00039 -0.00024 0.00002
Cr2 -0.00033 0.00083 0.00013
Cr3 -0.00113 -0.02700 0.02098
Cr4 -0.00019 -0.00068 0.00015
Cr5 -0.00033 0.00015 -0.00020
Cr6 0.00301 -0.00652 0.00038
I1 0.00009 0.00006 -0.00123
I2 0.00287 -0.00247 0.00353
I3 -0.00032 0.00029 -0.00089
I4 0.00012 0.00027 -0.00031
I5 -0.00063 -0.00031 -0.00088
I6 -0.00008 0.00010 0.00116
I7 0.00063 -0.00030 0.00092
I8 -0.00015 0.00012 0.00018
I9 0.00028 0.00117 0.00102
I10 -0.00180 -0.00085 0.00088
I11 0.00074 -0.00046 -0.00054
I12 0.00025 -0.00033 -0.00021
I13 0.00086 0.05250 -0.02537
I14 0.00008 -0.00506 -0.00066
I15 -0.00064 -0.00741 0.00241
I16 0.00029 0.00006 0.00094
I17 0.00016 -0.00119 0.00020
I18 -0.00040 0.00078 -0.00050
I19 0.00027 0.00078 0.00054
I20 0.00321 -0.00182 -0.00167
I21 -0.00364 -0.00188 0.00141
I22 -0.00369 -0.00196 -0.00198
I23 -0.00026 -0.00056 0.00034
I24 0.00027 0.00222 -0.00067
Lu1 -0.00051 0.00052 0.00094
Lu2 -0.00091 -0.00075 0.00127
Lu3 0.00053 0.00071 -0.00108
Lu4 0.00119 -0.00082 -0.00119

I13 moved by 0.00000 0.01500 0.00000; energy -264765.247288
F1 0.00029 -0.00011 -0.00012
F2 -0.00024 -0.00011 0.00013
F3 0.00137 0.00051 -0.00007
F4 0.00122 -0.00047 0.00000
F5 -0.00110 -0.00049 0.00001
F6 -0.00131 0.00059 0.00008
Cr1 -0.00056 -0.00039 0.00023
Cr2 0.00029 -0.00015 0.00017
Cr3 0.00127 0.02847 -0.02223
Cr4 0.00028 0.00021 -0.00009
Cr5 0.00035 -0.00084 -0.00010
Cr6 -0.00267 0.00707 -0.00060
I1 0.00011 -0.00005 -0.00119
I2 -0.00257 0.00225 -0.00390
I3 -0.00049 0.00037 -0.00099
I4 0.00016 -0.00010 -0.00022
I5 -0.00005 -0.00037 -0.00091
I6 -0.00012 -0.00010 0.00126
I7 0.00018 -0.00036 0.00096
I8 -0.00016 0.00011 0.00013
I9 0.00037 -0.00048 0.00077
I10 0.00153 0.00069 -0.00035
I11 -0.00076 0.00048 -0.00012
I12 -0.00004 0.00034 -0.00035
I13 -0.00108 -0.05342 0.02651
I14 -0.00007 0.00477 0.00051
I15 0.00031 0.00771 -0.00319
I16 0.00006 -0.00001 -0.00029
I17 0.00072 -0.00035 0.00086
I18 -0.00048 0.00076 -0.00056
I19 0.00063 0.00076 0.00052
I20 -0.00415 0.00029 0.00065
I21 0.00338 0.00183 -0.00081
I22 0.00368 0.00193 0.00261
I23 0.00023 0.00047 -0.00016
I24 -0.00029 -0.00217 0.00082
Lu1 -0.00108 0.00089 0.00140
Lu2 -0.00065 -0.00065 0.00103
Lu3 0.00103 0.00070 -0.00122
Lu4 0.00039 -0.00059 -0.00115

I13 moved by -0.01390 0.00563 0.00003; energy -264765.247162
F1 0.00025 0.00054 -0.00005
F2 -0.00040 -0.00034 0.00011
F3 0.00069 0.00041 0.00036
F4 0.00119 -0.00046 0.00001
F5 -0.00147 -0.00067 0.00024
F6 -0.00146 0.00064 0.00007
Cr1 0.00004 -0.00044 -0.00013
Cr2 0.00063 -0.00011 0.00018
Cr3 -0.00594 0.00951 -0.00708
Cr4 0.00027 0.00020 -0.00010
Cr5 -0.00009 -0.00056 -0.00036
Cr6 -0.04365 0.00552 -0.00751
I1 0.00007 0.00037 -0.00087
I2 -0.00518 0.00328 -0.00494
I3 -0.00057 0.00033 -0.00098
I4 0.00006 -0.00002 -0.00019
I5 -0.00107 -0.00034 -0.00115
I6 -0.00026 -0.00034 0.00152
I7 0.00048 -0.00023 0.00095
I8 -0.00010 0.00014 0.00010
I9 -0.00059 0.00074 0.00150
I10 -0.00341 -0.00273 0.00301
I11 -0.00133 0.00117 0.00066
I12 -0.00028 0.00033 -0.00055
I13 0.06846 -0.01888 0.01412
I14 0.00020 0.00174 0.00006
I15 0.00023 0.00237 -0.00103
I16 0.00099 -0.00010 0.00025
I17 -0.00068 -0.00113 -0.00002
I18 -0.00038 0.00074 -0.00054
I19 0.00033 0.00093 0.00067
I20 -0.00620 0.00176 0.00177
I21 -0.00095 -0.00095 0.00126
I22 -0.00137 -0.00137 -0.00106
I23 -0.00012 -0.00008 -0.00001
I24 -0.00020 -0.00105 0.00181
Lu1 -0.00030 -0.00050 -0.00037
Lu2 -0.00084 -0.00119 0.00110
Lu3 0.00147 0.00098 -0.00148
Lu4 0.00149 -0.00016 -0.00134

I13 moved by 0.01390 -0.00563 -0.00003; energy -264765.247176
F1 0.00025 -0.00054 -0.00016
F2 -0.00011 0.00035 0.00010
F3 0.00185 0.00062 -0.00044
F4 0.00135 -0.00058 -0.00010
F5 -0.00108 -0.00036 -0.00016
F6 -0.00108 0.00040 0.00001
Cr1 -0.00019 -0.00018 0.00039
Cr2 -0.00066 0.00080 0.00011
Cr3 0.00591 -0.00916 0.00711
Cr4 -0.00018 -0.00066 0.00012
Cr5 0.00013 -0.00012 0.00007
Cr6 0.04098 -0.00499 0.00683
I1 0.00013 -0.00036 -0.00155
I2 0.00536 -0.00345 0.00451
I3 -0.00024 0.00033 -0.00089
I4 0.00022 0.00019 -0.00035
I5 0.00038 -0.00034 -0.00065
I6 0.00006 0.00033 0.00089
I7 0.00033 -0.00043 0.00093
I8 -0.00021 0.00009 0.00021
I9 0.00116 -0.00004 0.00029
I10 0.00319 0.00261 -0.00251
I11 0.00136 -0.00120 -0.00138
I12 0.00050 -0.00032 0.00000
I13 -0.06542 0.01902 -0.01385
I14 -0.00019 -0.00181 -0.00021
I15 -0.00056 -0.00238 0.00033
I16 -0.00064 0.00014 0.00044
I17 0.00159 -0.00039 0.00110
I18 -0.00050 0.00080 -0.00051
I19 0.00057 0.00061 0.00038
I20 0.00512 -0.00322 -0.00274
I21 0.00075 0.00093 -0.00069
I22 0.00143 0.00135 0.00173
I23 0.00008 -0.00002 0.00021
I24 0.00017 0.00112 -0.00166
Lu1 -0.00129 0.00190 0.00270
Lu2 -0.00072 -0.00021 0.00120
Lu3 0.00009 0.00043 -0.00082
Lu4 0.00010 -0.00125 -0.00100

I15 moved by -0.01390 0.00563 0.00003; energy -264765.247431
F1 0.00027 -0.00004 -0.00011
F2 -0.00021 -0.00007 0.00013
F3 0.00147 0.00066 -0.00008
F4 0.00136 -0.00062 -0.00005
F5 -0.00109 -0.00039 -0.00001
F6 -0.00127 0.00045 0.00004
Cr1 -0.00072 -0.00064 -0.00038
Cr2 -0.00057 0.00013 -0.00049
Cr3 -0.00754 0.01217 0.01030
Cr4 -0.00578 0.00637 -0.00510
Cr5 0.00026 -0.00038 -0.00047
Cr6 0.00024 0.00011 -0.00031
I1 0.00021 0.00000 -0.00115
I2 -0.00157 -0.00295 -0.00303
I3 -0.00050 0.00017 -0.00093
I4 -0.00329 0.00435 -0.00473
I5 -0.00014 -0.00027 -0.00092
I6 -0.00003 -0.00008 0.00133
I7 0.00046 -0.00042 0.00091
I8 -0.00204 -0.00294 0.00312
I9 0.00037 0.00044 0.00086
I10 -0.00373 0.00494 0.00515
I11 -0.00003 0.00008 -0.00044
I12 0.00006 0.00033 0.00047
I13 0.00042 0.00243 0.00012
I14 0.00004 0.00327 -0.00020
I15 0.02542 -0.02856 -0.00652
I16 0.00087 0.00016 0.00133
I17 -0.00026 -0.00016 -0.00036
I18 -0.00225 0.00186 0.00049
I19 0.00015 0.00071 0.00018
I20 -0.00121 -0.00126 0.00011
I21 -0.00011 0.00003 0.00029
I22 0.00000 -0.00006 0.00041
I23 0.00089 0.00005 -0.00039
I24 0.00081 -0.00009 0.00044
Lu1 -0.00116 0.00054 0.00121
Lu2 -0.00089 -0.00050 0.00122
Lu3 0.00068 0.00099 -0.00129
Lu4 0.00043 -0.00081 -0.00112

I15 moved by 0.01390 -0.00563 -0.00003; energy -264765.247426
F1 0.00023 0.00003 -0.00010
F2 -0.00030 0.00008 0.00008
F3 0.00109 0.00036 0.00000
F4 0.00118 -0.00041 -0.00004
F5 -0.00146 -0.00063 0.00010
F6 -0.00127 0.00059 0.00005
Cr1 0.00056 0.00003 0.00064
Cr2 0.00055 0.00055 0.00079
Cr3 0.00738 -0.01184 -0.01044
Cr4 0.00587 -0.00685 0.00517
Cr5 -0.00023 -0.00030 0.00017
Cr6 -0.00007 0.00051 0.00005
I1 -0.00001 0.00001 -0.00127
I2 0.00185 0.00269 0.00271
I3 -0.00030 0.00049 -0.00094
I4 0.00346 -0.00407 0.00406
I5 -0.00055 -0.00041 -0.00087
I6 -0.00016 0.00008 0.00109
I7 0.00035 -0.00024 0.00097
I8 0.00177 0.00321 -0.00284
I9 0.00032 0.00024 0.00094
I10 0.00360 -0.00525 -0.00476
I11 -0.00001 -0.00006 -0.00023
I12 0.00015 -0.00033 -0.00106
I13 -0.00040 -0.00236 -0.00032
I14 -0.00002 -0.00329 0.00004
I15 -0.02572 0.02869 0.00614
I16 -0.00053 -0.00016 -0.00059
I17 0.00117 -0.00141 0.00146
I18 0.00131 -0.00027 -0.00150
I19 0.00075 0.00082 0.00088
I20 0.00031 -0.00028 -0.00115
I21 -0.00009 -0.00005 0.00028
I22 0.00003 0.00004 0.00026
I23 -0.00091 -0.00013 0.00058
I24 -0.00082 0.00014 -0.00032
Lu1 -0.00043 0.00087 0.00113
Lu2 -0.00069 -0.00091 0.00108
Lu3 0.00088 0.00042 -0.00101
Lu4 0.00115 -0.00060 -0.00122

I15 moved by 0.00134 0.00000 -0.01494; energy -264765.247088
F1 0.00032 0.00000 -0.00007
F2 -0.00023 0.00000 0.00010
F3 0.00145 0.00055 -0.00006
F4 0.00145 -0.00056 -0.00006
F5 -0.00111 -0.00046 -0.00003
F6 -0.00110 0.00047 -0.00003
Cr1 -0.00078 0.00027 0.00017
Cr2 -0.00072 -0.00023 0.00019
Cr3 0.00306 -0.02167 -0.03159
Cr4 0.00315 0.02167 -0.03156
Cr5 -0.00037 -0.00002 -0.00019
Cr6 -0.00031 -0.00001 -0.00017
I1 0.00014 0.00000 -0.00124
I2 -0.00195 -0.00201 -0.00191
I3 -0.00014 0.00050 -0.00099
I4 -0.00196 0.00198 -0.00202
I5 -0.00008 -0.00051 -0.00095
I6 0.00003 0.00000 0.00127
I7 0.00050 -0.00037 0.00099
I8 0.00222 0.00253 -0.00159
I9 0.00044 0.00039 0.00095
I10 0.00224 -0.00250 -0.00148
I11 0.00002 0.00001 -0.00066
I12 0.00061 0.00001 -0.00038
I13 0.00040 0.00291 0.00075
I14 0.00039 -0.00289 0.00077
I15 -0.00939 0.00000 0.08021
I16 0.00113 0.00000 -0.00998
I17 -0.00008 -0.00012 -0.00010
I18 0.00091 0.00008 -0.00087
I19 -0.00007 0.00012 -0.00011
I20 0.00090 -0.00008 -0.00087
I21 -0.00018 -0.00001 0.00007
I22 0.00012 -0.00001 0.00039
I23 0.00005 0.00058 0.00050
I24 0.00006 -0.00059 0.00048
Lu1 -0.00132 0.00072 0.00110
Lu2 -0.00131 -0.00071 0.00108
Lu3 0.00075 0.00065 -0.00104
Lu4 0.00076 -0.00065 -0.00106

I15 moved by -0.00134 0.00000 0.01494; energy -264765.247090
F1 0.00019 0.00000 -0.00015
F2 -0.00027 0.00000 0.00011
F3 0.00110 0.00047 -0.00002
F4 0.00109 -0.00048 -0.00003
F5 -0.00144 -0.00056 0.00012
F6 -0.00144 0.00057 0.00012
Cr1 0.00062 -0.00088 0.00008
Cr2 0.00069 0.00091 0.00010
Cr3 -0.00308 0.02088 0.03044
Cr4 -0.00299 -0.02088 0.03047
Cr5 0.00041 -0.00066 -0.00010
Cr6 0.00047 0.00063 -0.00008
I1 0.00006 0.00000 -0.00118
I2 0.00225 0.00176 0.00160
I3 -0.00067 0.00016 -0.00089
I4 0.00223 -0.00179 0.00149
I5 -0.00060 -0.00017 -0.00085
I6 -0.00023 0.00000 0.00115
I7 0.00031 -0.00028 0.00089
I8 -0.00251 -0.00228 0.00191
I9 0.00025 0.00029 0.00085
I10 -0.00249 0.00231 0.00203
I11 -0.00006 0.00001 0.00000
I12 -0.00041 0.00001 -0.00019
I13 -0.00036 -0.00275 -0.00094
I14 -0.00037 0.00276 -0.00092
I15 0.00886 0.00000 -0.07846
I16 -0.00076 0.00000 0.01047
I17 0.00098 -0.00143 0.00118
I18 -0.00182 0.00147 -0.00018
I19 0.00099 0.00143 0.00117
I20 -0.00183 -0.00147 -0.00018
I21 -0.00002 -0.00001 0.00049
I22 -0.00009 -0.00001 0.00028
I23 -0.00008 -0.00062 -0.00034
I24 -0.00007 0.00061 -0.00037
Lu1 -0.00026 0.00069 0.00124
Lu2 -0.00025 -0.00069 0.00122
Lu3 0.00080 0.00076 -0.00126
Lu4 0.00081 -0.00076 -0.00128

I17 moved by 0.00134 0.00000 -0.01494; energy -264765.247314
F1 0.00026 -0.00017 -0.00018
F2 -0.00101 0.00038 0.00064
F3 0.00134 0.00083 -0.00005
F4 0.00398 -0.00159 -0.00033
F5 -0.00115 -0.00035 0.00009
F6 -0.00027 0.00010 -0.00069
Cr1 0.00020 -0.00066 -0.00171
Cr2 0.00099 0.02092 -0.02740
Cr3 -0.00020 0.00041 -0.00011
Cr4 -0.00016 -0.00045 0.00000
Cr5 -0.00017 -0.00035 -0.00018
Cr6 0.00002 0.00030 -0.00030
I1 0.00014 -0.00005 -0.00110
I2 0.00019 -0.00012 -0.00018
I3 -0.00408 0.00402 -0.00469
I4 0.00015 0.00009 -0.00028
I5 -0.00040 -0.00021 -0.00077
I6 0.00351 0.00320 -0.00084
I7 0.00055 -0.00024 0.00093
I8 -0.00009 0.00040 0.00057
I9 0.00050 0.00035 0.00095
I10 0.00116 0.00095 -0.01079
I11 -0.00016 0.00092 0.00015
I12 0.00010 -0.00050 0.00059
I13 -0.00060 -0.00025 -0.00024
I14 0.00019 -0.00006 -0.00002
I15 -0.00081 0.00070 -0.00102
I16 0.00116 -0.00060 -0.00002
I17 -0.00171 -0.03014 0.04917
I18 -0.00025 0.00080 -0.00056
I19 0.00026 0.00137 0.00190
I20 -0.00035 -0.00078 -0.00050
I21 -0.00011 -0.00001 0.00026
I22 0.00000 -0.00001 0.00032
I23 -0.00003 -0.00002 -0.00004
I24 0.00235 0.00152 -0.00077
Lu1 -0.00099 0.00050 0.00116
Lu2 -0.00192 -0.00006 0.00132
Lu3 -0.00343 0.00061 -0.00319
Lu4 0.00083 -0.00173 -0.00208

I17 moved by -0.00134 0.00000 0.01494; energy -264765.247322
F1 0.00024 0.00016 -0.00003
F2 0.00050 -0.00040 -0.00043
F3 0.00121 0.00019 -0.00003
F4 -0.00143 0.00056 0.00025
F5 -0.00140 -0.00068 0.00000
F6 -0.00235 0.00098 0.00079
Cr1 -0.00035 0.00005 0.00197
Cr2 -0.00121 -0.02151 0.02892
Cr3 0.00010 0.00005 0.00008
Cr4 0.00024 -0.00001 0.00004
Cr5 0.00021 -0.00033 -0.00012
Cr6 0.00014 0.00032 0.00004
I1 0.00006 0.00006 -0.00132
I2 0.00013 -0.00011 -0.00013
I3 0.00333 -0.00343 0.00283
I4 0.00013 0.00008 -0.00026
I5 -0.00029 -0.00048 -0.00103
I6 -0.00363 -0.00316 0.00324
I7 0.00026 -0.00042 0.00095
I8 -0.00022 -0.00018 -0.00025
I9 0.00019 0.00034 0.00085
I10 -0.00149 -0.00117 0.01136
I11 0.00012 -0.00097 -0.00077
I12 0.00010 0.00057 -0.00120
I13 0.00062 0.00035 0.00004
I14 -0.00017 -0.00001 -0.00014
I15 0.00045 -0.00069 0.00028
I16 -0.00083 0.00062 0.00074
I17 0.00303 0.03000 -0.04931
I18 -0.00064 0.00074 -0.00050
I19 0.00064 0.00012 -0.00085
I20 -0.00056 -0.00076 -0.00055
I21 -0.00009 -0.00001 0.00031
I22 0.00004 -0.00001 0.00035
I23 -0.00001 -0.00008 0.00024
I24 -0.00238 -0.00146 0.00092
Lu1 -0.00059 0.00091 0.00119
Lu2 0.00038 -0.00137 0.00097
Lu3 0.00478 0.00075 0.00083
Lu4 0.00075 0.00035 -0.00027

I17 moved by 0.00000 -0.01500 0.00000; energy -264765.247340
F1 0.00028 0.00006 -0.00004
F2 -0.00217 -0.00146 0.00017
F3 0.00121 0.00016 0.00006
F4 0.00241 0.00003 0.00009
F5 -0.00138 -0.00075 0.00004
F6 -0.00389 0.00121 0.00025
Cr1 -0.00026 -0.00026 0.00049
Cr2 -0.00096 -0.02688 0.02162
Cr3 -0.00035 0.00044 0.00000
Cr4 0.00070 -0.00004 -0.00004
Cr5 0.00020 -0.00037 -0.00009
Cr6 0.00011 0.00021 -0.00014
I1 0.00007 0.00006 -0.00124
I2 0.00022 -0.00011 -0.00014
I3 0.00180 -0.00049 0.00218
I4 0.00005 0.00010 -0.00025
I5 -0.00018 -0.00043 -0.00110
I6 -0.00315 -0.00262 0.00344
I7 0.00033 -0.00038 0.00096
I8 -0.00042 -0.00033 0.00038
I9 0.00022 0.00035 0.00087
I10 0.00029 0.00196 -0.00081
I11 0.00011 -0.00007 0.00026
I12 -0.00034 -0.00845 0.00296
I13 -0.00056 -0.00037 -0.00048
I14 -0.00017 -0.00003 -0.00014
I15 0.00019 -0.00075 0.00032
I16 0.00100 -0.00076 -0.00026
I17 0.00280 0.04720 -0.03010
I18 -0.00056 0.00078 -0.00051
I19 0.00106 -0.00491 -0.00005
I20 -0.00054 -0.00074 -0.00053
I21 -0.00007 0.00000 0.00029
I22 0.00005 0.00002 0.00035
I23 -0.00004 -0.00004 0.00016
I24 -0.00226 -0.00102 0.00134
Lu1 -0.00062 0.00099 0.00113
Lu2 -0.00050 -0.00151 0.00062
Lu3 0.00492 -0.00235 -0.00108
Lu4 0.00041 0.00152 -0.00100

I17 moved by 0.00000 0.01500 0.00000; energy -264765.247322
F1 0.00022 -0.00006 -0.00017
F2 0.00169 0.00145 0.00004
F3 0.00133 0.00086 -0.00014
F4 0.00011 -0.00106 -0.00018
F5 -0.00117 -0.00027 0.00004
F6 0.00127 -0.00013 -0.00016
Cr1 0.00010 -0.00035 -0.00026
Cr2 0.00074 0.02662 -0.02016
Cr3 0.00027 0.00003 -0.00003
Cr4 -0.00061 -0.00043 0.00007
Cr5 -0.00016 -0.00032 -0.00021
Cr6 0.00005 0.00041 -0.00012
I1 0.00013 -0.00005 -0.00118
I2 0.00009 -0.00012 -0.00017
I3 -0.00262 0.00118 -0.00405
I4 0.00023 0.00007 -0.00028
I5 -0.00050 -0.00025 -0.00071
I6 0.00301 0.00263 -0.00105
I7 0.00047 -0.00028 0.00092
I8 0.00010 0.00054 -0.00006
I9 0.00046 0.00033 0.00093
I10 -0.00056 -0.00210 0.00135
I11 -0.00015 0.00004 -0.00086
I12 0.00053 0.00815 -0.00346
I13 0.00058 0.00047 0.00027
I14 0.00018 -0.00004 -0.00001
I15 -0.00055 0.00076 -0.00106
I16 -0.00067 0.00077 0.00099
I17 -0.00150 -0.04778 0.02989
I18 -0.00033 0.00076 -0.00055
I19 -0.00017 0.00667 0.00110
I20 -0.00037 -0.00079 -0.00053
I21 -0.00013 -0.00001 0.00028
I22 -0.00001 -0.00004 0.00032
I23 0.00001 -0.00006 0.00004
I24 0.00224 0.00109 -0.00118
Lu1 -0.00095 0.00041 0.00122
Lu2 -0.00102 0.00008 0.00167
Lu3 -0.00355 0.00374 -0.00124
Lu4 0.00118 -0.00291 -0.00135

I17 moved by -0.01390 0.00563 0.00003; energy -264765.247157
F1 0.00009 0.00097 -0.00005
F2 -0.00046 -0.00463 -0.00041
F3 0.00120 0.00022 0.00013
F4 -0.00315 0.00250 0.00221
F5 -0.00137 -0.00069 0.00011
F6 -0.01031 0.00563 0.00050
Cr1 0.00003 0.00017 0.00014
Cr2 -0.00814 0.01095 -0.00883
Cr3 0.00059 -0.00014 -0.00011
Cr4 -0.00041 -0.00059 -0.00022
Cr5 0.00047 -0.00018 -0.00025
Cr6 0.00062 0.00014 -0.00039
I1 0.00004 0.00037 -0.00143
I2 0.00024 -0.00019 -0.00018
I3 -0.00420 0.00573 -0.00912
I4 0.00017 0.00005 -0.00024
I5 -0.00013 -0.00061 -0.00102
I6 -0.00061 -0.00191 0.00293
I7 0.00016 -0.00050 0.00132
I8 -0.00027 -0.00002 0.00010
I9 -0.00001 0.00055 0.00100
I10 -0.00041 -0.00095 0.00210
I11 0.00080 -0.00075 0.00015
I12 0.00053 0.00320 -0.00144
I13 -0.00102 -0.00005 -0.00029
I14 -0.00011 0.00013 0.00006
I15 -0.00083 0.00081 -0.00117
I16 -0.00145 0.00158 0.00178
I17 0.06846 -0.01671 0.01558
I18 -0.00105 0.00066 -0.00041
I19 0.00090 0.00237 0.00063
I20 -0.00053 -0.00070 -0.00044
I21 -0.00006 0.00003 0.00043
I22 0.00005 -0.00010 0.00035
I23 0.00007 -0.00001 0.00006
I24 -0.00348 -0.00301 0.00319
Lu1 -0.00032 0.00013 0.00098
Lu2 0.00280 -0.00384 -0.00054
Lu3 -0.03888 -0.00245 -0.00540
Lu4 0.00000 0.00185 -0.00183

I17 moved by 0.01390 -0.00563 -0.00003; energy -264765.247166
F1 0.00042 -0.00098 -0.00016
F2 -0.00006 0.00467 0.00063
F3 0.00135 0.00080 -0.00021
F4 0.00575 -0.00357 -0.00233
F5 -0.00119 -0.00033 -0.00003
F6 0.00786 -0.00466 -0.00041
Cr1 -0.00019 -0.00079 0.00013
Cr2 0.00800 -0.01019 0.00909
Cr3 -0.00068 0.00059 0.00008
Cr4 0.00047 0.00012 0.00025
Cr5 -0.00043 -0.00051 -0.00005
Cr6 -0.00046 0.00047 0.00013
I1 0.00016 -0.00036 -0.00099
I2 0.00008 -0.00004 -0.00013
I3 0.00352 -0.00512 0.00738
I4 0.00011 0.00011 -0.00029
I5 -0.00056 -0.00007 -0.00078
I6 0.00041 0.00189 -0.00052
I7 0.00065 -0.00016 0.00055
I8 -0.00005 0.00026 0.00021
I9 0.00069 0.00014 0.00080
I10 0.00015 0.00078 -0.00157
I11 -0.00084 0.00073 -0.00079
I12 -0.00035 -0.00320 0.00085
I13 0.00103 0.00015 0.00008
I14 0.00013 -0.00020 -0.00021
I15 0.00046 -0.00079 0.00042
I16 0.00172 -0.00151 -0.00100
I17 -0.07016 0.01487 -0.01495
I18 0.00017 0.00088 -0.00065
I19 0.00001 -0.00083 0.00043
I20 -0.00038 -0.00084 -0.00062
I21 -0.00014 -0.00004 0.00015
I22 -0.00002 0.00008 0.00031
I23 -0.00010 -0.00009 0.00014
I24 0.00338 0.00302 -0.00299
Lu1 -0.00125 0.00129 0.00136
Lu2 -0.00436 0.00246 0.00286
Lu3 0.04308 0.00421 0.00335
Lu4 0.00159 -0.00327 -0.00050

Lu1 moved by 0.00134 0.00000 -0.01494; energy -264765.246636
F1 -0.00333 0.02096 -0.03437
F2 -0.00142 -0.00320 0.00031
F3 0.00431 0.00487 -0.01249
F4 0.00190 -0.00161 -0.00166
F5 -0.00362 0.03691 -0.04524
F6 -0.00099 0.00031 -0.00263
Cr1 0.00075 -0.00106 0.00056
Cr2 0.00077 0.00045 0.00023
Cr3 0.00041 0.00075 -0.00002
Cr4 -0.00001 0.00008 0.00013
Cr5 0.00085 -0.00140 0.00003
Cr6 0.00875 0.00010 0.00190
I1 0.00093 -0.01312 -0.03174
I2 0.00007 0.00035 -0.00133
I3 -0.00124 0.00017 -0.00106
I4 -0.00014 0.00002 -0.00040
I5 -0.00265 0.00116 -0.00022
I6 -0.00057 -0.00109 -0.00045
I7 0.00034 -0.00039 0.00031
I8 -0.00012 0.00019 0.00011
I9 0.00120 -0.02175 -0.03206
I10 -0.00058 -0.00010 0.00036
I11 -0.00010 0.00024 -0.00006
I12 0.00012 0.00009 -0.00025
I13 -0.00179 -0.00020 -0.00032
I14 0.00001 -0.00017 -0.00009
I15 -0.00009 0.00001 -0.00038
I16 0.00015 -0.00028 0.00047
I17 0.00016 -0.00083 0.00051
I18 -0.00100 0.00098 -0.00148
I19 -0.00194 0.00131 0.00059
I20 -0.00156 -0.00045 -0.00226
I21 -0.00036 0.00042 0.00030
I22 -0.00052 0.00071 0.00027
I23 -0.00029 -0.00011 0.00007
I24 -0.00039 -0.00005 0.00004
Lu1 -0.03247 -0.04981 0.13649
Lu2 -0.00064 0.01093 0.02329
Lu3 0.00204 0.00229 0.00037
Lu4 0.03306 0.01232 0.00217

Lu1 moved by -0.00134 0.00000 0.01494; energy -264765.246668
F1 0.00372 -0.01957 0.03393
F2 0.00093 0.00318 -0.00009
F3 -0.00094 -0.00377 0.01259
F4 0.00064 0.00059 0.00158
F5 0.00047 -0.04091 0.04698
F6 -0.00156 0.00073 0.00273
Cr1 -0.00094 0.00045 -0.00031
Cr2 -0.00081 0.00024 0.00006
Cr3 -0.00048 -0.00028 -0.00002
Cr4 0.00010 -0.00054 -0.00009
Cr5 -0.00082 0.00071 -0.00032
Cr6 -0.00852 0.00051 -0.00212
I1 -0.00066 0.01437 0.03069
I2 0.00022 -0.00058 0.00101
I3 0.00044 0.00048 -0.00082
I4 0.00041 0.00015 -0.00014
I5 0.00201 -0.00182 -0.00156
I6 0.00038 0.00108 0.00287
I7 0.00047 -0.00027 0.00157
I8 -0.00020 0.00004 0.00020
I9 -0.00021 0.02104 0.03225
I10 0.00030 -0.00007 0.00018
I11 0.00007 -0.00022 -0.00061
I12 0.00008 -0.00008 -0.00032
I13 0.00182 0.00031 0.00012
I14 0.00001 0.00009 -0.00006
I15 -0.00025 -0.00001 -0.00034
I16 0.00020 0.00028 0.00025
I17 0.00072 -0.00071 0.00055
I18 0.00012 0.00056 0.00043
I19 0.00284 0.00023 0.00047
I20 0.00018 -0.00105 0.00118
I21 0.00015 -0.00043 0.00027
I22 0.00056 -0.00074 0.00039
I23 0.00026 0.00000 0.00013
I24 0.00037 0.00013 0.00012
Lu1 0.03091 0.05293 -0.13515
Lu2 -0.00093 -0.01251 -0.02111
Lu3 -0.00047 -0.00087 -0.00268
Lu4 -0.03157 -0.01365 -0.00481

Lu1 moved by 0.00000 -0.01500 0.00000; energy -264765.246003
F1 0.01142 -0.06503 0.04841
F2 0.00152 0.00751 -0.00029
F3 -0.02016 -0.01769 0.00032
F4 -0.00382 0.00643 0.00206
F5 0.00518 -0.05220 0.03765
F6 -0.00547 0.00808 0.00386
Cr1 -0.00155 0.00042 0.00056
Cr2 0.00130 0.00056 0.00044
Cr3 0.00035 0.00024 -0.00028
Cr4 -0.00147 0.00012 0.00012
Cr5 -0.00167 -0.00356 0.00064
Cr6 0.00758 0.00023 0.00158
I1 0.00116 -0.01584 -0.01604
I2 -0.00015 0.00096 -0.00012
I3 -0.00107 0.00064 -0.00136
I4 0.00043 0.00010 -0.00001
I5 0.00177 -0.00150 -0.00337
I6 0.00085 0.00367 0.00212
I7 0.00231 0.00272 -0.00180
I8 0.00041 0.00008 0.00017
I9 0.00031 -0.01916 -0.02070
I10 -0.00037 -0.00035 0.00036
I11 0.00020 -0.00032 -0.00076
I12 0.00006 -0.00003 -0.00006
I13 -0.00134 -0.00013 -0.00046
I14 0.00055 -0.00009 -0.00017
I15 -0.00037 -0.00005 -0.00037
I16 -0.00004 -0.00024 0.00039
I17 -0.00007 -0.00048 0.00027
I18 0.00319 0.00296 -0.00124
I19 0.00417 -0.00003 0.00021
I20 0.00422 -0.00374 -0.00004
I21 0.00019 0.00030 0.00124
I22 0.00018 0.00096 -0.00066
I23 0.00052 -0.00017 0.00002
I24 -0.00031 0.00004 -0.00001
Lu1 0.03434 0.22321 -0.04722
Lu2 -0.00341 -0.05072 -0.01082
Lu3 0.00493 -0.01148 -0.00235
Lu4 -0.04591 -0.01646 0.00770

Lu1 moved by 0.00000 0.01500 0.00000; energy -264765.246002
F1 -0.01173 0.07184 -0.05260
F2 -0.00202 -0.00755 0.00050
F3 0.02282 0.01902 -0.00023
F4 0.00639 -0.00752 -0.00216
F5 -0.00888 0.04750 -0.03407
F6 0.00296 -0.00709 -0.00379
Cr1 0.00140 -0.00104 -0.00031
Cr2 -0.00135 0.00012 -0.00015
Cr3 -0.00044 0.00023 0.00025
Cr4 0.00156 -0.00059 -0.00009
Cr5 0.00172 0.00289 -0.00095
Cr6 -0.00742 0.00042 -0.00181
I1 -0.00096 0.01639 0.01436
I2 0.00043 -0.00119 -0.00019
I3 0.00028 0.00001 -0.00052
I4 -0.00017 0.00005 -0.00053
I5 -0.00242 0.00081 0.00158
I6 -0.00103 -0.00368 0.00030
I7 -0.00153 -0.00341 0.00370
I8 -0.00072 0.00015 0.00014
I9 0.00055 0.01934 0.02157
I10 0.00010 0.00018 0.00017
I11 -0.00023 0.00034 0.00010
I12 0.00014 0.00005 -0.00051
I13 0.00139 0.00024 0.00026
I14 -0.00055 0.00001 0.00001
I15 0.00002 0.00005 -0.00035
I16 0.00038 0.00025 0.00032
I17 0.00096 -0.00106 0.00078
I18 -0.00413 -0.00147 0.00019
I19 -0.00327 0.00156 0.00085
I20 -0.00542 0.00235 -0.00105
I21 -0.00039 -0.00032 -0.00065
I22 -0.00014 -0.00099 0.00132
I23 -0.00056 0.00007 0.00018
I24 0.00030 0.00003 0.00016
Lu1 -0.03372 -0.22613 0.04997
Lu2 0.00188 0.04998 0.01320
Lu3 -0.00342 0.01293 0.00007
Lu4 0.04721 0.01523 -0.01002

Lu1 moved by -0.01390 0.00563 0.00003; energy -264765.246369
F1 -0.01604 0.03944 -0.02681
F2 -0.00173 0.00502 -0.00165
F3 -0.08619 0.00273 -0.01821
F4 0.00157 -0.00333 -0.00105
F5 -0.02241 0.00472 -0.00262
F6 -0.00107 -0.00188 -0.00160
Cr1 -0.00228 0.00027 0.00049
Cr2 -0.00147 0.00127 0.00063
Cr3 -0.00221 -0.00024 0.00052
Cr4 -0.00068 -0.00131 0.00039
Cr5 0.00064 0.00213 0.00035
Cr6 -0.00358 0.00763 0.00670
I1 -0.00408 0.00494 0.00293
I2 0.00125 -0.00085 -0.00043
I3 0.00037 0.00078 -0.00122
I4 0.00088 -0.00070 -0.00066
I5 0.00122 -0.00079 -0.00285
I6 -0.00006 0.00219 0.00203
I7 -0.00082 -0.00180 0.00218
I8 0.00018 -0.00009 -0.00001
I9 -0.00331 0.01211 0.01493
I10 0.00062 -0.00035 0.00002
I11 -0.00031 -0.00033 -0.00012
I12 0.00009 -0.00021 -0.00117
I13 0.00114 0.00038 -0.00044
I14 -0.00030 0.00010 -0.00005
I15 -0.00033 0.00034 -0.00087
I16 0.00002 0.00041 0.00030
I17 0.00116 -0.00073 0.00048
I18 -0.00275 -0.00042 -0.00030
I19 0.00273 0.00083 -0.00009
I20 -0.04026 -0.00350 -0.00790
I21 -0.00019 0.00001 -0.00060
I22 -0.00026 -0.00181 -0.00076
I23 0.00062 0.00036 -0.00006
I24 0.00069 0.00027 -0.00012
Lu1 0.17041 -0.05156 0.00681
Lu2 0.00815 0.02057 0.00646
Lu3 -0.00061 0.00142 0.00049
Lu4 -0.00081 -0.03802 0.02389

Lu1 moved by 0.01390 -0.00563 -0.00003; energy -264765.246351
F1 0.01712 -0.03823 0.02593
F2 0.00121 -0.00502 0.00185
F3 0.08207 -0.00381 0.01765
F4 0.00095 0.00228 0.00095
F5 0.01991 -0.00539 0.00226
F6 -0.00150 0.00295 0.00170
Cr1 0.00212 -0.00090 -0.00023
Cr2 0.00144 -0.00057 -0.00033
Cr3 0.00213 0.00070 -0.00056
Cr4 0.00076 0.00085 -0.00036
Cr5 -0.00061 -0.00283 -0.00064
Cr6 0.00376 -0.00709 -0.00706
I1 0.00429 -0.00495 -0.00541
I2 -0.00095 0.00063 0.00013
I3 -0.00118 -0.00013 -0.00065
I4 -0.00061 0.00087 0.00011
I5 -0.00189 0.00013 0.00104
I6 -0.00015 -0.00219 0.00038
I7 0.00164 0.00115 -0.00031
I8 -0.00049 0.00032 0.00032
I9 0.00383 -0.01151 -0.01332
I10 -0.00090 0.00018 0.00052
I11 0.00027 0.00034 -0.00054
I12 0.00012 0.00022 0.00059
I13 -0.00109 -0.00029 0.00024
I14 0.00032 -0.00017 -0.00010
I15 -0.00002 -0.00035 0.00015
I16 0.00033 -0.00041 0.00041
I17 -0.00028 -0.00081 0.00058
I18 0.00188 0.00196 -0.00076
I19 -0.00184 0.00072 0.00114
I20 0.04216 0.00206 0.00719
I21 -0.00001 -0.00001 0.00120
I22 0.00028 0.00180 0.00142
I23 -0.00066 -0.00046 0.00026
I24 -0.00072 -0.00019 0.00026
Lu1 -0.16892 0.05384 -0.00296
Lu2 -0.00964 -0.02212 -0.00418
Lu3 0.00221 0.00000 -0.00278
Lu4 0.00266 0.03642 -0.02613
```

The force constants are Φ(iα, jβ) = −ΔF(jβ)/Δu(iα), with the forces at rest taken off. In the first cell the force on F1 changes by -0.04392 eV/Å along its shift, so its spring that way is 0.04392/0.015 = 2.928 eV/Å² from this one sense. The two senses are averaged, and symmetry supplies the other atoms.

An exact Φ is symmetric, and each row sums to zero over the atoms, since moving the whole crystal costs nothing. The raw one is asymmetric by 0.00027 eV/Å² in root mean square and 0.0054 at most, and its sums miss zero by up to 0.00032. Both faults were taken out. That repair, weighted by the masses and applied to a mode's eigenvector, measures the mode's noise, which is taken as no less than the root-mean-square asymmetry divided by the mode's mean mass, weighted by the squared displacements. For the lowest mode its size is 5.64e-06 eV/Å²/amu, which is worth 521.47 × √5.64e-06 = 1.2 cm⁻¹. A mode whose frequency is under its own noise can't be told from zero.

Each site's own block of Φ gives the springs that hold it when all other atoms stand still, and the frequencies at which it would rattle alone:

| Site | Atoms | Principal springs (eV/Å²) | Lone frequencies (cm⁻¹) |
| --- | --- | --- | --- |
| F1 | 2 | 1.33 6.28 11.51 | 138 300 406 |
| F3 | 4 | 1.38 8.96 10.04 | 141 358 379 |
| Cr1 | 4 | 7.93 8.42 9.00 | 204 210 217 |
| Cr3 | 2 | 8.43 8.53 9.17 | 210 211 219 |
| I1 | 2 | 1.44 3.53 6.17 | 56 87 115 |
| I2 | 4 | 1.64 5.49 5.87 | 59 108 112 |
| I3 | 4 | 1.20 4.99 5.09 | 51 103 104 |
| I11 | 2 | 1.77 5.01 5.08 | 62 104 104 |
| I12 | 2 | 1.33 4.99 5.07 | 53 103 104 |
| I13 | 4 | 1.81 4.80 5.36 | 62 101 107 |
| I15 | 2 | 1.78 5.08 5.33 | 62 104 107 |
| I17 | 4 | 1.22 5.01 5.30 | 51 104 107 |
| Lu1 | 4 | 7.59 11.81 17.71 | 109 135 166 |

### The modes

Dividing Φ by the square roots of the two masses gives the dynamical matrix, whose eigenvalues are the squared frequencies. Three are the crystal's rigid translations, which leaves 117 optical modes. The matrix was first split by the point group's representations, so that each mode has a label however close two frequencies lie. By symmetry the optical modes are 32Ag + 28Bg, allowed in Raman spectra alone; 26Au + 31Bu, allowed in infrared spectra alone.

For the highest mode the eigenvalue is 0.7374 eV/Å²/amu, and 521.47 × √0.7374 = 447.8 cm⁻¹. These are transverse frequencies, without the field of a long polar wave. The number of atoms that take part is the inverse of the sum of the squares of their shares of the kinetic energy.

| Mode | cm⁻¹ | THz | Symmetry | Allowed in | Atoms taking part | Kinetic energy and motion |
| --- | --- | --- | --- | --- | --- | --- |
| 1 | 19.7 | 0.59 | Bg | Raman | 16.5 | I 93% |
| 2 | 21.5 | 0.65 | Au | infrared | 17.8 | I 76%, Lu 19% |
| 3 | 22.9 | 0.69 | Bu | infrared | 24.4 | I 64%, Lu 28% |
| 4 | 24.2 | 0.72 | Ag | Raman | 25.5 | I 70%, Lu 23% |
| 5 | 26.1 | 0.78 | Bu | infrared | 13.4 | I 95% |
| 6 | 28.6 | 0.86 | Bg | Raman | 22.4 | I 82% |
| 7 | 29.6 | 0.89 | Au | infrared | 18.8 | I 54%, Lu 38% |
| 8 | 33.3 | 1.00 | Ag | Raman | 15.5 | I 83% |
| 9 | 33.8 | 1.01 | Au | infrared | 12.5 | I 49%, Lu 43% |
| 10 | 36.9 | 1.11 | Bg | Raman | 18.3 | I 85% |
| 11 | 38.8 | 1.16 | Ag | Raman | 18.2 | I 93% |
| 12 | 40.5 | 1.21 | Bg | Raman | 20.0 | I 78%, Lu 19% |
| 13 | 41.2 | 1.24 | Bu | infrared | 22.9 | I 58%, Lu 32% |
| 14 | 41.2 | 1.24 | Au | infrared | 15.8 | I 50%, Lu 43% |
| 15 | 44.3 | 1.33 | Bu | infrared | 16.1 | I 96% |
| 16 | 45.1 | 1.35 | Au | infrared | 7.5 | I 81% |
| 17 | 45.9 | 1.38 | Ag | Raman | 17.6 | I 89% |
| 18 | 46.0 | 1.38 | Bg | Raman | 22.0 | I 69%, Lu 27% |
| 19 | 47.2 | 1.42 | Ag | Raman | 17.5 | I 94% |
| 20 | 50.2 | 1.50 | Bg | Raman | 18.3 | I 69%, Lu 27% |
| 21 | 50.3 | 1.51 | Bu | infrared | 12.5 | I 95% |
| 22 | 52.8 | 1.58 | Ag | Raman | 8.6 | I 94% |
| 23 | 52.9 | 1.58 | Bu | infrared | 15.0 | I 92% |
| 24 | 55.1 | 1.65 | Ag | Raman | 6.7 | I 99% |
| 25 | 57.8 | 1.73 | Bu | infrared | 10.2 | I 89% |
| 26 | 57.9 | 1.74 | Au | infrared | 19.2 | I 91% |
| 27 | 59.5 | 1.78 | Bg | Raman | 21.1 | I 77%, Lu 16% |
| 28 | 60.4 | 1.81 | Bu | infrared | 14.3 | I 95% |
| 29 | 61.8 | 1.85 | Ag | Raman | 11.3 | I 91% |
| 30 | 62.5 | 1.87 | Bu | infrared | 13.5 | I 92% |
| 31 | 64.0 | 1.92 | Ag | Raman | 22.1 | I 83% |
| 32 | 65.5 | 1.96 | Bg | Raman | 23.3 | I 88% |
| 33 | 65.9 | 1.97 | Au | infrared | 16.8 | I 89% |
| 34 | 66.6 | 2.00 | Bu | infrared | 14.3 | I 98% |
| 35 | 70.4 | 2.11 | Ag | Raman | 14.0 | I 97% |
| 36 | 70.7 | 2.12 | Au | infrared | 18.4 | I 80% |
| 37 | 76.4 | 2.29 | Au | infrared | 17.8 | I 92% |
| 38 | 77.5 | 2.32 | Ag | Raman | 18.2 | I 68%, Lu 24% |
| 39 | 77.8 | 2.33 | Bu | infrared | 16.4 | I 96% |
| 40 | 78.1 | 2.34 | Bg | Raman | 18.7 | I 85% |
| 41 | 82.7 | 2.48 | Ag | Raman | 16.3 | I 90% |
| 42 | 84.9 | 2.55 | Bg | Raman | 22.7 | I 87% |
| 43 | 85.5 | 2.56 | Bu | infrared | 23.6 | I 78% |
| 44 | 86.5 | 2.59 | Au | infrared | 22.8 | I 92% |
| 45 | 86.7 | 2.60 | Ag | Raman | 16.8 | I 92% |
| 46 | 90.0 | 2.70 | Bg | Raman | 21.9 | I 84% |
| 47 | 90.9 | 2.73 | Bu | infrared | 21.3 | I 78% |
| 48 | 91.8 | 2.75 | Bg | Raman | 9.3 | I 77% |
| 49 | 92.7 | 2.78 | Au | infrared | 8.4 | I 92% |
| 50 | 93.7 | 2.81 | Ag | Raman | 13.9 | I 89% |
| 51 | 94.2 | 2.82 | Bu | infrared | 23.8 | I 63%, Lu 26% |
| 52 | 97.5 | 2.92 | Bg | Raman | 10.5 | I 97% |
| 53 | 98.5 | 2.95 | Au | infrared | 14.2 | I 98% |
| 54 | 98.5 | 2.95 | Bg | Raman | 11.4 | I 99% |
| 55 | 98.6 | 2.96 | Ag | Raman | 18.8 | I 91% |
| 56 | 99.5 | 2.98 | Au | infrared | 8.5 | I 99% |
| 57 | 99.8 | 2.99 | Bu | infrared | 13.4 | I 98% |
| 58 | 102.7 | 3.08 | Bg | Raman | 15.5 | I 90% |
| 59 | 103.3 | 3.10 | Ag | Raman | 19.9 | I 91% |
| 60 | 105.3 | 3.16 | Au | infrared | 11.8 | I 99% |
| 61 | 106.2 | 3.18 | Bu | infrared | 16.5 | I 99% |
| 62 | 106.2 | 3.18 | Ag | Raman | 16.1 | I 70%, F 28% |
| 63 | 106.4 | 3.19 | Bu | infrared | 16.4 | I 98% |
| 64 | 106.4 | 3.19 | Ag | Raman | 19.6 | I 90% |
| 65 | 107.3 | 3.22 | Bg | Raman | 11.9 | I 65%, Lu 27% |
| 66 | 111.9 | 3.36 | Bg | Raman | 16.5 | I 55%, F 41% |
| 67 | 112.5 | 3.37 | Ag | Raman | 15.8 | I 65%, F 34% |
| 68 | 113.4 | 3.40 | Bu | infrared | 13.4 | I 79%, Lu 18% |
| 69 | 115.2 | 3.45 | Bu | infrared | 15.5 | I 99% |
| 70 | 115.3 | 3.46 | Au | infrared | 17.3 | I 100% |
| 71 | 116.3 | 3.49 | Au | infrared | 15.5 | I 94% |
| 72 | 117.2 | 3.51 | Ag | Raman | 11.8 | I 99% |
| 73 | 117.3 | 3.52 | Ag | Raman | 24.2 | I 88% |
| 74 | 118.1 | 3.54 | Bg | Raman | 23.5 | I 81%, F 16% |
| 75 | 119.3 | 3.58 | Au | infrared | 15.9 | I 70%, Lu 29% |
| 76 | 124.5 | 3.73 | Bu | infrared | 12.6 | I 70%, F 15%, Lu 15% |
| 77 | 125.9 | 3.77 | Ag | Raman | 11.4 | I 60%, F 29% |
| 78 | 127.0 | 3.81 | Bg | Raman | 12.0 | I 54%, Lu 38% |
| 79 | 129.4 | 3.88 | Au | infrared | 12.3 | I 63%, Lu 34% |
| 80 | 138.0 | 4.14 | Bu | infrared | 14.3 | I 44%, Lu 35%, F 20% |
| 81 | 140.4 | 4.21 | Ag | Raman | 8.6 | F 40%, I 34%, Lu 26% |
| 82 | 143.8 | 4.31 | Bu | infrared | 3.6 | F 78% |
| 83 | 144.1 | 4.32 | Ag | Raman | 9.0 | Lu 60%, I 21%, F 19% |
| 84 | 156.3 | 4.69 | Bg | Raman | 5.9 | Lu 81% |
| 85 | 166.0 | 4.98 | Ag | Raman | 6.9 | Lu 73%, F 18% |
| 86 | 168.1 | 5.04 | Au | infrared | 4.9 | F 90% |
| 87 | 181.2 | 5.43 | Bu | infrared | 7.8 | F 73%, Lu 20% |
| 88 | 210.0 | 6.29 | Au | infrared | 8.1 | Cr 85% |
| 89 | 210.3 | 6.31 | Bg | Raman | 6.8 | Cr 85% |
| 90 | 214.0 | 6.42 | Bu | infrared | 7.3 | Cr 83% |
| 91 | 215.8 | 6.47 | Au | infrared | 6.2 | Cr 86% |
| 92 | 216.3 | 6.49 | Bg | Raman | 5.5 | Cr 86% |
| 93 | 217.1 | 6.51 | Ag | Raman | 7.3 | Cr 86% |
| 94 | 219.5 | 6.58 | Bg | Raman | 8.0 | Cr 84%, I 16% |
| 95 | 222.1 | 6.66 | Bg | Raman | 7.2 | Cr 87% |
| 96 | 225.4 | 6.76 | Au | infrared | 6.6 | Cr 85% |
| 97 | 226.3 | 6.78 | Au | infrared | 7.5 | Cr 87% |
| 98 | 228.4 | 6.85 | Bu | infrared | 6.3 | Cr 85% |
| 99 | 229.6 | 6.88 | Ag | Raman | 6.8 | Cr 87% |
| 100 | 231.8 | 6.95 | Bu | infrared | 5.9 | Cr 87% |
| 101 | 232.9 | 6.98 | Ag | Raman | 5.7 | Cr 88% |
| 102 | 236.2 | 7.08 | Bu | infrared | 3.6 | Cr 87% |
| 103 | 239.0 | 7.17 | Bg | Raman | 4.9 | Cr 87% |
| 104 | 240.1 | 7.20 | Ag | Raman | 6.0 | Cr 86% |
| 105 | 246.2 | 7.38 | Bu | infrared | 7.7 | Cr 87% |
| 106 | 309.6 | 9.28 | Bu | infrared | 3.5 | F 96% |
| 107 | 317.8 | 9.53 | Ag | Raman | 2.9 | F 85%; stretches Lu–F |
| 108 | 327.0 | 9.80 | Au | infrared | 6.1 | F 87%; stretches Lu–F |
| 109 | 337.0 | 10.10 | Bg | Raman | 4.6 | F 96%; stretches Lu–F |
| 110 | 343.1 | 10.29 | Ag | Raman | 4.5 | F 99%; stretches Lu–F |
| 111 | 347.1 | 10.41 | Bu | infrared | 7.5 | F 82%, Lu 17%; stretches Lu–F |
| 112 | 353.3 | 10.59 | Au | infrared | 6.9 | F 93%; stretches Lu–F |
| 113 | 410.3 | 12.30 | Bu | infrared | 4.7 | F 92%; stretches Lu–F |
| 114 | 420.2 | 12.60 | Bg | Raman | 4.3 | F 93%; stretches Lu–F |
| 115 | 432.4 | 12.96 | Ag | Raman | 4.4 | F 96%; stretches Lu–F |
| 116 | 435.1 | 13.04 | Bg | Raman | 6.1 | F 98%; stretches Lu–F |
| 117 | 447.8 | 13.42 | Au | infrared | 4.8 | F 97%; stretches Lu–F |

The eigenvectors of the lowest and highest modes follow, weighted by mass and of unit length, with one partner of any degenerate set:

| Atom | 20 cm⁻¹ (Bg) | 22 cm⁻¹ (Au) | 23 cm⁻¹ (Bu) | 435 cm⁻¹ (Bg) | 448 cm⁻¹ (Au) |
| --- | --- | --- | --- | --- | --- |
| F1 | 0.000 0.003 0.000 | 0.000 0.057 0.000 | 0.023 0.000 0.084 | 0.000 0.366 0.000 | 0.000 -0.538 0.000 |
| F2 | 0.000 -0.003 0.000 | 0.000 0.057 0.000 | 0.023 0.000 0.084 | 0.000 -0.366 0.000 | 0.000 -0.538 0.000 |
| F3 | 0.006 -0.004 -0.010 | -0.007 0.027 -0.068 | 0.033 0.000 0.083 | -0.272 0.195 -0.259 | 0.235 0.176 -0.109 |
| F4 | -0.006 -0.004 0.010 | 0.007 0.027 0.068 | 0.033 0.000 0.083 | 0.272 0.195 0.259 | -0.235 0.176 0.109 |
| F5 | -0.006 0.004 0.010 | -0.007 0.027 -0.068 | 0.033 0.000 0.083 | 0.272 -0.195 0.259 | 0.235 0.176 -0.109 |
| F6 | 0.006 0.004 -0.010 | 0.007 0.027 0.068 | 0.033 0.000 0.083 | -0.272 -0.195 -0.259 | -0.235 0.176 0.109 |
| Cr1 | 0.017 0.005 -0.081 | -0.020 -0.006 -0.067 | -0.018 0.002 -0.040 | 0.005 -0.004 -0.002 | 0.006 -0.009 -0.003 |
| Cr2 | -0.017 0.005 0.081 | 0.020 -0.006 0.067 | -0.018 -0.002 -0.040 | -0.005 -0.004 0.002 | -0.006 -0.009 0.003 |
| Cr3 | -0.021 0.000 0.085 | 0.000 -0.044 0.000 | -0.038 0.000 -0.116 | -0.002 0.000 0.000 | 0.000 0.003 0.000 |
| Cr4 | 0.021 0.000 -0.085 | 0.000 -0.044 0.000 | -0.038 0.000 -0.116 | 0.002 0.000 0.000 | 0.000 0.003 0.000 |
| Cr5 | 0.017 -0.005 -0.081 | 0.020 -0.006 0.067 | -0.018 -0.002 -0.040 | 0.005 0.004 -0.002 | -0.006 -0.009 0.003 |
| Cr6 | -0.017 -0.005 0.081 | -0.020 -0.006 -0.067 | -0.018 0.002 -0.040 | -0.005 0.004 0.002 | 0.006 -0.009 -0.003 |
| I1 | 0.000 0.091 0.000 | 0.000 -0.090 0.000 | 0.052 0.000 0.205 | 0.000 0.011 0.000 | 0.000 -0.018 0.000 |
| I2 | -0.048 0.113 0.234 | 0.033 -0.133 -0.202 | -0.071 -0.037 -0.111 | 0.000 0.000 0.000 | 0.000 0.001 0.000 |
| I3 | -0.017 -0.003 0.085 | 0.033 0.015 0.139 | -0.054 -0.042 0.136 | 0.004 0.005 -0.005 | 0.006 0.007 -0.007 |
| I4 | 0.048 0.113 -0.234 | -0.033 -0.133 0.202 | -0.071 0.037 -0.111 | 0.000 0.000 0.000 | 0.000 0.001 0.000 |
| I5 | 0.017 -0.003 -0.085 | -0.033 0.015 -0.139 | -0.054 0.042 0.136 | -0.004 0.005 0.005 | -0.006 0.007 0.007 |
| I6 | 0.000 -0.091 0.000 | 0.000 -0.090 0.000 | 0.052 0.000 0.205 | 0.000 -0.011 0.000 | 0.000 -0.018 0.000 |
| I7 | 0.017 0.003 -0.085 | 0.033 0.015 0.139 | -0.054 -0.042 0.136 | -0.004 -0.005 0.005 | 0.006 0.007 -0.007 |
| I8 | 0.048 -0.113 -0.234 | 0.033 -0.133 -0.202 | -0.071 -0.037 -0.111 | 0.000 0.000 0.000 | 0.000 0.001 0.000 |
| I9 | -0.017 0.003 0.085 | -0.033 0.015 -0.139 | -0.054 0.042 0.136 | 0.004 -0.005 -0.005 | -0.006 0.007 0.007 |
| I10 | -0.048 -0.113 0.234 | -0.033 -0.133 0.202 | -0.071 0.037 -0.111 | 0.000 0.000 0.000 | 0.000 0.001 0.000 |
| I11 | 0.000 -0.114 0.000 | 0.000 -0.112 0.000 | -0.175 0.000 -0.077 | 0.000 0.002 0.000 | 0.000 0.003 0.000 |
| I12 | 0.000 0.137 0.000 | 0.000 0.100 0.000 | 0.075 0.000 -0.047 | 0.000 0.000 0.000 | 0.000 0.001 0.000 |
| I13 | -0.040 0.056 0.185 | -0.049 -0.055 -0.014 | -0.014 -0.025 -0.205 | 0.001 0.000 0.000 | -0.001 -0.001 0.000 |
| I14 | 0.040 0.056 -0.185 | 0.049 -0.055 0.014 | -0.014 0.025 -0.205 | -0.001 0.000 0.000 | 0.001 -0.001 0.000 |
| I15 | 0.000 0.113 0.000 | 0.000 -0.064 0.000 | -0.076 0.000 -0.179 | 0.000 0.000 0.000 | 0.000 -0.001 0.000 |
| I16 | 0.000 -0.113 0.000 | 0.000 -0.064 0.000 | -0.076 0.000 -0.179 | 0.000 0.000 0.000 | 0.000 -0.001 0.000 |
| I17 | -0.035 0.155 0.256 | 0.017 0.151 0.255 | 0.097 -0.016 -0.045 | 0.007 0.003 0.001 | 0.013 0.003 -0.002 |
| I18 | 0.035 -0.155 -0.256 | 0.017 0.151 0.255 | 0.097 -0.016 -0.045 | -0.007 -0.003 -0.001 | 0.013 0.003 -0.002 |
| I19 | 0.035 0.155 -0.256 | -0.017 0.151 -0.255 | 0.097 0.016 -0.045 | -0.007 0.003 -0.001 | -0.013 0.003 0.002 |
| I20 | -0.035 -0.155 0.256 | -0.017 0.151 -0.255 | 0.097 0.016 -0.045 | 0.007 -0.003 0.001 | -0.013 0.003 0.002 |
| I21 | 0.000 -0.137 0.000 | 0.000 0.100 0.000 | 0.075 0.000 -0.047 | 0.000 0.000 0.000 | 0.000 0.001 0.000 |
| I22 | 0.000 0.114 0.000 | 0.000 -0.112 0.000 | -0.175 0.000 -0.077 | 0.000 -0.002 0.000 | 0.000 0.003 0.000 |
| I23 | 0.040 -0.056 -0.185 | -0.049 -0.055 -0.014 | -0.014 -0.025 -0.205 | -0.001 0.000 0.000 | -0.001 -0.001 0.000 |
| I24 | -0.040 -0.056 0.185 | 0.049 -0.055 0.014 | -0.014 0.025 -0.205 | 0.001 0.000 0.000 | 0.001 -0.001 0.000 |
| Lu1 | -0.006 0.036 0.066 | -0.022 0.086 -0.196 | 0.093 0.000 0.246 | 0.063 -0.007 -0.010 | -0.072 0.032 0.000 |
| Lu2 | 0.006 0.036 -0.066 | 0.022 0.086 0.196 | 0.093 0.000 0.246 | -0.063 -0.007 0.010 | 0.072 0.032 0.000 |
| Lu3 | -0.006 -0.036 0.066 | 0.022 0.086 0.196 | 0.093 0.000 0.246 | 0.063 0.007 -0.010 | 0.072 0.032 0.000 |
| Lu4 | 0.006 -0.036 -0.066 | -0.022 0.086 -0.196 | 0.093 0.000 0.246 | -0.063 0.007 0.010 | -0.072 0.032 0.000 |

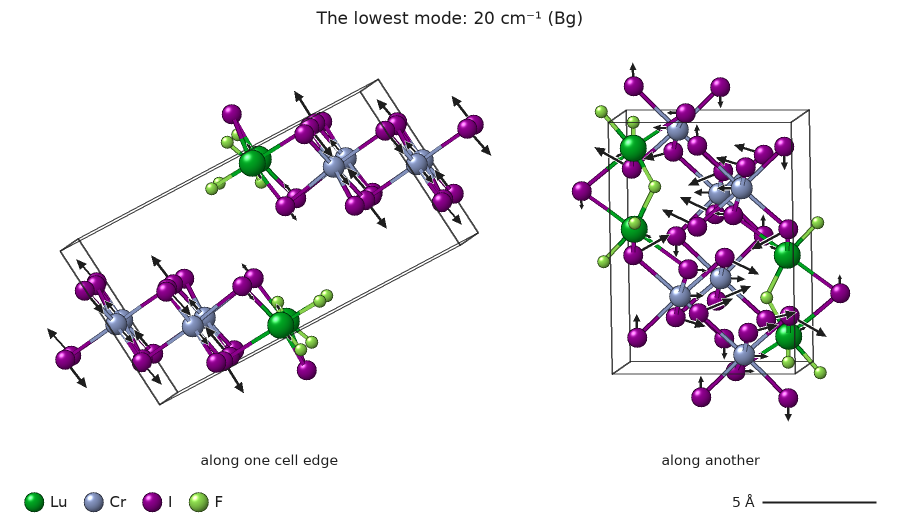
The lowest mode of polymorph S1 of Lu2Cr3I12F3, at 20 cm⁻¹ (Bg). Its kinetic energy and motion: I 93%. The arrows give the atoms' displacements, much enlarged and seen along two edges of the cell. Those under 15% of the largest are left out.

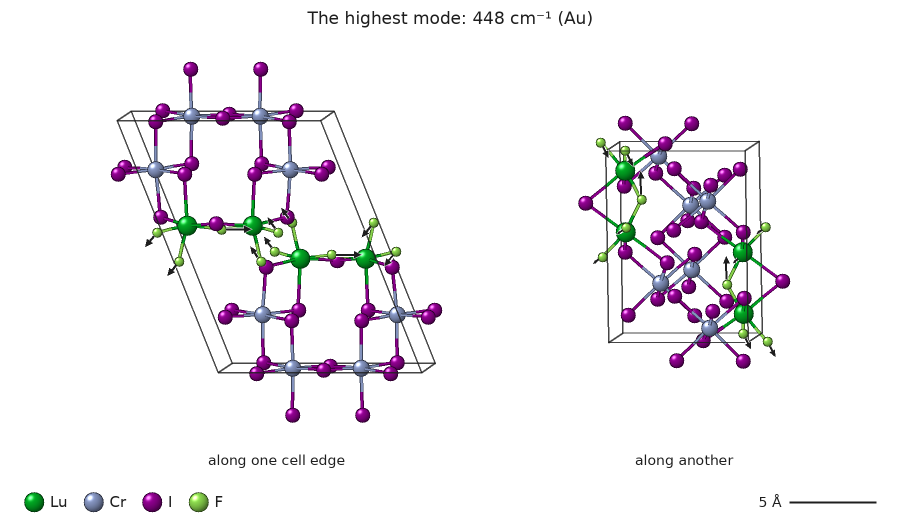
The highest mode of polymorph S1 of Lu2Cr3I12F3, at 448 cm⁻¹ (Au). Its kinetic energy and motion: F 97%; stretches Lu–F. The arrows give the atoms' displacements, much enlarged and seen along two edges of the cell. Those under 15% of the largest are left out.

### Convergence and error bars

To test the settings, a mode was frozen in, by 0.03 Å for the atom that moves most, in both senses. The table has its normal coordinate Q in Å √amu, and the returned forces projected on it, in eV/(Å √amu). The frequency is 521.47 times the root of (F₋ − F₊)/2Q.

| Mode | k-mesh | Cutoff (eV) | Q | F₊ | F₋ | cm⁻¹ |
| --- | --- | --- | --- | --- | --- | --- |
| 181 cm⁻¹ (Bu) | 4×3×2 | 500 | 0.31597 | -0.038192 | 0.038192 | 181.30 |
| 181 cm⁻¹ (Bu) | 7×5×4 | 500 | 0.31597 | -0.038192 | 0.038192 | 181.30 |
| 181 cm⁻¹ (Bu) | 4×3×2 | 650 | 0.31597 | -0.038219 | 0.038219 | 181.36 |
| 448 cm⁻¹ (Au) | 4×3×2 | 500 | 0.24305 | -0.179571 | 0.179571 | 448.23 |
| 448 cm⁻¹ (Au) | 7×5×4 | 500 | 0.24305 | -0.179571 | 0.179571 | 448.23 |
| 448 cm⁻¹ (Au) | 4×3×2 | 650 | 0.24305 | -0.179781 | 0.179781 | 448.49 |

So the mode at 181 cm⁻¹ (Bu) moves by 0.00 for the finer mesh, 0.06 for the higher cutoff, 0.13 for freezing the mode in place of single atoms and 0.03 for the noise in the force constants, which add in quadrature to ±0.2 cm⁻¹.

So the mode at 448 cm⁻¹ (Au) moves by 0.00 for the finer mesh, 0.26 for the higher cutoff, 0.43 for freezing the mode in place of single atoms and 0.02 for the noise in the force constants, which add in quadrature to ±0.6 cm⁻¹.

The error bars are numerical, and rounded up. They leave out the functional's own error, which is usually the larger, and all effects of temperature.

### Against the learned potential

The search for structures calculated the same modes in its learned interatomic potential, which is neither PET-MAD nor PET-OMat, and returned the frequencies in the last column.

| Place | DFT (cm⁻¹) | Potential (cm⁻¹) |
| --- | --- | --- |
| 1 | 20 | 22 |
| 2 | 22 | 24 |
| 3 | 23 | 24 |
| 4 | 24 | 24 |
| 5 | 26 | 29 |
| 6 | 29 | 30 |
| 7 | 30 | 31 |
| 8 | 33 | 34 |
| 9 | 34 | 36 |
| 10 | 37 | 39 |
| 11 | 39 | 41 |
| 12 | 41 | 43 |
| 13 | 41 | 43 |
| 14 | 41 | 43 |
| 15 | 44 | 47 |
| 16 | 45 | 48 |
| 17 | 46 | 48 |
| 18 | 46 | 48 |
| 19 | 47 | 50 |
| 20 | 50 | 53 |
| 21 | 50 | 53 |
| 22 | 53 | 55 |
| 23 | 53 | 55 |
| 24 | 55 | 59 |
| 25 | 58 | 61 |
| 26 | 58 | 61 |
| 27 | 59 | 63 |
| 28 | 60 | 63 |
| 29 | 62 | 64 |
| 30 | 62 | 67 |
| 31 | 64 | 67 |
| 32 | 65 | 70 |
| 33 | 66 | 70 |
| 34 | 67 | 71 |
| 35 | 70 | 74 |
| 36 | 71 | 75 |
| 37 | 76 | 82 |
| 38 | 77 | 83 |
| 39 | 78 | 83 |
| 40 | 78 | 83 |
| 41 | 83 | 87 |
| 42 | 85 | 90 |
| 43 | 85 | 90 |
| 44 | 87 | 91 |
| 45 | 87 | 92 |
| 46 | 90 | 94 |
| 47 | 91 | 96 |
| 48 | 92 | 96 |
| 49 | 93 | 97 |
| 50 | 94 | 99 |
| 51 | 94 | 99 |
| 52 | 97 | 106 |
| 53 | 98 | 106 |
| 54 | 99 | 107 |
| 55 | 99 | 107 |
| 56 | 99 | 108 |
| 57 | 100 | 108 |
| 58 | 103 | 109 |
| 59 | 103 | 111 |
| 60 | 105 | 112 |
| 61 | 106 | 112 |
| 62 | 106 | 115 |
| 63 | 106 | 115 |
| 64 | 106 | 115 |
| 65 | 107 | 116 |
| 66 | 112 | 116 |
| 67 | 112 | 117 |
| 68 | 113 | 119 |
| 69 | 115 | 122 |
| 70 | 115 | 127 |
| 71 | 116 | 128 |
| 72 | 117 | 129 |
| 73 | 117 | 129 |
| 74 | 118 | 129 |
| 75 | 119 | 130 |
| 76 | 124 | 131 |
| 77 | 126 | 131 |
| 78 | 127 | 132 |
| 79 | 129 | 133 |
| 80 | 138 | 142 |
| 81 | 140 | 145 |
| 82 | 144 | 149 |
| 83 | 144 | 149 |
| 84 | 156 | 161 |
| 85 | 166 | 171 |
| 86 | 168 | 172 |
| 87 | 181 | 187 |
| 88 | 210 | 219 |
| 89 | 210 | 219 |
| 90 | 214 | 225 |
| 91 | 216 | 226 |
| 92 | 216 | 227 |
| 93 | 217 | 228 |
| 94 | 220 | 230 |
| 95 | 222 | 235 |
| 96 | 225 | 237 |
| 97 | 226 | 241 |
| 98 | 228 | 241 |
| 99 | 230 | 245 |
| 100 | 232 | 247 |
| 101 | 233 | 248 |
| 102 | 236 | 251 |
| 103 | 239 | 255 |
| 104 | 240 | 256 |
| 105 | 246 | 264 |
| 106 | 310 | 315 |
| 107 | 318 | 325 |
| 108 | 327 | 337 |
| 109 | 337 | 352 |
| 110 | 343 | 355 |
| 111 | 347 | 356 |
| 112 | 353 | 366 |
| 113 | 410 | 422 |
| 114 | 420 | 430 |
| 115 | 432 | 440 |
| 116 | 435 | 444 |
| 117 | 448 | 459 |

Paired in order of frequency, the learned potential's 117 optical modes differ from DFT's by 8 cm⁻¹ in root mean square, and by 17 at most. Above 100 cm⁻¹ the potential is 5.0% higher at the median. Its lowest is 22 cm⁻¹ and its highest 459. Each method is on its own relaxed cell.

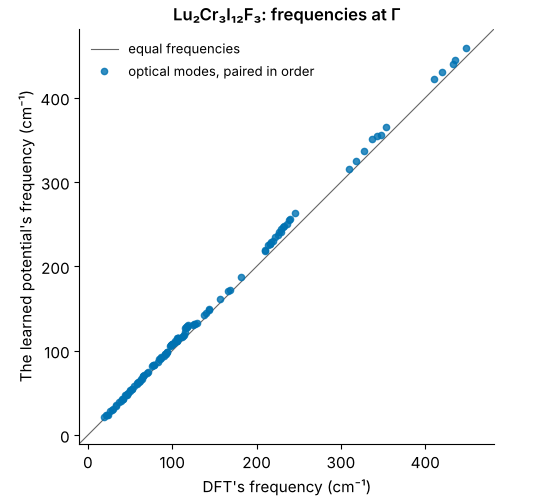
The optical frequencies at Γ of polymorph S1 of Lu2Cr3I12F3, in the learned potential against DFT, paired in order of frequency and not by symmetry. An imaginary frequency is drawn as negative.


```
Our DFT code, r²SCAN+rVV10+U with spin, the search for a lower electronic state: 40 atoms (C2/m at rest), 2×2×2 k-points, 500 eV, 148 s on one NVIDIA H100 GPU
Our DFT code, r²SCAN+rVV10+U with spin, a relaxation of the cell and the atoms: 40 atoms (C2/m at rest), 4×3×2 k-points, 500 eV, 17 s on one NVIDIA H100 GPU
Our DFT code, r²SCAN+rVV10+U with spin, the forces and stress at rest: 40 atoms (C2/m at rest), 4×3×2 k-points, 500 eV, 7 s on one NVIDIA H100 GPU
Our DFT code, r²SCAN+rVV10+U with spin, the forces of a displaced cell: 40 atoms (C2/m at rest), 4×3×2 k-points, 500 eV, 9 s (median of 65 runs) on one NVIDIA H100 GPU
Our DFT code, r²SCAN+rVV10+U with spin, the forces of a frozen mode: 40 atoms (C2/m at rest), 4×3×2 k-points, 500 eV, 9 s (median of 4 runs) on one NVIDIA H100 GPU
Our DFT code, r²SCAN+rVV10+U with spin, the forces of a frozen mode: 40 atoms (C2/m at rest), 7×5×4 k-points, 500 eV, 31 s (median of 4 runs) on one NVIDIA H100 GPU
Our DFT code, r²SCAN+rVV10+U with spin, the forces of a frozen mode: 40 atoms (C2/m at rest), 4×3×2 k-points, 650 eV, 11 s (median of 4 runs) on one NVIDIA H100 GPU
```

### Limits

Only Γ was calculated, so these modes say nothing of distortions that enlarge the cell. They are harmonic, at 0 K.

## Optical properties of Lu2Cr3I12F3 in polymorph S1

It is one ordered structure, in space group C2/m.

#### Set-up

The cell has 40 atoms, and these vectors in Å, which fix the axes x, y and z and all fractional coordinates: a₁ = (0.7113, 0.0000, -8.0559); a₂ = (0.0000, -11.7573, 0.0000); a₃ = (-14.5451, 5.8786, -0.0098). The ground state is that of r²SCAN+rVV10 in VASP, at 600 eV on a 2×2×2 mesh, with 394 valence electrons. A Hubbard U − J of 2 eV on the d shell of Cr is added, as calculated in VASP for this composition, chosen within the range tried to match HSE06's moment, and the structure is kept as it was relaxed, without a U and with the relaxation's own spins. The spins are in the lowest collinear order that was found for a cell of 40 atoms, with all parallel.

```
       N       E                     dE             d eps       ncg     rms          rms(c)
DAV:   1     0.686572206590E+04    0.68657E+04   -0.14169E+05 10140   0.316E+03
DAV:   2     0.175764313626E+04   -0.51081E+04   -0.44775E+04  8310   0.133E+03
DAV:   3    -0.381802504855E+03   -0.21394E+04   -0.19888E+04 10845   0.615E+02
DAV:   4    -0.924794229556E+03   -0.54299E+03   -0.52157E+03 12135   0.312E+02
DAV:   5    -0.995195988780E+03   -0.70402E+02   -0.68178E+02 12165   0.119E+02
DAV:   6    -0.100461955576E+04   -0.94236E+01   -0.91187E+01 12240   0.495E+01    0.497E+01
DAV:   7    -0.897382156903E+03    0.10724E+03   -0.12954E+02 11100   0.796E+01    0.292E+01
DAV:   8    -0.900441714226E+03   -0.30596E+01   -0.31082E+01 11745   0.357E+01    0.224E+01
DAV:   9    -0.901786462042E+03   -0.13447E+01   -0.10379E+01 12060   0.266E+01    0.136E+01
DAV:  10    -0.902253918902E+03   -0.46746E+00   -0.63790E+00 12135   0.175E+01    0.717E+00
DAV:  11    -0.902506601441E+03   -0.25268E+00   -0.23608E+00 10245   0.124E+01    0.434E+00
DAV:  12    -0.902524142639E+03   -0.17541E-01   -0.19162E+00 11130   0.115E+01    0.196E+00
DAV:  13    -0.902546564821E+03   -0.22422E-01   -0.37856E-01 10515   0.532E+00    0.131E+00
DAV:  14    -0.902551414913E+03   -0.48501E-02   -0.15601E-01 11985   0.195E+00    0.107E+00
DAV:  15    -0.902552823661E+03   -0.14087E-02   -0.61324E-02 11685   0.147E+00    0.550E-01
DAV:  16    -0.902557245177E+03   -0.44215E-02   -0.37218E-02 11385   0.715E-01    0.354E-01
DAV:  17    -0.902556679459E+03    0.56572E-03   -0.47507E-03 11985   0.341E-01    0.283E-01
DAV:  18    -0.902555331609E+03    0.13479E-02   -0.30229E-03 10695   0.366E-01    0.105E-01
DAV:  19    -0.902555573406E+03   -0.24180E-03   -0.32866E-03 11460   0.272E-01    0.774E-02
DAV:  20    -0.902555575652E+03   -0.22464E-05   -0.68574E-04  8970   0.142E-01    0.419E-02
DAV:  21    -0.902555627835E+03   -0.52182E-04   -0.53491E-04  8235   0.996E-02    0.361E-02
DAV:  22    -0.902555522453E+03    0.10538E-03   -0.11931E-04  9555   0.592E-02    0.245E-02
DAV:  23    -0.902555529188E+03   -0.67351E-05   -0.35529E-05  6225   0.317E-02
   1 F= -.90255553E+03 E0= -.90255553E+03  d E =-.332389E-15  mag=    18.0000
```

Its density was then held while many empty bands were found on other meshes. ε₂ is the sum of the squared dipoles of all the vertical transitions at each energy, broadened by Gaussians of 0.1 eV, since tetrahedra need too much memory in so large a cell. This treats electrons and holes as independent, so it has no excitons, no local fields and no transitions that need a phonon. These are the optical run's main settings.

```
ENCUT = 600
NBANDS = 584
ISMEAR = 0
SIGMA = 0.1
ISPIN = 2
LDAU = True
LDAUL = -1 2 -1 -1
LDAUU = 0 2 0 0
METAGGA = R2SCAN
LUSE_VDW = True
BPARAM = 11.95
CPARAM = 0.0093
ICHARG = 11
LOPTICS = True
OMEGAMAX = 120
NEDOS = 12001
CSHIFT = 1e-06
```

#### Convergence

On the 2×1×1 mesh VASP's real part begins with the static tensor:

```
  frequency dependent      REAL DIELECTRIC FUNCTION (independent particle, no local field effects) density-density
     E(ev)        X           Y           Z
    0.000000    5.383474    5.470854    5.109422
```

On the 3×2×2 mesh VASP's real part begins with the static tensor:

```
  frequency dependent      REAL DIELECTRIC FUNCTION (independent particle, no local field effects) density-density
     E(ev)        X           Y           Z
    0.000000    5.250003    5.424643    5.019714
```

| Mesh | Distinct points | Bands | Complete to (eV) | Least direct gap (eV) | ε₁(0) along x | Along y | Along z | Mean |
| --- | --- | --- | --- | --- | --- | --- | --- | --- |
| 2×1×1 | 2 | 600 | 23.4 | 1.429 | 5.382 | 5.469 | 5.108 | 5.320 |
| 3×2×2 | 6 | 600 | 23.36 | 1.346 | 5.248 | 5.423 | 5.018 | 5.230 |

A run is complete up to its top band's lowest level, measured from the valence top. VASP rounds the number of bands up to suit its processors, so two meshes can have unlike numbers. The finer mesh is the one used from here on. As a check, the static limit was also summed directly from the dipoles at the mesh's points, as ε = 1 + (8π e²/V) Σ w r²/ΔE, where r² is the squared dipole as a mean over x, y and z, with e² = 14.400 eV Å, V = 1377.73 Å³ and w each point's weight with its spins. That gives 5.230, against 5.231 from VASP. Up to 21 eV, where both runs are complete, this sum is 5.267 on the coarser mesh and 5.177 on the finer. The table shows how this sum and the oscillator strengths build up with the transitions' energy.

| Up to (eV) | ε₁(0) so far | Electrons' worth of strength |
| --- | --- | --- |
| 2 | 1.245 | 0.86 |
| 3 | 1.950 | 5.02 |
| 4 | 2.416 | 10.85 |
| 5 | 2.870 | 19.96 |
| 6 | 3.190 | 29.50 |
| 7 | 3.525 | 43.88 |
| 8 | 3.906 | 65.27 |
| 9 | 4.255 | 90.43 |
| 10 | 4.555 | 117.37 |
| 12 | 4.907 | 158.77 |
| 14 | 5.050 | 182.52 |
| 16 | 5.116 | 197.15 |
| 18 | 5.150 | 206.82 |
| 20 | 5.169 | 213.95 |
| 22 | 5.183 | 219.69 |
| 24 | 5.191 | 224.25 |
| 26 | 5.197 | 227.50 |
| 28 | 5.199 | 229.42 |
| 30 | 5.201 | 231.28 |
| all | 5.230 | 273.33 |

A complete set of bands would give about the cell's 394 electrons, so 121 are missing, all in transitions above 23.36 eV. One electron's strength at the energy ΔE adds (4π e² ħ²/mV)/ΔE² = 1.00 eV²/ΔE² to the static permittivity. So the permittivity here is too low, by at most 121 × 1.00/23.36² = 0.22, and by less as far as those transitions lie higher.

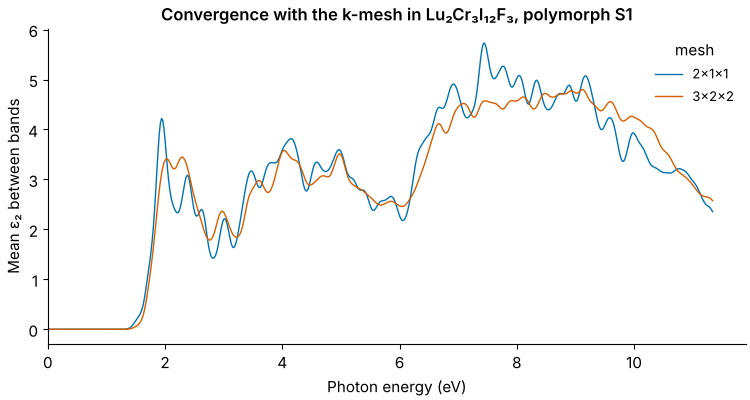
The mean ε₂ of transitions between bands on each k-mesh, as calculated, with no shift and no further smoothing.

#### The gap

The band edges were sought on the finer mesh and in a further run at the held density, at Γ and at the points where the band edges lay without a U. These are VASP's levels in eV round the gap, where the edges and the least direct gap lie.

```
 spin component 1
 k-point     1 :       0.0000    0.0000    0.5000
  band No.  band energies     occupation
    205       1.8641      1.00000
    206       1.9299      1.00000
    207       3.2759      0.00000
    208       3.3324      0.00000
```

So r²SCAN+rVV10+U has the valence top at (0, 0, 0.5), spin 1 and the conduction bottom at (0, 0, 0.5), spin 1, and its gap is 3.2759 − 1.9299 = 1.346 eV. The least direct gap is 1.346 eV, at (0, 0, 0.5), spin 1.

A semilocal functional tends to make gaps too narrow, so the levels were calculated again in the hybrid HSE06, with no U. A gap needs fewer k-points than a spectrum does. It was run at 500 eV on a 2×2×1 mesh, with the points where the band edges lay without a U added at no weight where the mesh lacks them. r²SCAN+U was run first with the same settings and no rVV10, to give the starting orbitals and a gap to compare with.

```
 spin component 1
 k-point     1 :       0.0000    0.0000    0.0000
  band No.  band energies     occupation
    205       1.8697      1.00000
    206       1.9302      1.00000
    207       3.4196      0.00000
    208       3.4275      0.00000
 k-point     2 :       0.5000    0.0000    0.0000
  band No.  band energies     occupation
    205       1.6031      1.00000
    206       1.8483      1.00000
    207       3.2871      0.00000
    208       3.3002      0.00000
 k-point     3 :       0.0000    0.5000    0.0000
  band No.  band energies     occupation
    205       1.7286      1.00000
    206       1.7345      1.00000
    207       3.3306      0.00000
    208       3.4079      0.00000
 k-point     4 :       0.5000    0.5000    0.0000
  band No.  band energies     occupation
    205       1.5885      1.00000
    206       1.5940      1.00000
    207       3.3103      0.00000
    208       3.3128      0.00000
 k-point     5 :       0.0000    0.0000    0.5000
  band No.  band energies     occupation
    205       1.8676      1.00000
    206       1.9314      1.00000
    207       3.2883      0.00000
    208       3.3439      0.00000
 spin component 2
 k-point     1 :       0.0000    0.0000    0.0000
  band No.  band energies     occupation
    187       1.6864      1.00000
    188       1.7506      1.00000
    189       4.8471      0.00000
    190       4.9904      0.00000
 k-point     2 :       0.5000    0.0000    0.0000
  band No.  band energies     occupation
    187       1.4488      1.00000
    188       1.6614      1.00000
    189       4.9859      0.00000
    190       5.0220      0.00000
 k-point     3 :       0.0000    0.5000    0.0000
  band No.  band energies     occupation
    187       1.6050      1.00000
    188       1.6260      1.00000
    189       4.9665      0.00000
    190       4.9848      0.00000
 k-point     4 :       0.5000    0.5000    0.0000
  band No.  band energies     occupation
    187       1.4837      1.00000
    188       1.5113      1.00000
    189       4.9976      0.00000
    190       5.0356      0.00000
 k-point     5 :       0.0000    0.0000    0.5000
  band No.  band energies     occupation
    187       1.6778      1.00000
    188       1.7502      1.00000
    189       4.8358      0.00000
    190       5.0038      0.00000
```

Its gap is 3.2871 − 1.9314 = 1.356 eV, and its least direct gap among these few points 1.357 eV. The hybrid then took these settings and cycles.

```
ENCUT = 500
NBANDS = 240
ISPIN = 2
GGA = PE
LHFCALC = True
HFSCREEN = 0.20787
PRECFOCK = Fast
```

```
       N       E                     dE             d eps       ncg     rms          rms(c)
DAV:   1    -0.232806702817E+03   -0.23281E+03   -0.69828E+00  7710   0.506E+01    0.263E+00
DAV:   2    -0.232982034457E+03   -0.17533E+00   -0.17608E+00  8250   0.587E+00    0.194E+00
DAV:   3    -0.232986078180E+03   -0.40437E-02   -0.15899E-01  8970   0.232E+00    0.152E+00
DAV:   4    -0.232976059901E+03    0.10018E-01   -0.23531E-02  8610   0.101E+00    0.112E+00
DAV:   5    -0.232970219882E+03    0.58400E-02   -0.99022E-03  6930   0.686E-01    0.804E-01
DAV:   6    -0.232967801038E+03    0.24188E-02   -0.29062E-03  5280   0.313E-01    0.583E-01
DAV:   7    -0.232966257204E+03    0.15438E-02   -0.11968E-03  3450   0.372E-01    0.427E-01
DAV:   8    -0.232965516668E+03    0.74054E-03   -0.15059E-03  3930   0.291E-01    0.319E-01
DAV:   9    -0.232965143108E+03    0.37356E-03   -0.85260E-04  3360   0.244E-01
   1 F= -.23296514E+03 E0= -.23296514E+03  d E =-.366470E-55  mag=    18.0000
```

These are its levels at every point that was run.

```
 spin component 1
 k-point     1 :       0.0000    0.0000    0.0000
  band No.  band energies     occupation
    205       1.5716      1.00000
    206       1.5734      1.00000
    207       3.6329      0.00000
    208       3.6333      0.00000
 k-point     2 :       0.5000    0.0000    0.0000
  band No.  band energies     occupation
    205       1.2575      1.00000
    206       1.5472      1.00000
    207       3.4799      0.00000
    208       3.4877      0.00000
 k-point     3 :       0.0000    0.5000    0.0000
  band No.  band energies     occupation
    205       1.3876      1.00000
    206       1.3958      1.00000
    207       3.5252      0.00000
    208       3.6185      0.00000
 k-point     4 :       0.5000    0.5000    0.0000
  band No.  band energies     occupation
    205       1.2254      1.00000
    206       1.2555      1.00000
    207       3.5112      0.00000
    208       3.5127      0.00000
 k-point     5 :       0.0000    0.0000    0.5000
  band No.  band energies     occupation
    205       1.5713      1.00000
    206       1.5726      1.00000
    207       3.4885      0.00000
    208       3.5263      0.00000
 spin component 2
 k-point     1 :       0.0000    0.0000    0.0000
  band No.  band energies     occupation
    187       1.3540      1.00000
    188       1.3780      1.00000
    189       4.9602      0.00000
    190       5.1136      0.00000
 k-point     2 :       0.5000    0.0000    0.0000
  band No.  band energies     occupation
    187       1.0749      1.00000
    188       1.3276      1.00000
    189       5.1263      0.00000
    190       5.1510      0.00000
 k-point     3 :       0.0000    0.5000    0.0000
  band No.  band energies     occupation
    187       1.2350      1.00000
    188       1.2661      1.00000
    189       5.1082      0.00000
    190       5.1299      0.00000
 k-point     4 :       0.5000    0.5000    0.0000
  band No.  band energies     occupation
    187       1.1033      1.00000
    188       1.1525      1.00000
    189       5.1493      0.00000
    190       5.1912      0.00000
 k-point     5 :       0.0000    0.0000    0.5000
  band No.  band energies     occupation
    187       1.3450      1.00000
    188       1.3764      1.00000
    189       4.9468      0.00000
    190       5.1265      0.00000
```

The valence top lies at Γ in spin 1 and the conduction bottom at (0.5, 0, 0) in spin 1, so the gap is 3.4799 − 1.5734 = 1.907 eV. Among these points the least direct gap is 1.916 eV, at (0, 0, 0.5). At the same settings the hybrid thus changes the gap by +0.551 eV. Those settings, with no rVV10, a lower cutoff and fewer points, take the gap from r²SCAN+rVV10+U's 1.346 to 1.356 eV, which no error bar here covers. Against the gap of the spectrum's own bands, HSE06's lies 1.9065 − 1.3460 = 0.5605 eV higher. Moving all their empty levels up by that puts their least direct gap at 1.346 + 0.560 = 1.91 eV.

These are the gaps within each spin, from the levels of those two runs.

| Spin | r²SCAN+U (eV) | HSE06 (eV) | Change |
| --- | --- | --- | --- |
| 1 | 1.356 | 1.907 | +0.551 |
| 2 | 3.085 | 3.568 | +0.483 |

For an error bar both were run again on a 1×1×1 mesh. First r²SCAN+U, then HSE06:

```
 spin component 1
 k-point     2 :       0.0000    0.0000    0.5000
  band No.  band energies     occupation
    205       1.9020      1.00000
    206       1.9607      1.00000
    207       3.3499      0.00000
    208       3.4028      0.00000
```

```
 spin component 1
 k-point     1 :       0.0000    0.0000    0.0000
  band No.  band energies     occupation
    205       1.5668      1.00000
    206       1.5846      1.00000
    207       3.7108      0.00000
    208       3.7141      0.00000
 spin component 1
 k-point     2 :       0.0000    0.0000    0.5000
  band No.  band energies     occupation
    205       1.5518      1.00000
    206       1.5669      1.00000
    207       3.5672      0.00000
    208       3.6053      0.00000
```

Here the gaps are 3.3499 − 1.9607 = 1.389 eV and 3.5672 − 1.5846 = 1.983 eV, so the hybrid's change is +0.593 eV. HSE06's gaps on the two meshes differ by |1.9065 − 1.9826| = 0.0761 eV.

Heavy atoms' orbitals make up part of the band edges, so r²SCAN+U was also run with spinors and spin–orbit coupling, self-consistently on a 2×1×1 mesh with the points where the band edges lay without a U added, and with the spins along z. These are the edges without the coupling, and then with it, where each level holds one electron.

```
 spin component 1
 k-point     3 :       0.0000    0.0000    0.5000
  band No.  band energies     occupation
    205       1.8719      1.00000
    206       1.9365      1.00000
    207       3.3038      0.00000
    208       3.3601      0.00000
 spin component 1
 k-point     2 :       0.5000    0.0000    0.0000
  band No.  band energies     occupation
    205       1.6083      1.00000
    206       1.8524      1.00000
    207       3.2805      0.00000
    208       3.2941      0.00000
```

```
 k-point     1 :       0.0000    0.0000    0.0000
  band No.  band energies     occupation
    391       1.9143      1.00000
    392       2.0142      1.00000
    393       2.0368      1.00000
    394       2.1280      1.00000
    395       3.4481      0.00000
    396       3.4546      0.00000
    397       3.4671      0.00000
    398       3.4756      0.00000
 k-point     2 :       0.5000    0.0000    0.0000
  band No.  band energies     occupation
    391       1.6487      1.00000
    392       1.7620      1.00000
    393       1.8895      1.00000
    394       2.0466      1.00000
    395       3.2975      0.00000
    396       3.3134      0.00000
    397       3.3489      0.00000
    398       3.4521      0.00000
```

The gap goes from 3.2805 − 1.9365 = 1.344 eV to 3.2975 − 2.1280 = 1.169 eV, a change of -0.175 eV. Added to HSE06's gap, that gives 1.73 eV. The spectrum below leaves the coupling out.

#### Which transitions are allowed

A transition's oscillator strength along an axis is f = ΔE |r|² / (ħ²/2m), with r the dipole between its two states, read from VASP's file WAVEDER. It is added up over degenerate levels, for one spin. ħ²/2m is 3.810 eV Å². Here and below, physical constants are CODATA's. V1 is the highest filled band and C1 the lowest empty one. Here a transition counts as allowed if f reaches 0.05 along some axis, as forbidden if it stays under 0.001, and as weak in between. These are the lowest at the points of the further run, among those from at most the 11 highest filled bands to at most the 7 lowest empty ones, with r²SCAN+rVV10+U's own energies.

At (0, 0, 0.5):

| ΔE (eV) | Spin | From | To | r² along x, y, z (Å²) | f along x | f along y | f along z | Kind |
| --- | --- | --- | --- | --- | --- | --- | --- | --- |
| 1.346 | 1 | V1 (I p 94%) | C1 (Cr d 72% and I p 25%) | 0.0012, 0.0000, 0.0104 | 0.0004 | 0.0000 | 0.0037 | weak |
| 1.402 | 1 | V1 (I p 94%) | C2 (Cr d 69% and I p 27%) | 0.0000, 0.0278, 0.0000 | 0.0000 | 0.0102 | 0.0000 | weak |
| 1.412 | 1 | V2 (I p 92%) | C1 (Cr d 72% and I p 25%) | 0.0000, 0.0000, 0.0000 | 0.0000 | 0.0000 | 0.0000 | forbidden |
| 1.468 | 1 | V2 (I p 92%) | C2 (Cr d 69% and I p 27%) | 0.0000, 0.0000, 0.0000 | 0.0000 | 0.0000 | 0.0000 | forbidden |
| 1.612 | 1 | V1 (I p 94%) | C3 (Cr d 67% and I p 29%) | 0.0000, 0.0000, 0.0000 | 0.0000 | 0.0000 | 0.0000 | forbidden |
| 1.628 | 1 | V3 (I p 93%) | C1 (Cr d 72% and I p 25%) | 0.0000, 0.0000, 0.0000 | 0.0000 | 0.0000 | 0.0000 | forbidden |
| 1.638 | 1 | V4 (I p 94%) | C1 (Cr d 72% and I p 25%) | 0.0000, 0.0000, 0.0000 | 0.0000 | 0.0000 | 0.0000 | forbidden |
| 1.644 | 1 | V1 (I p 94%) | C4 (Cr d 67% and I p 30%) | 0.0000, 0.0009, 0.0000 | 0.0000 | 0.0004 | 0.0000 | forbidden |
| 1.651 | 1 | V1 (I p 94%) | C5 (Cr d 66% and I p 31%) | 0.0000, 0.0000, 0.0000 | 0.0000 | 0.0000 | 0.0000 | forbidden |
| 1.664 | 1 | V1 (I p 94%) | C6 (Cr d 65% and I p 32%) | 0.0092, 0.0000, 0.2651 | 0.0040 | 0.0000 | 0.1158 | allowed |
| 1.675 | 1 | V1 (I p 94%) | C7 (Cr d 65% and I p 32%) | 0.0000, 0.0000, 0.0000 | 0.0000 | 0.0000 | 0.0000 | forbidden |
| 1.678 | 1 | V2 (I p 92%) | C3 (Cr d 67% and I p 29%) | 0.0000, 0.0036, 0.0000 | 0.0000 | 0.0016 | 0.0000 | weak |

At Γ:

| ΔE (eV) | Spin | From | To | r² along x, y, z (Å²) | f along x | f along y | f along z | Kind |
| --- | --- | --- | --- | --- | --- | --- | --- | --- |
| 1.481 | 1 | V1 (I p 94%) | C1 (Cr d 69% and I p 28%) | 0.0000, 0.0000, 0.0000 | 0.0000 | 0.0000 | 0.0000 | forbidden |
| 1.487 | 1 | V1 (I p 94%) | C2 (Cr d 70% and I p 27%) | 0.0135, 0.0000, 0.0027 | 0.0053 | 0.0000 | 0.0010 | weak |
| 1.494 | 1 | V1 (I p 94%) | C3 (Cr d 70% and I p 27%) | 0.0000, 0.0000, 0.0000 | 0.0000 | 0.0000 | 0.0000 | forbidden |
| 1.496 | 1 | V1 (I p 94%) | C4 (Cr d 68% and I p 28%) | 0.0000, 0.0363, 0.0000 | 0.0000 | 0.0143 | 0.0000 | weak |
| 1.544 | 1 | V2 (I p 93%) | C1 (Cr d 69% and I p 28%) | 0.0885, 0.0000, 0.1915 | 0.0358 | 0.0000 | 0.0776 | allowed |
| 1.550 | 1 | V2 (I p 93%) | C2 (Cr d 70% and I p 27%) | 0.0000, 0.0000, 0.0000 | 0.0000 | 0.0000 | 0.0000 | forbidden |
| 1.557 | 1 | V2 (I p 93%) | C3 (Cr d 70% and I p 27%) | 0.0000, 0.0794, 0.0000 | 0.0000 | 0.0325 | 0.0000 | weak |
| 1.559 | 1 | V2 (I p 93%) | C4 (Cr d 68% and I p 28%) | 0.0000, 0.0000, 0.0000 | 0.0000 | 0.0000 | 0.0000 | forbidden |
| 1.645 | 1 | V1 (I p 94%) | C5 (Cr d 67% and I p 30%) | 0.0000, 0.0004, 0.0000 | 0.0000 | 0.0002 | 0.0000 | forbidden |
| 1.655 | 1 | V1 (I p 94%) | C6 (Cr d 65% and I p 31%) | 0.0000, 0.0000, 0.0000 | 0.0000 | 0.0000 | 0.0000 | forbidden |
| 1.675 | 1 | V1 (I p 94%) | C7 (Cr d 65% and I p 33%) | 0.0007, 0.0000, 0.2194 | 0.0003 | 0.0000 | 0.0964 | allowed |
| 1.708 | 1 | V2 (I p 93%) | C5 (Cr d 67% and I p 30%) | 0.0000, 0.0000, 0.0000 | 0.0000 | 0.0000 | 0.0000 | forbidden |

The lowest transition, at (0, 0, 0.5), goes from I p 94% to Cr d 72% and I p 25%. It is weak, with f = 0.004 along z. The lowest allowed one at the points listed lies 0.198 eV higher, at Γ.

#### The spectrum

These are rows of VASP's imaginary part, every 0.1 eV and then every 0.5, on the 3×2×2 mesh, from just under the gap, before any shift.

```
  frequency dependent IMAGINARY DIELECTRIC FUNCTION (independent particle, no local field effects) density-density
     E(ev)      X         Y         Z
    1.100000    0.000001    0.000001    0.000005
    1.200000    0.000028    0.000097    0.000239
    1.300000    0.000321    0.002559    0.001752
    1.400000    0.004224    0.018267    0.007289
    1.500000    0.023407    0.090299    0.046138
    1.600000    0.076957    0.359451    0.148112
    1.700000    0.456918    1.272681    0.438890
    1.800000    1.496253    2.286349    1.122669
    1.900000    2.838274    2.684337    2.770703
    2.000000    3.164183    3.715484    3.278111
    2.100000    3.805660    3.796158    2.233999
    2.200000    3.424543    4.276670    2.053968
    2.300000    3.226799    4.776871    2.326826
    2.400000    3.309173    3.542987    2.687580
    2.500000    2.823371    2.751896    2.402696
    2.600000    2.586688    2.505149    1.631545
    2.700000    2.117919    2.029918    1.439971
    2.800000    1.890949    2.070269    1.497326
    2.900000    2.381771    2.423494    1.778647
    3.000000    2.576721    2.325958    2.068972
    3.100000    2.024423    2.018114    2.112846
    3.200000    1.739918    2.000789    1.854612
    3.300000    1.878962    2.119800    1.812575
    3.400000    2.222006    3.001154    2.291339
    3.500000    2.585286    3.293020    2.680199
    3.600000    2.984185    3.319093    2.633357
    3.700000    3.011292    3.040667    2.353491
    3.800000    2.907528    3.267942    2.158386
    3.900000    3.119176    3.996464    2.396104
    4.000000    3.421938    4.183548    3.058883
    4.100000    3.822845    3.537931    3.115098
    4.200000    3.752095    3.160948    3.234734
    4.300000    3.563438    2.859742    3.415401
    4.400000    3.167234    2.751675    3.018002
    4.500000    3.144377    3.008614    2.573500
    4.600000    3.116977    3.170212    2.667512
    4.700000    2.977324    3.212010    3.001594
    4.800000    2.950589    3.127863    3.125654
    4.900000    3.267870    3.259973    3.514648
    5.000000    3.473422    3.225162    3.756445
    5.100000    3.085152    2.902325    3.360831
    5.200000    3.035913    2.611234    3.043133
    5.300000    2.915953    2.478750    3.096000
    5.400000    2.875287    2.471088    2.864585
    5.500000    2.773225    2.488150    2.680683
    5.600000    2.498856    2.519597    2.618492
    5.700000    2.249308    2.638964    2.590827
    5.800000    2.347908    2.733153    2.559072
    5.900000    2.605564    2.616565    2.434426
    6.000000    2.491648    2.542651    2.391801
    6.100000    2.377985    2.527009    2.532058
    6.200000    2.345632    2.743042    2.865498
    6.300000    2.707388    2.919032    3.079544
    6.400000    3.090125    3.095892    3.440499
    6.500000    3.347030    3.474377    3.948895
    6.600000    3.495069    3.943982    4.512051
    6.700000    3.237254    4.166314    4.851234
    6.800000    3.173077    4.040154    4.536423
    6.900000    3.498765    4.178195    5.021384
    7.000000    3.944398    4.370205    5.037052
    7.100000    4.090497    4.550154    4.918551
    7.200000    4.045799    4.420157    4.625192
    7.300000    4.251784    4.451338    4.165472
    7.400000    4.424554    4.494698    4.642065
    7.500000    4.350811    4.332130    4.940701
    7.600000    4.484652    4.172260    4.905254
    7.700000    4.654170    4.085965    4.672410
    7.800000    4.814342    3.994167    4.518960
    7.900000    5.137289    3.957624    4.661021
    8.000000    5.050121    4.023608    4.634773
    8.100000    5.147125    4.011031    4.771650
    8.200000    5.167591    3.869002    4.621825
    8.300000    4.927600    3.857932    4.420330
    8.400000    5.207437    3.942348    4.682389
    8.500000    5.144089    4.352535    4.664708
    8.600000    4.769652    4.510636    4.633014
    8.700000    4.779170    4.511910    4.781259
    8.800000    4.832545    4.467610    4.837870
    8.900000    4.991319    4.526664    4.813213
    9.000000    4.911800    4.645285    4.655688
    9.100000    4.919188    4.805868    4.610859
    9.200000    4.870218    4.610753    4.545377
    9.300000    4.647639    4.491253    4.416536
    9.400000    4.520190    4.478956    4.198879
    9.500000    4.716927    4.292026    4.311209
    9.600000    4.954359    4.418200    4.290997
    9.700000    4.843591    4.244724    4.042254
    9.800000    4.508486    4.164395    3.851276
    9.900000    4.548246    4.238152    3.888084
   10.000000    4.538550    4.160796    4.036816
   10.100000    4.282403    4.229027    4.041264
   10.200000    4.070321    4.338237    3.802920
   10.300000    3.838917    4.374643    3.822519
   10.400000    3.549429    4.137356    3.770533
   10.500000    3.331778    3.682705    3.749090
   10.600000    3.272799    3.657142    3.482423
   10.700000    3.154627    3.488405    3.103690
   10.800000    3.085099    3.162993    3.081698
   10.900000    2.912512    3.069593    3.068626
   11.000000    2.798852    2.933637    2.926062
   11.100000    2.653472    2.770063    2.794790
   11.200000    2.599702    2.790181    2.609552
   11.300000    2.503171    2.787437    2.549066
   11.500000    2.201319    2.432180    2.298892
   12.000000    1.957240    2.088851    2.039870
   12.500000    1.790731    1.619743    1.532226
   13.000000    1.338968    1.329691    1.314596
   13.500000    1.152958    1.239627    1.261618
   14.000000    1.010290    1.225789    1.076976
   14.500000    0.806528    0.921856    0.876517
   15.000000    0.644186    0.809538    0.750586
   15.500000    0.634885    0.654450    0.612937
   16.000000    0.564724    0.632925    0.567124
   16.500000    0.500299    0.534000    0.463954
   17.000000    0.429771    0.468965    0.425991
   17.500000    0.394609    0.373454    0.380213
   18.000000    0.358292    0.348859    0.331948
   18.500000    0.312658    0.333406    0.317232
   19.000000    0.305549    0.282567    0.294314
   19.500000    0.278285    0.270284    0.272606
   20.000000    0.268476    0.243763    0.272416
   20.500000    0.228186    0.223537    0.232909
   21.000000    0.216867    0.234457    0.215427
   21.500000    0.193847    0.208235    0.185307
   22.000000    0.180399    0.187855    0.187116
   22.500000    0.166871    0.170091    0.169887
   23.000000    0.155194    0.155729    0.148242
```

Every transition under 30 eV was moved up by the 0.560 eV that brings the gap to HSE06's, with its dipole kept, and ε₁ was found again. That takes the mean static permittivity from 5.23 to 4.78, with principal values from 4.51 to 4.93.

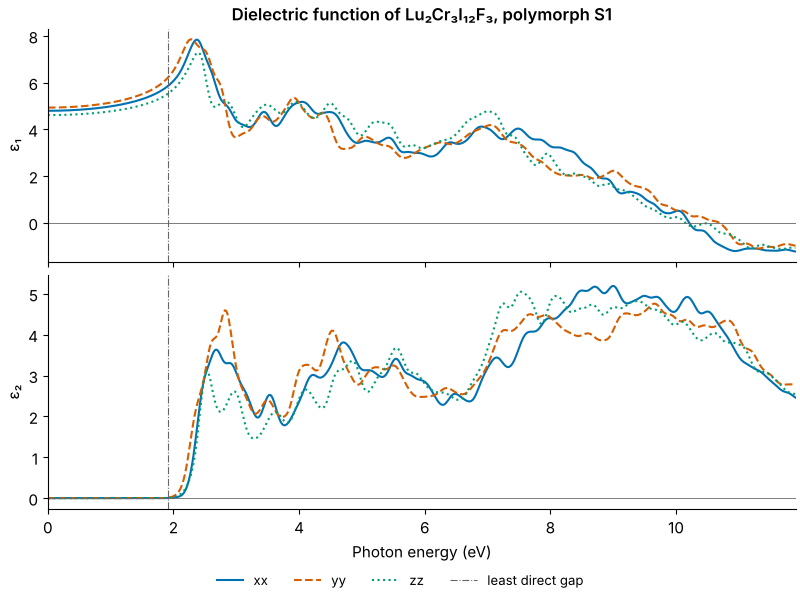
The real (top) and imaginary (bottom) diagonal parts of the dielectric tensor from independent transitions in r²SCAN+rVV10+U, moved up by 0.56 eV to HSE06's gap, smoothed by 0.05 eV.

The table gives the tensor that results, in the axes above, each value as a mean over 0.02 eV. The complex index is n + ik = √ε, the absorption coefficient is α = 4πk/λ, and the reflectance face on is |(√ε − 1)/(√ε + 1)|². In the table n, k and α are those of the mean of the tensor's diagonal, and R is the mean over its three principal polarisations.

| Energy (eV) | ε₁ xx | ε₁ yy | ε₁ zz | ε₁ xz | ε₂ xx | ε₂ yy | ε₂ zz | ε₂ xz | n | k | α (1/µm) | R (%) |
| --- | --- | --- | --- | --- | --- | --- | --- | --- | --- | --- | --- | --- |
| 0.0 | 4.79 | 4.93 | 4.61 | -0.16 | 0.00 | 0.00 | 0.00 | 0.00 | 2.185 | 0.000 | 0.00 | 13.8 |
| 0.5 | 4.84 | 4.98 | 4.64 | -0.17 | 0.00 | 0.00 | 0.00 | 0.00 | 2.195 | 0.000 | 0.00 | 14.0 |
| 1.0 | 4.98 | 5.14 | 4.77 | -0.18 | 0.00 | 0.00 | 0.00 | 0.00 | 2.228 | 0.000 | 0.00 | 14.5 |
| 1.1 | 5.03 | 5.19 | 4.81 | -0.19 | 0.00 | 0.00 | 0.00 | 0.00 | 2.238 | 0.000 | 0.00 | 14.6 |
| 1.2 | 5.08 | 5.25 | 4.85 | -0.19 | 0.00 | 0.00 | 0.00 | 0.00 | 2.250 | 0.000 | 0.00 | 14.8 |
| 1.3 | 5.14 | 5.32 | 4.90 | -0.20 | 0.00 | 0.00 | 0.00 | 0.00 | 2.263 | 0.000 | 0.00 | 15.0 |
| 1.4 | 5.21 | 5.40 | 4.96 | -0.21 | 0.00 | 0.00 | 0.00 | 0.00 | 2.279 | 0.000 | 0.00 | 15.2 |
| 1.5 | 5.29 | 5.50 | 5.03 | -0.22 | 0.00 | 0.00 | 0.00 | 0.00 | 2.297 | 0.000 | 0.00 | 15.5 |
| 1.6 | 5.38 | 5.62 | 5.12 | -0.23 | 0.00 | 0.00 | 0.00 | 0.00 | 2.318 | 0.000 | 0.00 | 15.8 |
| 1.7 | 5.50 | 5.76 | 5.22 | -0.24 | 0.00 | 0.00 | 0.00 | 0.00 | 2.343 | 0.000 | 0.00 | 16.1 |
| 1.8 | 5.64 | 5.93 | 5.34 | -0.26 | 0.00 | 0.00 | 0.00 | 0.00 | 2.374 | 0.000 | 0.00 | 16.6 |
| 1.9 | 5.82 | 6.17 | 5.49 | -0.29 | 0.00 | 0.00 | 0.00 | 0.00 | 2.414 | 0.000 | 0.00 | 17.1 |
| 2.0 | 6.06 | 6.50 | 5.71 | -0.33 | 0.01 | 0.04 | 0.02 | -0.01 | 2.467 | 0.004 | 0.09 | 17.9 |
| 2.1 | 6.39 | 6.98 | 6.00 | -0.37 | 0.03 | 0.16 | 0.07 | -0.04 | 2.541 | 0.018 | 0.37 | 18.9 |
| 2.2 | 6.96 | 7.67 | 6.41 | -0.45 | 0.16 | 0.62 | 0.23 | -0.06 | 2.649 | 0.064 | 1.43 | 20.4 |
| 2.3 | 7.66 | 7.94 | 6.93 | -0.56 | 0.77 | 1.75 | 0.63 | -0.18 | 2.747 | 0.191 | 4.45 | 21.9 |
| 2.4 | 7.96 | 7.47 | 7.48 | -0.57 | 2.07 | 2.46 | 1.69 | -0.46 | 2.789 | 0.372 | 9.04 | 23.0 |
| 2.5 | 7.10 | 7.49 | 6.50 | -0.15 | 3.06 | 2.95 | 3.32 | -0.72 | 2.713 | 0.573 | 14.52 | 23.2 |
| 2.6 | 6.57 | 6.72 | 4.93 | 0.16 | 3.43 | 3.99 | 2.81 | -0.21 | 2.553 | 0.668 | 17.60 | 21.8 |
| 2.7 | 5.58 | 6.12 | 4.98 | -0.26 | 3.73 | 3.81 | 2.10 | -0.03 | 2.448 | 0.657 | 17.97 | 20.5 |
| 2.8 | 5.09 | 5.53 | 5.23 | -0.41 | 3.25 | 4.76 | 2.12 | -0.30 | 2.404 | 0.702 | 19.93 | 20.4 |
| 2.9 | 4.88 | 3.85 | 5.14 | -0.27 | 3.37 | 4.27 | 2.51 | -0.50 | 2.275 | 0.744 | 21.86 | 19.7 |
| 3.0 | 4.29 | 3.60 | 4.49 | -0.09 | 3.06 | 3.10 | 2.69 | -0.51 | 2.144 | 0.688 | 20.91 | 17.3 |
| 3.1 | 4.22 | 3.85 | 3.99 | -0.02 | 2.72 | 2.65 | 2.05 | -0.40 | 2.090 | 0.591 | 18.58 | 15.6 |
| 3.2 | 4.06 | 3.88 | 4.30 | 0.00 | 2.44 | 2.30 | 1.49 | -0.45 | 2.080 | 0.499 | 16.19 | 14.7 |
| 3.3 | 4.22 | 4.29 | 4.68 | 0.13 | 1.95 | 2.00 | 1.44 | -0.37 | 2.139 | 0.420 | 14.05 | 14.8 |
| 3.4 | 4.77 | 4.62 | 4.98 | 0.11 | 2.02 | 2.22 | 1.56 | -0.28 | 2.231 | 0.433 | 14.92 | 16.1 |
| 3.5 | 4.69 | 4.45 | 5.08 | 0.15 | 2.58 | 2.48 | 1.91 | -0.25 | 2.238 | 0.519 | 18.43 | 16.9 |
| 3.6 | 4.08 | 4.27 | 4.89 | 0.12 | 2.42 | 2.18 | 2.15 | -0.14 | 2.164 | 0.519 | 18.95 | 15.9 |
| 3.7 | 4.23 | 4.57 | 4.64 | 0.12 | 1.81 | 1.97 | 2.03 | -0.11 | 2.164 | 0.448 | 16.79 | 15.2 |
| 3.8 | 4.74 | 4.96 | 4.80 | -0.03 | 1.77 | 2.00 | 1.80 | 0.01 | 2.237 | 0.414 | 15.96 | 16.0 |
| 3.9 | 5.06 | 5.45 | 5.18 | -0.14 | 2.03 | 2.47 | 1.96 | -0.10 | 2.333 | 0.461 | 18.23 | 17.6 |
| 4.0 | 5.16 | 5.12 | 5.16 | -0.26 | 2.35 | 3.22 | 2.47 | -0.13 | 2.340 | 0.573 | 23.24 | 18.5 |
| 4.1 | 5.19 | 4.73 | 4.79 | -0.30 | 2.75 | 3.26 | 2.71 | -0.48 | 2.302 | 0.630 | 26.20 | 18.5 |
| 4.2 | 4.84 | 4.44 | 4.46 | 0.09 | 3.07 | 3.24 | 2.54 | -0.59 | 2.239 | 0.658 | 28.02 | 18.1 |
| 4.3 | 4.62 | 4.59 | 4.50 | 0.25 | 2.93 | 3.04 | 2.25 | -0.35 | 2.225 | 0.617 | 26.88 | 17.5 |
| 4.4 | 4.72 | 4.79 | 4.86 | 0.20 | 2.98 | 3.56 | 2.15 | -0.20 | 2.280 | 0.635 | 28.33 | 18.4 |
| 4.5 | 4.75 | 4.22 | 5.22 | 0.13 | 3.20 | 4.17 | 2.67 | -0.20 | 2.294 | 0.729 | 33.27 | 19.6 |
| 4.6 | 4.64 | 3.32 | 4.81 | 0.18 | 3.60 | 3.98 | 3.16 | -0.19 | 2.216 | 0.808 | 37.66 | 19.7 |
| 4.7 | 4.10 | 3.14 | 4.57 | 0.11 | 3.87 | 3.33 | 3.12 | -0.04 | 2.140 | 0.804 | 38.29 | 18.7 |
| 4.8 | 3.65 | 3.17 | 4.42 | -0.05 | 3.70 | 3.08 | 3.34 | -0.15 | 2.096 | 0.805 | 39.14 | 18.1 |
| 4.9 | 3.37 | 3.33 | 3.86 | 0.03 | 3.38 | 2.75 | 3.36 | -0.27 | 2.032 | 0.779 | 38.67 | 17.0 |
| 5.0 | 3.48 | 3.68 | 3.67 | 0.11 | 3.10 | 2.82 | 2.78 | -0.25 | 2.030 | 0.715 | 36.21 | 16.3 |
| 5.1 | 3.51 | 3.67 | 4.10 | 0.13 | 3.15 | 3.11 | 2.53 | -0.25 | 2.065 | 0.710 | 36.68 | 16.7 |
| 5.2 | 3.42 | 3.49 | 4.37 | 0.15 | 3.09 | 3.22 | 2.83 | -0.21 | 2.073 | 0.734 | 38.69 | 17.1 |
| 5.3 | 3.46 | 3.32 | 4.27 | 0.14 | 2.94 | 3.18 | 3.06 | -0.24 | 2.058 | 0.744 | 39.95 | 17.0 |
| 5.4 | 3.67 | 3.32 | 4.31 | 0.19 | 3.02 | 3.13 | 3.25 | -0.29 | 2.081 | 0.752 | 41.17 | 17.3 |
| 5.5 | 3.57 | 3.15 | 4.05 | 0.33 | 3.42 | 3.29 | 3.67 | -0.28 | 2.071 | 0.836 | 46.61 | 18.3 |
| 5.6 | 3.02 | 2.81 | 3.41 | 0.42 | 3.36 | 3.11 | 3.66 | -0.16 | 1.956 | 0.864 | 49.04 | 17.6 |
| 5.7 | 3.04 | 2.76 | 3.20 | 0.47 | 3.02 | 2.78 | 3.17 | -0.02 | 1.902 | 0.786 | 45.40 | 15.9 |
| 5.8 | 2.99 | 2.89 | 3.37 | 0.42 | 3.01 | 2.53 | 3.06 | 0.18 | 1.910 | 0.750 | 44.11 | 15.4 |
| 5.9 | 3.00 | 3.09 | 3.22 | 0.26 | 2.89 | 2.47 | 3.05 | 0.28 | 1.909 | 0.734 | 43.89 | 15.1 |
| 6.0 | 2.92 | 3.21 | 3.18 | 0.13 | 2.88 | 2.48 | 2.77 | 0.31 | 1.900 | 0.712 | 43.32 | 14.8 |
| 6.1 | 2.81 | 3.31 | 3.32 | -0.01 | 2.66 | 2.49 | 2.65 | 0.31 | 1.901 | 0.684 | 42.31 | 14.4 |
| 6.2 | 2.91 | 3.43 | 3.44 | -0.15 | 2.37 | 2.55 | 2.58 | 0.23 | 1.919 | 0.651 | 40.92 | 14.2 |
| 6.3 | 3.25 | 3.45 | 3.54 | -0.22 | 2.23 | 2.69 | 2.60 | 0.11 | 1.955 | 0.641 | 40.93 | 14.5 |
| 6.4 | 3.49 | 3.34 | 3.58 | -0.20 | 2.48 | 2.69 | 2.51 | -0.01 | 1.973 | 0.649 | 42.10 | 14.8 |
| 6.5 | 3.36 | 3.40 | 3.77 | -0.18 | 2.58 | 2.57 | 2.40 | -0.03 | 1.979 | 0.636 | 41.90 | 14.7 |
| 6.6 | 3.40 | 3.56 | 4.11 | -0.20 | 2.44 | 2.53 | 2.41 | -0.11 | 2.015 | 0.610 | 40.81 | 14.8 |
| 6.7 | 3.60 | 3.81 | 4.42 | -0.14 | 2.34 | 2.61 | 2.68 | -0.14 | 2.078 | 0.612 | 41.56 | 15.6 |
| 6.8 | 3.99 | 3.93 | 4.51 | -0.16 | 2.44 | 2.81 | 2.96 | -0.16 | 2.134 | 0.641 | 44.20 | 16.6 |
| 6.9 | 4.15 | 4.03 | 4.68 | -0.14 | 2.89 | 2.99 | 3.20 | -0.23 | 2.183 | 0.693 | 48.46 | 17.7 |
| 7.0 | 4.05 | 4.18 | 4.79 | -0.09 | 3.18 | 3.23 | 3.65 | -0.28 | 2.216 | 0.757 | 53.73 | 18.8 |
| 7.1 | 3.87 | 4.19 | 4.73 | -0.02 | 3.45 | 3.67 | 4.11 | -0.24 | 2.229 | 0.840 | 60.42 | 19.9 |
| 7.2 | 3.55 | 3.92 | 4.41 | -0.11 | 3.42 | 4.07 | 4.76 | -0.20 | 2.196 | 0.930 | 67.88 | 20.6 |
| 7.3 | 3.62 | 3.51 | 3.69 | -0.13 | 3.17 | 4.12 | 4.71 | -0.39 | 2.121 | 0.944 | 69.81 | 20.1 |
| 7.4 | 3.93 | 3.45 | 3.81 | 0.03 | 3.26 | 4.08 | 4.66 | -0.42 | 2.145 | 0.932 | 69.92 | 20.3 |
| 7.5 | 4.08 | 3.38 | 3.42 | 0.02 | 3.67 | 4.23 | 5.11 | -0.40 | 2.154 | 1.007 | 76.51 | 21.5 |
| 7.6 | 3.83 | 3.22 | 2.94 | 0.03 | 4.05 | 4.45 | 4.98 | -0.58 | 2.112 | 1.064 | 81.97 | 22.0 |
| 7.7 | 3.57 | 2.85 | 2.59 | 0.35 | 4.07 | 4.52 | 4.88 | -0.69 | 2.050 | 1.096 | 85.50 | 22.1 |
| 7.8 | 3.57 | 2.69 | 2.39 | 0.60 | 4.08 | 4.40 | 4.34 | -0.45 | 2.004 | 1.066 | 84.28 | 21.5 |
| 7.9 | 3.52 | 2.54 | 2.98 | 0.51 | 4.35 | 4.50 | 4.25 | -0.25 | 2.039 | 1.070 | 85.71 | 21.7 |
| 8.0 | 3.23 | 2.26 | 2.90 | 0.59 | 4.41 | 4.43 | 4.87 | -0.31 | 2.019 | 1.132 | 91.76 | 22.5 |
| 8.1 | 3.23 | 2.10 | 2.43 | 0.74 | 4.38 | 4.29 | 4.97 | -0.08 | 1.976 | 1.150 | 94.41 | 22.7 |
| 8.2 | 3.20 | 2.03 | 2.08 | 0.68 | 4.59 | 4.12 | 4.85 | 0.17 | 1.946 | 1.161 | 96.48 | 22.6 |
| 8.3 | 3.07 | 2.01 | 2.02 | 0.41 | 4.67 | 4.06 | 4.52 | 0.29 | 1.920 | 1.150 | 96.72 | 22.2 |
| 8.4 | 3.00 | 2.00 | 2.15 | 0.35 | 4.97 | 3.96 | 4.60 | 0.17 | 1.935 | 1.165 | 99.22 | 22.4 |
| 8.5 | 2.60 | 2.06 | 1.98 | 0.32 | 5.11 | 3.98 | 4.64 | 0.25 | 1.910 | 1.198 | 103.18 | 22.8 |
| 8.6 | 2.44 | 1.98 | 1.94 | 0.20 | 5.04 | 4.06 | 4.70 | 0.23 | 1.895 | 1.213 | 105.76 | 23.0 |
| 8.7 | 2.20 | 1.85 | 1.67 | 0.13 | 5.23 | 3.93 | 4.76 | 0.12 | 1.861 | 1.247 | 109.96 | 23.5 |
| 8.8 | 1.86 | 1.96 | 1.52 | 0.23 | 5.05 | 3.86 | 4.49 | 0.04 | 1.815 | 1.230 | 109.66 | 23.0 |
| 8.9 | 1.94 | 2.08 | 1.73 | 0.30 | 5.01 | 3.85 | 4.52 | 0.08 | 1.839 | 1.212 | 109.35 | 22.8 |
| 9.0 | 1.62 | 2.28 | 1.53 | 0.33 | 5.27 | 4.09 | 4.71 | 0.14 | 1.850 | 1.268 | 115.71 | 24.0 |
| 9.1 | 1.21 | 2.09 | 1.40 | 0.34 | 4.97 | 4.46 | 4.62 | 0.23 | 1.804 | 1.299 | 119.80 | 24.6 |
| 9.2 | 1.31 | 1.79 | 1.38 | 0.26 | 4.73 | 4.54 | 4.70 | 0.33 | 1.786 | 1.303 | 121.45 | 24.5 |
| 9.3 | 1.33 | 1.60 | 1.20 | 0.18 | 4.82 | 4.49 | 4.82 | 0.32 | 1.772 | 1.329 | 125.24 | 25.0 |
| 9.4 | 1.25 | 1.55 | 0.96 | 0.11 | 4.87 | 4.47 | 4.82 | 0.33 | 1.751 | 1.347 | 128.34 | 25.4 |
| 9.5 | 1.03 | 1.47 | 0.71 | 0.06 | 4.99 | 4.56 | 4.77 | 0.21 | 1.727 | 1.382 | 133.05 | 26.1 |
| 9.6 | 0.87 | 1.32 | 0.62 | 0.24 | 4.87 | 4.73 | 4.60 | 0.24 | 1.697 | 1.394 | 135.66 | 26.5 |
| 9.7 | 0.69 | 0.92 | 0.48 | 0.13 | 4.97 | 4.77 | 4.63 | 0.47 | 1.664 | 1.440 | 141.57 | 27.4 |
| 9.8 | 0.42 | 0.74 | 0.28 | -0.08 | 4.77 | 4.51 | 4.50 | 0.44 | 1.597 | 1.438 | 142.79 | 27.5 |
| 9.9 | 0.38 | 0.70 | 0.17 | -0.18 | 4.59 | 4.52 | 4.30 | 0.31 | 1.566 | 1.427 | 143.21 | 27.3 |
| 10.0 | 0.52 | 0.49 | 0.27 | -0.14 | 4.53 | 4.38 | 4.21 | 0.17 | 1.553 | 1.408 | 142.73 | 26.9 |
| 10.1 | 0.47 | 0.56 | 0.13 | -0.10 | 4.85 | 4.31 | 4.36 | 0.23 | 1.567 | 1.438 | 147.19 | 27.6 |
| 10.2 | 0.02 | 0.34 | -0.14 | -0.18 | 4.96 | 4.40 | 4.20 | 0.18 | 1.516 | 1.491 | 154.15 | 29.1 |
| 10.3 | -0.34 | 0.25 | -0.18 | -0.12 | 4.69 | 4.16 | 3.95 | 0.09 | 1.445 | 1.476 | 154.11 | 29.1 |
| 10.4 | -0.30 | 0.29 | -0.06 | -0.08 | 4.47 | 4.22 | 3.83 | 0.15 | 1.441 | 1.449 | 152.71 | 28.5 |
| 10.5 | -0.45 | 0.12 | -0.01 | -0.14 | 4.61 | 4.22 | 3.95 | 0.16 | 1.440 | 1.479 | 157.43 | 29.2 |
| 10.6 | -0.82 | 0.09 | -0.19 | -0.19 | 4.44 | 4.16 | 4.07 | 0.15 | 1.402 | 1.507 | 161.86 | 30.3 |
| 10.7 | -0.96 | -0.01 | -0.47 | -0.27 | 4.19 | 4.28 | 3.95 | 0.05 | 1.359 | 1.525 | 165.36 | 31.3 |
| 10.8 | -1.10 | -0.26 | -0.45 | -0.21 | 3.99 | 4.36 | 3.78 | -0.08 | 1.320 | 1.532 | 167.70 | 31.9 |
| 10.9 | -1.22 | -0.66 | -0.56 | -0.08 | 3.73 | 4.32 | 3.83 | -0.12 | 1.271 | 1.558 | 172.12 | 33.1 |
| 11.0 | -1.20 | -0.97 | -0.71 | 0.00 | 3.44 | 3.93 | 3.75 | -0.05 | 1.197 | 1.548 | 172.53 | 33.8 |
| 11.1 | -1.10 | -0.87 | -0.97 | -0.01 | 3.30 | 3.64 | 3.70 | 0.03 | 1.162 | 1.526 | 171.69 | 33.7 |
| 11.2 | -1.11 | -0.97 | -1.15 | -0.10 | 3.21 | 3.64 | 3.31 | 0.02 | 1.113 | 1.521 | 172.70 | 34.4 |
| 11.3 | -1.10 | -1.14 | -0.97 | -0.07 | 3.14 | 3.35 | 3.06 | -0.05 | 1.069 | 1.488 | 170.41 | 34.2 |
| 11.4 | -1.19 | -1.04 | -0.93 | -0.03 | 3.03 | 3.11 | 3.11 | -0.04 | 1.050 | 1.468 | 169.64 | 34.0 |
| 11.5 | -1.19 | -1.03 | -1.05 | 0.00 | 2.87 | 3.04 | 3.00 | -0.03 | 1.019 | 1.459 | 170.08 | 34.3 |
| 11.6 | -1.21 | -1.04 | -1.09 | -0.01 | 2.75 | 2.85 | 2.88 | -0.01 | 0.981 | 1.441 | 169.43 | 34.6 |
| 11.7 | -1.15 | -0.92 | -1.14 | 0.00 | 2.60 | 2.77 | 2.71 | -0.01 | 0.955 | 1.409 | 167.09 | 34.3 |
| 11.8 | -1.16 | -0.91 | -1.06 | 0.01 | 2.59 | 2.79 | 2.57 | 0.01 | 0.949 | 1.395 | 166.86 | 34.0 |
| 11.9 | -1.24 | -1.01 | -1.08 | 0.02 | 2.42 | 2.77 | 2.54 | 0.02 | 0.920 | 1.400 | 168.81 | 34.9 |
| 12.0 | -1.16 | -1.14 | -1.13 | -0.01 | 2.24 | 2.59 | 2.38 | 0.07 | 0.871 | 1.379 | 167.73 | 35.6 |
| 12.5 | -0.96 | -1.00 | -0.95 | -0.02 | 1.99 | 2.06 | 2.07 | 0.01 | 0.803 | 1.271 | 161.04 | 34.0 |
| 13.0 | -0.97 | -1.01 | -0.98 | 0.03 | 1.87 | 1.64 | 1.58 | -0.03 | 0.699 | 1.214 | 160.00 | 36.0 |
| 13.5 | -0.85 | -0.79 | -0.72 | -0.02 | 1.36 | 1.37 | 1.32 | -0.03 | 0.624 | 1.084 | 148.32 | 34.5 |
| 14.0 | -0.71 | -0.59 | -0.57 | -0.04 | 1.16 | 1.28 | 1.24 | -0.03 | 0.615 | 1.000 | 141.90 | 31.9 |
| 14.5 | -0.66 | -0.59 | -0.63 | 0.01 | 1.05 | 1.25 | 1.10 | 0.00 | 0.578 | 0.981 | 144.15 | 33.2 |
| 15.0 | -0.51 | -0.51 | -0.50 | 0.03 | 0.80 | 0.91 | 0.87 | -0.01 | 0.495 | 0.868 | 131.90 | 33.7 |
| 15.5 | -0.42 | -0.47 | -0.38 | 0.03 | 0.67 | 0.84 | 0.75 | 0.01 | 0.468 | 0.802 | 125.99 | 33.2 |
| 16.0 | -0.24 | -0.36 | -0.35 | 0.01 | 0.63 | 0.67 | 0.64 | -0.01 | 0.449 | 0.720 | 116.77 | 31.4 |
| 16.5 | -0.19 | -0.26 | -0.21 | 0.00 | 0.58 | 0.64 | 0.57 | 0.02 | 0.457 | 0.654 | 109.41 | 28.4 |
| 17.0 | -0.13 | -0.19 | -0.15 | 0.01 | 0.51 | 0.54 | 0.48 | 0.00 | 0.432 | 0.588 | 101.28 | 27.9 |
| 17.5 | -0.05 | -0.11 | -0.07 | 0.00 | 0.44 | 0.47 | 0.44 | 0.01 | 0.436 | 0.517 | 91.73 | 25.1 |
| 18.0 | 0.03 | -0.05 | 0.01 | 0.01 | 0.39 | 0.38 | 0.39 | 0.02 | 0.438 | 0.444 | 80.94 | 22.8 |
| 18.5 | 0.08 | 0.04 | 0.07 | 0.00 | 0.36 | 0.35 | 0.34 | 0.00 | 0.456 | 0.384 | 72.03 | 19.6 |
| 19.0 | 0.13 | 0.11 | 0.13 | 0.00 | 0.32 | 0.33 | 0.32 | 0.01 | 0.484 | 0.334 | 64.31 | 16.3 |
| 19.5 | 0.19 | 0.15 | 0.19 | 0.00 | 0.31 | 0.28 | 0.30 | 0.01 | 0.511 | 0.290 | 57.34 | 13.7 |
| 20.0 | 0.22 | 0.22 | 0.24 | 0.00 | 0.28 | 0.27 | 0.28 | 0.01 | 0.541 | 0.254 | 51.49 | 11.3 |
| 20.5 | 0.26 | 0.25 | 0.27 | 0.00 | 0.27 | 0.25 | 0.27 | 0.01 | 0.560 | 0.234 | 48.68 | 10.0 |
| 21.0 | 0.29 | 0.30 | 0.30 | -0.01 | 0.23 | 0.23 | 0.23 | 0.00 | 0.580 | 0.198 | 42.15 | 8.5 |
| 21.5 | 0.33 | 0.33 | 0.34 | 0.00 | 0.22 | 0.24 | 0.21 | 0.00 | 0.604 | 0.187 | 40.65 | 7.4 |
| 22.0 | 0.35 | 0.33 | 0.36 | -0.01 | 0.20 | 0.21 | 0.19 | 0.00 | 0.612 | 0.164 | 36.46 | 6.7 |
| 22.5 | 0.38 | 0.38 | 0.40 | 0.00 | 0.19 | 0.19 | 0.19 | -0.01 | 0.639 | 0.146 | 33.28 | 5.6 |
| 23.0 | 0.41 | 0.40 | 0.42 | 0.00 | 0.17 | 0.18 | 0.17 | 0.00 | 0.651 | 0.134 | 31.19 | 5.1 |
| 23.5 | 0.43 | 0.43 | 0.45 | 0.00 | 0.16 | 0.15 | 0.15 | 0.01 | 0.671 | 0.114 | 27.20 | 4.3 |

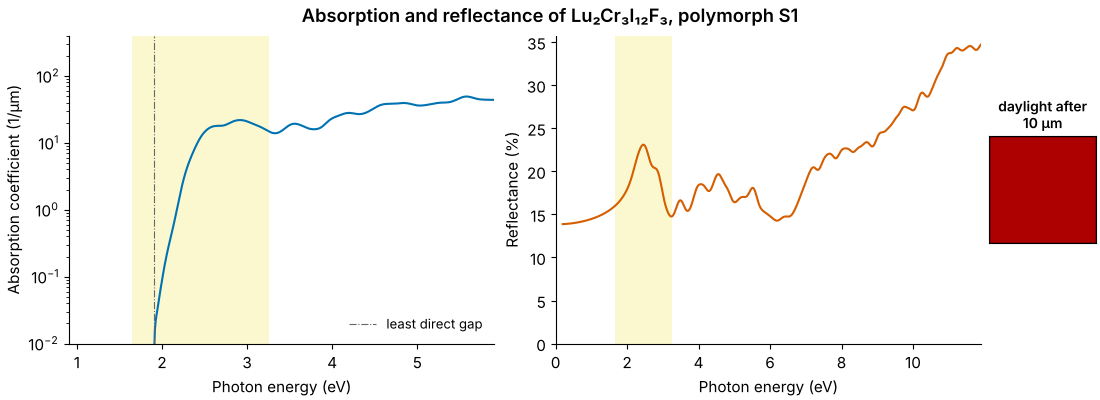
The absorption coefficient of the mean permittivity (left), and the reflectance face on as a mean over polarisations, smoothed by 0.05 eV (middle), moved up by 0.56 eV to HSE06's gap. Yellow marks the visible range. The square is the colour of daylight after 10 µm of the crystal, with no loss to reflection.

Daylight that has passed 10 µm of the crystal has the CIELAB coordinates L* 32, a* 72, b* 54, which is dark red. With no shift it has L* 0, a* 0, b* 0, which is black. Daylight and the eye are the CIE's standards, D65 and the observer of 1931.

These are the most prominent peaks of the mean ε₂ between bands below 12 eV, after smoothing by 0.1 eV. The shares are those of the transitions within 0.25 eV of each, by the shells on which they start and end.

| Energy (eV) | ε₂ | Largest shares |
| --- | --- | --- |
| 2.78 | 3.31 | I p → Cr d 58% and I p → I p 28% |
| 4.64 | 3.45 | I p → Cr d 70%, Cr d → Cr d 8% and I p → I p 8% |
| 9.56 | 4.75 | I p → I d 25%, I p → Lu d 16% and I p → I p 10% |

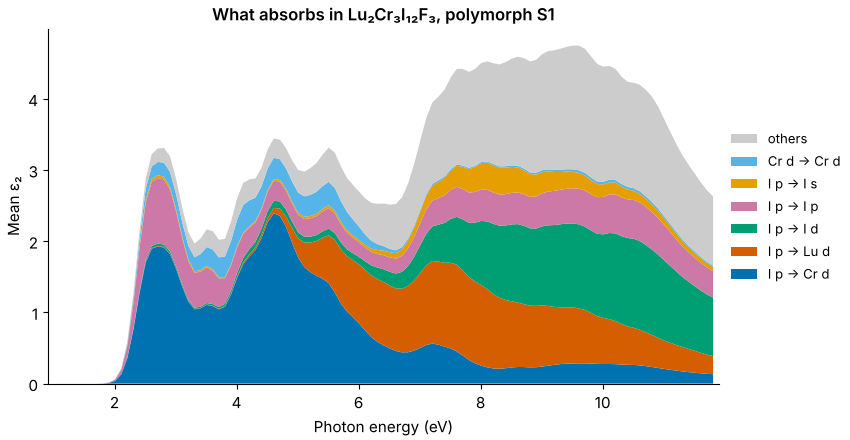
The mean ε₂, moved up by 0.56 eV to HSE06's gap, smoothed by 0.1 eV and split by the shells on which its transitions start and end. The shares are those at the coarser mesh's points, by the states' weights in the atoms' spheres.

#### Energy loss and films

A fast electron loses energy in proportion to −Im(1/ε), which peaks at a plasmon, where ε₁ passes through zero. A peak at which ε₁ stays far from zero comes from transitions between bands, and the main plasmon can lie above the range shown. Local fields, which are left out, move such peaks, and transitions above 30 eV count here only by their static part.

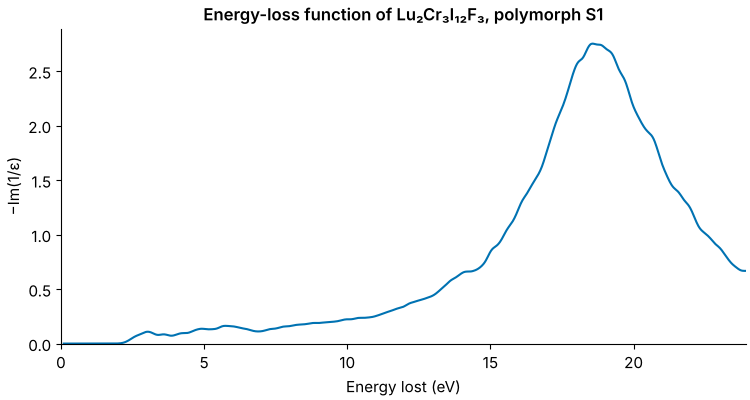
The loss function of the mean permittivity, as fast electrons would see it at small angles, moved up by 0.56 eV to HSE06's gap, smoothed by 0.1 eV.

| Peak (eV) | −Im(1/ε) | ε₁ there | ε₂ there |
| --- | --- | --- | --- |
| 18.56 | 2.75 | 0.07 | 0.35 |

A free-standing film of thickness d passes the share |(1 − r²) e^(iδ) / (1 − r² e^(2iδ))|² of the light, with r = (√ε − 1)/(√ε + 1) and δ = 2π √ε d/λ. The table gives it in %, for the mean permittivity.

| Wavelength (nm) | 50 nm | 200 nm | 1000 nm |
| --- | --- | --- | --- |
| 193 | 10.0 | 0.0 | 0.0 |
| 248 | 13.6 | 0.1 | 0.0 |
| 355 | 28.2 | 1.9 | 0.0 |
| 405 | 26.6 | 1.6 | 0.0 |
| 486 | 23.9 | 2.4 | 0.0 |
| 589 | 46.7 | 56.5 | 37.6 |
| 656 | 54.6 | 50.4 | 56.2 |
| 1064 | 76.5 | 84.8 | 75.1 |
| 1550 | 87.3 | 57.6 | 86.8 |
| 2500 | 94.7 | 62.4 | 73.3 |

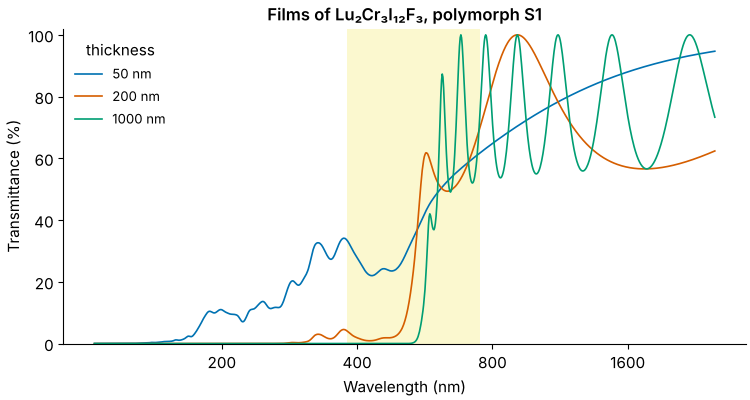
The transmittance of free-standing films of fine grains, with their interference fringes, moved up by 0.56 eV to HSE06's gap. Yellow marks the visible range.

#### Refractive index

Under the gap the principal indices are the roots of the tensor's eigenvalues, and the birefringence is the greatest less the least. The lattice's part, which lowers the index in the infrared, is left out.

| Wavelength (nm) | Least | Middle | Greatest | Mean | Birefringence |
| --- | --- | --- | --- | --- | --- |
| 1064 | 2.174 | 2.273 | 2.287 | 2.245 | 0.113 |
| 1550 | 2.146 | 2.238 | 2.249 | 2.211 | 0.103 |
| 2500 | 2.132 | 2.221 | 2.231 | 2.195 | 0.098 |
| 5000 | 2.126 | 2.213 | 2.223 | 2.187 | 0.096 |

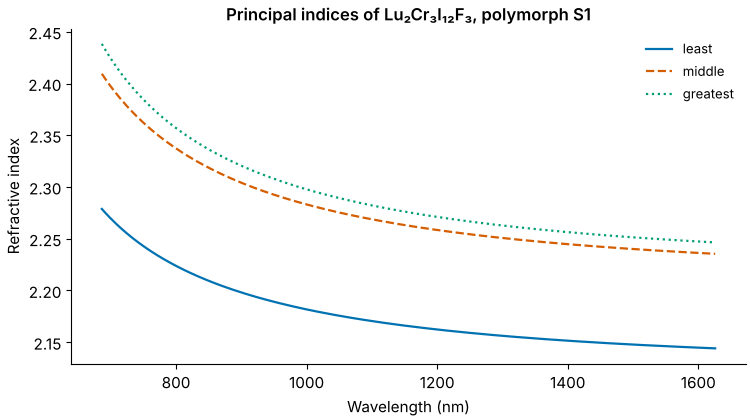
The three principal refractive indices where the crystal doesn't absorb by direct transitions, moved up by 0.56 eV to HSE06's gap. The lattice's part is left out.

Up to 1.43 eV the mean permittivity fits Sellmeier's form n² = 3.2120 + 1.5641 λ²/(λ² − 0.16462), with λ in µm, and misses by 1.9e-04 as a root mean square. From it come the group index, n − λ dn/dλ, and the dispersion of the group velocity, λ³/(2πc²) d²n/dλ². The lattice's part, which turns the dispersion negative in the infrared, is left out.

| Wavelength (nm) | Index | Group index | Dispersion (fs²/mm) |
| --- | --- | --- | --- |
| 1064 | 2.245 | 2.384 | 946 |
| 1550 | 2.212 | 2.267 | 501 |
| 2500 | 2.195 | 2.215 | 272 |

#### As a solar absorber

A film of thickness d with a mirror behind it absorbs the share 1 − exp(−2αd) of each energy in the standard spectrum AM1.5G (ASTM G173, 1000 W/m²), which gives its short-circuit current J. Its dark current is taken as the emission of a perfect absorber with its gap of 1.9065 eV, without spin–orbit coupling, at 300 K: J₀ = 2πq (kT)³ (x² + 2x + 2) exp(−x)/(h³c²) = 1.43e-26 mA/cm², with q the electron's charge and x the gap over kT. So a weak edge lowers the current, and isn't allowed to raise the open-circuit voltage, V = kT ln(J/J₀ + 1)/q. The efficiency is the greatest power on the diode's curve, J × V × the fill factor, over the sunlight's. All the sunlight above the gap would give 16.8 mA/cm² and 24.9%, which is Shockley and Queisser's limit. Defects, reflection and transport are left out.

| Thickness (nm) | J (mA/cm²) | Share of the light above the gap (%) | V (V) | Fill factor | Efficiency (%) |
| --- | --- | --- | --- | --- | --- |
| 50 | 7.35 | 44 | 1.590 | 0.918 | 10.7 |
| 100 | 9.30 | 55 | 1.596 | 0.918 | 13.6 |
| 200 | 10.58 | 63 | 1.599 | 0.918 | 15.5 |
| 500 | 11.90 | 71 | 1.602 | 0.918 | 17.5 |
| 1000 | 12.85 | 76 | 1.604 | 0.918 | 18.9 |
| 2000 | 13.79 | 82 | 1.606 | 0.919 | 20.3 |
| 5000 | 14.92 | 89 | 1.608 | 0.919 | 22.0 |

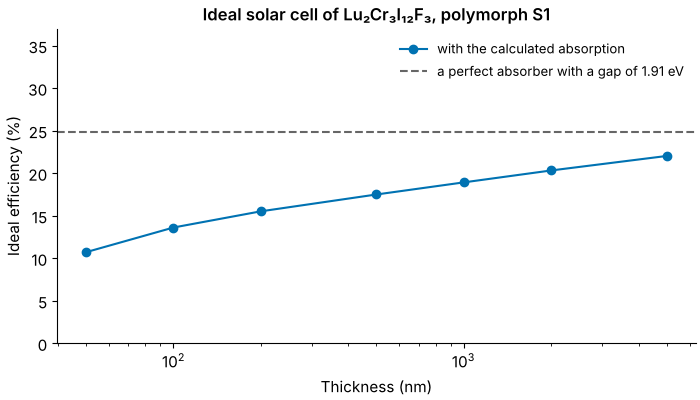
An ideal solar cell's efficiency against the film's thickness, with two passes of the light and a perfect absorber's dark current.

#### Error bars

Each value was found again from the coarser mesh's spectrum, and with the gap raised by its own error bar. Its error bar is the root of the sum of the two changes' squares. That covers the sampling of the Brillouin zone alone. The last column has each value with r²SCAN+rVV10+U's own gap, and so shows how much it hangs on the functional. Neither covers excitons, local fields or the lattice's motion.

|  | Finer mesh | Coarser mesh | Gap raised by its error bar | ± | With no shift |
| --- | --- | --- | --- | --- | --- |
| Mean electronic permittivity after the shift | 4.776 | 4.853 | 4.724 | 0.093 | 5.230 |
| Least principal permittivity | 4.512 | 4.586 | 4.467 | 0.087 | 4.904 |
| Greatest principal permittivity | 4.928 | 4.993 | 4.872 | 0.086 | 5.423 |
| Mean index at 1064 nm | 2.2449 | 2.2646 | 2.2289 | 0.0254 | 2.4018 |
| Birefringence at 1064 nm without local fields | 0.1131 | 0.1081 | 0.1096 | 0.0061 | 0.1548 |
| Energy at which absorption first reaches 1 per µm (eV) | 2.174 | 2.101 | 2.247 | 0.104 | 1.636 |
| Absorption 0.5 eV above the least direct gap (1/µm) | 9.41 | 12.25 | 9.72 | 2.86 | 7.13 |
| Absorption 1 eV above the least direct gap (1/µm) | 21.87 | 18.68 | 22.49 | 3.26 | 17.39 |
| Ideal solar efficiency of a 500 nm film (%) | 17.50 | 19.41 | 16.27 | 2.27 | 24.72 |
| Ideal solar efficiency of a 2 µm film (%) | 20.33 | 22.29 | 18.97 | 2.39 | 27.97 |
| Solar limit of a perfect absorber with the same gap (%) | 24.87 | 24.87 | 23.21 | 1.66 | 33.67 |
| Reflectance at 589 nm (%) | 18.97 | 19.63 | 18.07 | 1.11 | 21.08 |

The error bar of HSE06's gaps is the 0.0761 eV between its two meshes, and covers the mesh alone.

#### Limits

The shift rests on HSE06. Another hybrid can give another gap, which the error bars don't cover.

Local fields differ between the axes, so they can change the birefringence by far more than its error bar here. A self-consistent response to a field includes them, and this spectrum doesn't.

Gaussians at a few k-points give the absorption just above the edge as separate bumps, and what they spill under the least direct gap is cut from ε₂ but kept in ε₁. So the onset and any thin film's efficiency are rough.

Transitions within an open shell (d–d or f–f), which are weak but can set a crystal's colour, aren't described by independent electrons. Nor are the multiplets and the pull of a hole left in such a shell, so an edge that starts on one is rough.



Further known sources of error: the limited number of empty bands; a numerical error that none of the above covers.

## Carrier masses and polarons of Lu2Cr3I12F3 (S1)

The bands are VASP's, in r²SCAN, with a Hubbard U where the polymorph has one.

The values are those of state S1, which stands for the polymorph.

### The bands

The cell, in Å, is the one relaxed in r²SCAN+rVV10, with 40 atoms. Tensors below are in its Cartesian frame, directions in square brackets are the nearest short multiples of its vectors, within 8°, and k-points are fractions of its reciprocal vectors.

```
    0.7113     0.0000    -8.0559
    0.0000   -11.7573     0.0000
  -14.5451     5.8786    -0.0098
```

The density was found in r²SCAN+U without spin–orbit coupling, in VASP, with plane waves to 500 eV on a 3×3×3 mesh. rVV10, which serves the forces, is left out. U − J is 2 eV on Cr d, as fixed by matching HSE06's moment in this compound. The moments were started parallel, as in the lowest of the calculated orders that fit this cell, and the cell ended with 18.0 μB. That state is kept at every temperature. That parts the two spins' edges by 181 meV for holes and over 1.2 eV for electrons. Once heat disorders the moments both spins would count alike, which can double a band's effective density of states and add up to (k/e) ln 2 to the size of its Seebeck coefficient.

VASP printed these iterations, with the energy, its change and the residuals:

```
       N       E                     dE             d eps       ncg     rms          rms(c)
DAV:   1     0.613431295593E+04    0.61343E+04   -0.13084E+05 17175   0.285E+03
DAV:   2     0.141911614763E+04   -0.47152E+04   -0.41125E+04 14535   0.122E+03
DAV:   3    -0.496505397907E+03   -0.19156E+04   -0.17718E+04 18015   0.565E+02
DAV:   4    -0.960433401887E+03   -0.46393E+03   -0.44839E+03 19860   0.277E+02
DAV:   5    -0.101179062934E+04   -0.51357E+02   -0.49881E+02 19860   0.996E+01
DAV:   6    -0.101828342632E+04   -0.64928E+01   -0.63041E+01 20370   0.360E+01    0.488E+01
DAV:   7    -0.910747688712E+03    0.10754E+03   -0.12020E+02 18075   0.735E+01    0.289E+01
DAV:   8    -0.913318026412E+03   -0.25703E+01   -0.26930E+01 19365   0.320E+01    0.223E+01
DAV:   9    -0.914584702347E+03   -0.12667E+01   -0.85442E+00 19875   0.235E+01    0.133E+01
DAV:  10    -0.914950836974E+03   -0.36613E+00   -0.56154E+00 19665   0.168E+01    0.702E+00
DAV:  11    -0.915230867699E+03   -0.28003E+00   -0.22992E+00 16920   0.114E+01    0.435E+00
DAV:  12    -0.915241800387E+03   -0.10933E-01   -0.20156E+00 17700   0.110E+01    0.201E+00
DAV:  13    -0.915262007150E+03   -0.20207E-01   -0.36118E-01 17205   0.533E+00    0.123E+00
DAV:  14    -0.915265698995E+03   -0.36918E-02   -0.12619E-01 19290   0.174E+00    0.993E-01
DAV:  15    -0.915267415498E+03   -0.17165E-02   -0.50930E-02 18975   0.139E+00    0.527E-01
DAV:  16    -0.915272168755E+03   -0.47533E-02   -0.44048E-02 18195   0.728E-01    0.397E-01
DAV:  17    -0.915271743671E+03    0.42508E-03   -0.49196E-03 16665   0.303E-01    0.332E-01
DAV:  18    -0.915270778748E+03    0.96492E-03   -0.23330E-03 13365   0.306E-01    0.212E-01
DAV:  19    -0.915270173830E+03    0.60492E-03   -0.34430E-03 15915   0.396E-01    0.810E-02
DAV:  20    -0.915270465384E+03   -0.29155E-03   -0.32287E-03 14865   0.239E-01    0.998E-02
DAV:  21    -0.915270377714E+03    0.87670E-04   -0.35879E-04 10575   0.122E-01    0.575E-02
DAV:  22    -0.915270443889E+03   -0.66175E-04   -0.70177E-04 11715   0.144E-01    0.279E-02
DAV:  23    -0.915270390257E+03    0.53632E-04   -0.97010E-05  7680   0.543E-02    0.207E-02
DAV:  24    -0.915270369403E+03    0.20853E-04   -0.38232E-05  6945   0.715E-02    0.102E-02
DAV:  25    -0.915270358160E+03    0.11243E-04   -0.23199E-05  6945   0.421E-02    0.676E-03
DAV:  26    -0.915270351467E+03    0.66933E-05   -0.18305E-05  6945   0.471E-02
   1 F= -.91527035E+03 E0= -.91527035E+03  d E =-.856239E-13  mag=    18.0000
```

Transport needs the bands' slopes within a few kT of each edge, which a uniform mesh smooths over where a valley is narrow. So the levels were found on a 6×4×4 mesh, and its spacing was then halved, up to three times, wherever a band bends sharply near an edge. That gave 108 distinct k-points, 34 of them on the uniform mesh. 42 valence and 12 conduction levels come within 1.2 eV of the edges, and BoltzTraP2 fitted each by a Fourier series that reaches 107 Å in real space.

These are the levels in eV that VASP returned at those k-points, beginning with the nearest to either edge. V1 is the highest valence level and C1 the lowest conduction level.

| k | V3 | V2 | V1 | C1 | C2 | C3 |
| --- | --- | --- | --- | --- | --- | --- |
| (0.5, 0, 0.5) | 1.6159 | 1.6747 | 1.8541 | 3.2643 | 3.2872 | 3.3317 |
| (0, 0, 0.5) | 1.7542 | 1.8715 | 1.9358 | 3.2900 | 3.3461 | 3.5530 |
| (0, 0, 0.375) | 1.7542 | 1.8719 | 1.9356 | 3.2999 | 3.3517 | 3.5442 |
| (0, 0, 0.25) | 1.7543 | 1.8726 | 1.9352 | 3.3284 | 3.3691 | 3.5185 |
| (0, 0, 0.125) | 1.7545 | 1.8733 | 1.9348 | 3.3720 | 3.3983 | 3.4801 |
| (0, 0, 0) | 1.7546 | 1.8736 | 1.9346 | 3.4213 | 3.4291 | 3.4354 |
| (0.5, 0, 0.375) | 1.6146 | 1.6734 | 1.8538 | 3.2680 | 3.2899 | 3.3327 |
| (0.5, 0.125, 0.375) | 1.6219 | 1.6385 | 1.8194 | 3.2715 | 3.2879 | 3.3351 |
| (0.5, 0, 0.25) | 1.6114 | 1.6700 | 1.8532 | 3.2772 | 3.2961 | 3.3360 |
| (0.5, 0.125, 0.25) | 1.6204 | 1.6363 | 1.8191 | 3.2775 | 3.2929 | 3.3373 |
| (0.417, 0, 0.5) | 1.6300 | 1.6752 | 1.8551 | 3.2817 | 3.3041 | 3.3575 |
| (0, 0.125, 0.375) | 1.7376 | 1.8334 | 1.9174 | 3.2956 | 3.3524 | 3.5456 |
| (0, 0.125, 0.25) | 1.7373 | 1.8337 | 1.9169 | 3.3136 | 3.3647 | 3.5275 |
| (0.417, 0, 0.375) | 1.6285 | 1.6759 | 1.8552 | 3.2840 | 3.3073 | 3.3599 |
| (0, 0.125, 0.125) | 1.7370 | 1.8331 | 1.9162 | 3.3468 | 3.3898 | 3.4897 |
| (0, 0.125, 0) | 1.7369 | 1.8316 | 1.9158 | 3.3902 | 3.4243 | 3.4437 |
| (0.5, 0.125, 0.125) | 1.6190 | 1.6328 | 1.8185 | 3.2863 | 3.2993 | 3.3422 |
| (0.5, 0, 0.125) | 1.6082 | 1.6665 | 1.8525 | 3.2865 | 3.3014 | 3.3416 |
| (0.083, 0, 0.5) | 1.7303 | 1.8673 | 1.9132 | 3.2993 | 3.3513 | 3.5531 |
| (0.083, 0, −0.375) | 1.7298 | 1.8672 | 1.9131 | 3.3135 | 3.3633 | 3.5383 |
| (0.083, 0, 0.375) | 1.7306 | 1.8681 | 1.9130 | 3.3046 | 3.3513 | 3.5511 |
| (0.417, 0, −0.375) | 1.6292 | 1.6719 | 1.8544 | 3.2877 | 3.3055 | 3.3574 |
| (0.083, 0, −0.25) | 1.7293 | 1.8678 | 1.9125 | 3.3459 | 3.3871 | 3.5075 |
| (0.083, 0, 0.25) | 1.7307 | 1.8690 | 1.9124 | 3.3282 | 3.3637 | 3.5345 |
| (0.083, 0, 0.125) | 1.7304 | 1.8695 | 1.9119 | 3.3667 | 3.3885 | 3.5038 |
| (0.083, 0, −0.125) | 1.7294 | 1.8687 | 1.9119 | 3.3924 | 3.4211 | 3.4675 |
| (0.083, 0, 0) | 1.7299 | 1.8694 | 1.9117 | 3.4139 | 3.4236 | 3.4500 |
| (0.5, 0.25, 0.25) | 1.5636 | 1.6137 | 1.7324 | 3.2886 | 3.2915 | 3.3465 |
| (0.417, 0.125, 0.375) | 1.6297 | 1.6392 | 1.8205 | 3.2887 | 3.3050 | 3.3606 |
| (0.5, 0, 0) | 1.6068 | 1.6650 | 1.8522 | 3.2903 | 3.3033 | 3.3449 |
| (0.417, 0.125, 0.5) | 1.6299 | 1.6382 | 1.8203 | 3.2903 | 3.3046 | 3.3590 |
| (0.5, 0.125, 0) | 1.6193 | 1.6300 | 1.8178 | 3.2924 | 3.3032 | 3.3476 |
| (0.417, 0, 0.25) | 1.6254 | 1.6740 | 1.8549 | 3.2932 | 3.3127 | 3.3650 |
| (0.5, 0.25, 0.125) | 1.5617 | 1.6152 | 1.7329 | 3.2938 | 3.2980 | 3.3504 |
| (0.417, 0.125, 0.25) | 1.6299 | 1.6378 | 1.8202 | 3.2941 | 3.3097 | 3.3647 |
| (0.417, 0, −0.25) | 1.6266 | 1.6681 | 1.8536 | 3.2975 | 3.3123 | 3.3595 |
| (0.417, 0.125, −0.375) | 1.6301 | 1.6349 | 1.8197 | 3.2977 | 3.3097 | 3.3597 |
| (0.5, 0.25, 0) | 1.5576 | 1.6188 | 1.7326 | 3.2992 | 3.3039 | 3.3564 |
| (0.5, 0.25, −0.125) | 1.5548 | 1.6210 | 1.7322 | 3.3015 | 3.3062 | 3.3600 |
| (0.083, 0.125, 0.375) | 1.7138 | 1.8296 | 1.8950 | 3.3024 | 3.3555 | 3.5499 |
| (0.417, 0, 0.125) | 1.6225 | 1.6702 | 1.8542 | 3.3029 | 3.3186 | 3.3710 |
| (0.417, 0.125, 0.125) | 1.6293 | 1.6349 | 1.8197 | 3.3029 | 3.3163 | 3.3710 |
| (0.417, 0, −0.125) | 1.6235 | 1.6659 | 1.8532 | 3.3043 | 3.3209 | 3.3648 |
| (0.417, 0.125, −0.25) | 1.6300 | 1.6311 | 1.8188 | 3.3051 | 3.3187 | 3.3632 |
| (0.083, 0.125, −0.375) | 1.7131 | 1.8289 | 1.8947 | 3.3282 | 3.3794 | 3.5199 |
| (0.417, 0, 0) | 1.6216 | 1.6668 | 1.8535 | 3.3066 | 3.3231 | 3.3713 |
| (0.083, 0.125, 0.125) | 1.7128 | 1.8295 | 1.8935 | 3.3448 | 3.3829 | 3.5100 |
| (0.083, 0.125, −0.125) | 1.7119 | 1.8282 | 1.8932 | 3.4089 | 3.4260 | 3.4547 |
| (0.5, 0.375, 0) | 1.5246 | 1.6046 | 1.6404 | 3.3080 | 3.3097 | 3.3682 |
| (0.417, 0.125, 0) | 1.6295 | 1.6316 | 1.8189 | 3.3087 | 3.3227 | 3.3748 |
| (0.417, 0.125, −0.125) | 1.6298 | 1.6299 | 1.8185 | 3.3090 | 3.3245 | 3.3702 |
| (0.417, 0.25, 0.125) | 1.5581 | 1.6227 | 1.7325 | 3.3094 | 3.3169 | 3.3770 |
| (0, 0.25, 0.25) | 1.6962 | 1.7417 | 1.8670 | 3.3100 | 3.3693 | 3.5256 |
| (0.5, 0.5, 0.25) | 1.5139 | 1.5951 | 1.5971 | 3.3102 | 3.3167 | 3.3740 |
| (0.5, 0.375, −0.25) | 1.5198 | 1.6094 | 1.6407 | 3.3118 | 3.3123 | 3.3738 |
| (0.5, 0.5, 0) | 1.5274 | 1.5926 | 1.5981 | 3.3132 | 3.3157 | 3.3668 |
| (0.417, 0.25, 0) | 1.5551 | 1.6266 | 1.7326 | 3.3146 | 3.3248 | 3.3831 |
| (0.417, 0.25, −0.25) | 1.5565 | 1.6291 | 1.7335 | 3.3166 | 3.3274 | 3.3714 |
| (0.417, 0.25, −0.125) | 1.5531 | 1.6298 | 1.7326 | 3.3175 | 3.3292 | 3.3802 |
| (0.417, 0.375, 0) | 1.5311 | 1.6114 | 1.6387 | 3.3217 | 3.3324 | 3.3927 |
| (0.167, 0, 0.5) | 1.6817 | 1.8392 | 1.8709 | 3.3249 | 3.3625 | 3.4997 |
| (0.333, 0, 0.5) | 1.6762 | 1.6776 | 1.8577 | 3.3257 | 3.3526 | 3.3958 |
| (0.333, 0, 0.375) | 1.6765 | 1.6789 | 1.8583 | 3.3265 | 3.3556 | 3.3940 |
| (0.167, 0, 0.25) | 1.6868 | 1.8383 | 1.8723 | 3.3444 | 3.3691 | 3.4995 |
| (0.417, 0.375, −0.25) | 1.5315 | 1.6136 | 1.6466 | 3.3297 | 3.3365 | 3.3744 |
| (0.167, 0, 0) | 1.6828 | 1.8391 | 1.8703 | 3.4162 | 3.4213 | 3.4839 |
| (0.167, 0, −0.25) | 1.6760 | 1.8403 | 1.8687 | 3.3758 | 3.4083 | 3.4992 |
| (0.167, 0.25, 0.25) | 1.6375 | 1.7251 | 1.7921 | 3.3323 | 3.3852 | 3.5159 |
| (0, 0.5, 0) | 1.6558 | 1.7329 | 1.7388 | 3.3325 | 3.4097 | 3.4709 |
| (0.333, 0.125, 0.375) | 1.6407 | 1.6625 | 1.8234 | 3.3332 | 3.3491 | 3.4037 |
| (0, 0.25, 0) | 1.6925 | 1.7350 | 1.8648 | 3.3596 | 3.4173 | 3.4583 |
| (0.333, 0, −0.375) | 1.6719 | 1.6773 | 1.8567 | 3.3359 | 3.3527 | 3.4101 |
| (0.333, 0, 0.25) | 1.6745 | 1.6787 | 1.8583 | 3.3368 | 3.3607 | 3.4041 |
| (0.25, 0, 0.25) | 1.6829 | 1.7550 | 1.8631 | 3.3707 | 3.3722 | 3.4271 |
| (0.25, 0, 0.375) | 1.6816 | 1.7560 | 1.8628 | 3.3586 | 3.3597 | 3.4250 |
| (0.333, 0.125, 0.5) | 1.6384 | 1.6656 | 1.8228 | 3.3375 | 3.3497 | 3.4090 |
| (0.25, 0, 0.125) | 1.6812 | 1.7541 | 1.8626 | 3.3923 | 3.3976 | 3.4278 |
| (0.333, 0.125, 0.25) | 1.6398 | 1.6605 | 1.8231 | 3.3380 | 3.3545 | 3.4070 |
| (0.25, 0, 0.5) | 1.6777 | 1.7569 | 1.8618 | 3.3602 | 3.3621 | 3.4232 |
| (0.25, 0, 0) | 1.6772 | 1.7540 | 1.8615 | 3.4178 | 3.4273 | 3.4285 |
| (0, 0.5, 0.25) | 1.6558 | 1.7323 | 1.7400 | 3.3391 | 3.3854 | 3.5012 |
| (0.25, 0, −0.375) | 1.6733 | 1.7571 | 1.8606 | 3.3777 | 3.3786 | 3.4227 |
| (0.25, 0, −0.125) | 1.6729 | 1.7550 | 1.8604 | 3.4225 | 3.4348 | 3.4374 |
| (0.25, 0, −0.25) | 1.6712 | 1.7564 | 1.8600 | 3.4060 | 3.4082 | 3.4236 |
| (0.333, 0, 0.125) | 1.6725 | 1.6757 | 1.8577 | 3.3487 | 3.3693 | 3.4226 |
| (0.333, 0.25, 0.25) | 1.5896 | 1.6361 | 1.7380 | 3.3426 | 3.3593 | 3.4244 |
| (0.167, 0.25, 0.5) | 1.6360 | 1.7238 | 1.7938 | 3.3429 | 3.4011 | 3.5129 |
| (0.333, 0, 0) | 1.6714 | 1.6719 | 1.8567 | 3.3531 | 3.3798 | 3.4254 |
| (0.333, 0, −0.25) | 1.6686 | 1.6756 | 1.8559 | 3.3487 | 3.3604 | 3.4206 |
| (0.333, 0, −0.125) | 1.6684 | 1.6733 | 1.8559 | 3.3525 | 3.3765 | 3.4195 |
| (0.333, 0.125, 0.125) | 1.6370 | 1.6606 | 1.8224 | 3.3474 | 3.3653 | 3.4175 |
| (0.333, 0.125, −0.375) | 1.6339 | 1.6681 | 1.8216 | 3.3488 | 3.3555 | 3.4174 |
| (0.333, 0.25, 0.5) | 1.5755 | 1.6457 | 1.7403 | 3.3511 | 3.3607 | 3.4127 |
| (0.167, 0.5, 0) | 1.6213 | 1.6560 | 1.6963 | 3.3529 | 3.4171 | 3.5019 |
| (0.333, 0.125, 0) | 1.6337 | 1.6627 | 1.8215 | 3.3545 | 3.3781 | 3.4267 |
| (0.333, 0.125, −0.25) | 1.6307 | 1.6682 | 1.8206 | 3.3547 | 3.3711 | 3.4157 |
| (0.167, 0.5, 0.25) | 1.6216 | 1.6570 | 1.6960 | 3.3558 | 3.4109 | 3.5055 |
| (0.333, 0.125, −0.125) | 1.6309 | 1.6659 | 1.8207 | 3.3565 | 3.3830 | 3.4165 |
| (0.333, 0.25, 0) | 1.5871 | 1.6458 | 1.7346 | 3.3568 | 3.3815 | 3.4179 |
| (0.333, 0.5, 0.25) | 1.5516 | 1.5869 | 1.6421 | 3.3594 | 3.3964 | 3.4041 |
| (0.25, 0.125, 0.25) | 1.6431 | 1.7353 | 1.8283 | 3.3598 | 3.3742 | 3.4347 |
| (0.333, 0.5, 0) | 1.5498 | 1.5886 | 1.6420 | 3.3617 | 3.3897 | 3.4014 |
| (0.25, 0.125, 0.5) | 1.6393 | 1.7390 | 1.8271 | 3.3621 | 3.3790 | 3.4324 |
| (0.333, 0.25, −0.25) | 1.5690 | 1.6542 | 1.7357 | 3.3662 | 3.3836 | 3.4031 |
| (0.167, 0.25, 0) | 1.6619 | 1.7205 | 1.7872 | 3.3688 | 3.4125 | 3.4979 |
| (0.25, 0.125, 0) | 1.6480 | 1.7355 | 1.8259 | 3.4006 | 3.4171 | 3.4343 |
| (0.25, 0.125, −0.25) | 1.6322 | 1.7401 | 1.8245 | 3.4082 | 3.4228 | 3.4405 |
| (0.167, 0.25, −0.25) | 1.6490 | 1.7243 | 1.7890 | 3.3915 | 3.4292 | 3.4844 |

BoltzTraP2 returned 1.9358 eV for the valence band's top and 3.2645 eV for the conduction band's bottom. Their difference is a gap of 1.329 eV, against 1.281 eV in the run that relaxed the cell, which had rVV10 and other settings, and no Hubbard term. The gap is left as it is, with no hybrid's correction.

A series can swing between its points, so 36 further k-points beside the edges were calculated and kept out of the fit:

| k | V1 calculated | V1 fitted | C1 calculated | C1 fitted |
| --- | --- | --- | --- | --- |
| (0.012, −0.007, 0.018) | 1.9341 | 1.9340 | 3.4157 | 3.4194 |
| (0.009, 0.039, −0.068) | 1.9325 | 1.9323 | 3.4044 | 3.4095 |
| (−0.032, 0.024, 0.046) | 1.9305 | 1.9304 | 3.4056 | 3.4093 |
| (−0.059, 0.102, −0.159) | 1.9104 | 1.9101 | 3.3698 | 3.3732 |
| (0.012, −0.007, 0.268) | 1.9347 | 1.9346 | 3.3232 | 3.3237 |
| (0.009, 0.039, 0.182) | 1.9328 | 1.9327 | 3.3424 | 3.3405 |
| (−0.032, 0.024, 0.296) | 1.9313 | 1.9314 | 3.3170 | 3.3179 |
| (−0.059, 0.102, 0.091) | 1.9107 | 1.9106 | 3.3748 | 3.3806 |
| (0.012, −0.007, −0.482) | 1.9353 | 1.9353 | 3.2904 | 3.2904 |
| (0.009, 0.039, 0.432) | 1.9337 | 1.9335 | 3.2917 | 3.2916 |
| (−0.032, 0.024, −0.454) | 1.9316 | 1.9315 | 3.2929 | 3.2930 |
| (−0.059, 0.102, 0.341) | 1.9120 | 1.9118 | 3.3064 | 3.3058 |
| (0.178, −0.007, 0.018) | 1.8683 | 1.8671 | 3.4130 | 3.4156 |
| (0.175, 0.039, −0.068) | 1.8647 | 1.8653 | 3.4285 | 3.4232 |
| (0.135, 0.024, 0.046) | 1.8808 | 1.8836 | 3.3933 | 3.3969 |
| (0.108, 0.102, −0.159) | 1.8850 | 1.8860 | 3.4018 | 3.4054 |
| (0.178, −0.007, 0.268) | 1.8700 | 1.8690 | 3.3450 | 3.3463 |
| (0.175, 0.039, 0.182) | 1.8671 | 1.8675 | 3.3574 | 3.3595 |
| (0.135, 0.024, 0.296) | 1.8825 | 1.8851 | 3.3250 | 3.3237 |
| (0.108, 0.102, 0.091) | 1.8852 | 1.8863 | 3.3605 | 3.3630 |
| (−0.488, −0.007, 0.018) | 1.8521 | 1.8521 | 3.2906 | 3.2907 |
| (−0.491, 0.039, −0.068) | 1.8488 | 1.8487 | 3.2902 | 3.2902 |
| (0.468, 0.024, 0.046) | 1.8512 | 1.8512 | 3.2919 | 3.2919 |
| (0.441, 0.102, −0.159) | 1.8292 | 1.8293 | 3.2985 | 3.2990 |
| (−0.488, −0.007, 0.268) | 1.8531 | 1.8531 | 3.2768 | 3.2769 |
| (−0.491, 0.039, 0.182) | 1.8494 | 1.8493 | 3.2819 | 3.2821 |
| (0.468, 0.024, 0.296) | 1.8526 | 1.8525 | 3.2746 | 3.2744 |
| (0.441, 0.102, 0.091) | 1.8300 | 1.8300 | 3.2961 | 3.2960 |
| (−0.488, −0.007, −0.482) | 1.8540 | 1.8540 | 3.2647 | 3.2647 |
| (−0.491, 0.039, 0.432) | 1.8505 | 1.8505 | 3.2658 | 3.2658 |
| (0.468, 0.024, −0.454) | 1.8527 | 1.8528 | 3.2684 | 3.2685 |
| (0.441, 0.102, 0.341) | 1.8311 | 1.8311 | 3.2793 | 3.2791 |
| (−0.488, 0.243, 0.268) | 1.7383 | 1.7382 | 3.2876 | 3.2878 |
| (−0.491, 0.289, 0.182) | 1.7014 | 1.7014 | 3.2951 | 3.2955 |
| (0.468, 0.274, 0.296) | 1.7121 | 1.7125 | 3.2923 | 3.2926 |
| (0.441, 0.352, 0.091) | 1.6519 | 1.6527 | 3.3083 | 3.3104 |

Over all the bands, weighted by how near each level is to its edge, the root mean square miss is 1.7 meV. The series doesn't overshoot the calculated edges.

### Valleys and band edges

A valley is a minimum of a band's distance from the gap. Minima with a barrier of under 15 meV between them count as one valley, which is placed at a point of symmetry if it holds one, and its depth is that of its lowest point. These lie within 0.3 eV of their edge. Copies are those that symmetry makes, less any that are joined in that way, and more copies or bands hold more carriers at the same energy. Each band here holds one electron to a cell, since the two spins are counted apart.

| Carriers | k | Depth (eV) | Copies | Bands |
| --- | --- | --- | --- | --- |
| holes | (0, 0, 0.5) | 0.000 | 1 | 1 |
| holes | (0, 0, 0) | 0.062 | 1 | 1 |
| holes | (0, 0, 0) | 0.181 | 1 | 1 |
| holes | (0, 0, 0) | 0.246 | 1 | 2 |
| electrons | (0.5, 0, 0.5) | 0.000 | 1 | 1 |
| electrons | (0.5, 0, 0.5) | 0.023 | 1 | 1 |
| electrons | (0, 0, 0.5) | 0.026 | 1 | 1 |
| electrons | (0.5, 0, 0.5) | 0.067 | 1 | 1 |
| electrons | (0.5, 0.5, 0) | 0.109 | 1 | 1 |
| electrons | (0.5, 0.361, −0.194) | 0.163 | 1 | 1 |
| electrons | (0, 0, 0) | 0.175 | 1 | 1 |
| electrons | (0.5, 0.5, 0.5) | 0.243 | 1 | 2 |

The highest valence band is 0.34 eV wide among the calculated points, and the lowest conduction band 0.16 eV.

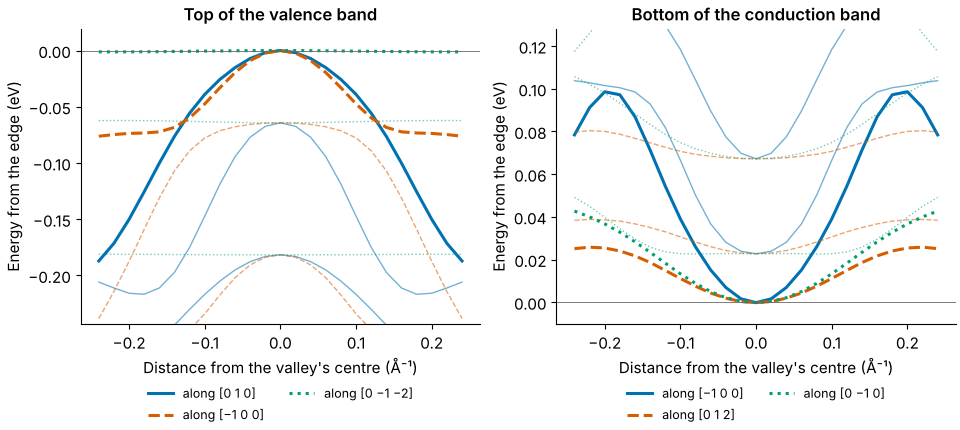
The interpolated bands of Lu2Cr3I12F3 (S1) near each edge, in r²SCAN+U, along the three principal axes of that side's conductivity. Thick lines are the band at the edge, and thin ones any of the next three that come into view. The two panels have their own scales.

The band at the holes' edge, in eV from that edge, through k = (0, 0, 0.5):

| Distance (Å⁻¹) | Along [0 1 0] | Along [−1 0 0] | Along [0 −1 −2] |
| --- | --- | --- | --- |
| −0.24 | −0.1871 | −0.0762 | −0.0012 |
| −0.22 | −0.1714 | −0.0747 | −0.0012 |
| −0.20 | −0.1501 | −0.0737 | −0.0012 |
| −0.18 | −0.1255 | −0.0733 | −0.0011 |
| −0.16 | −0.1001 | −0.0723 | −0.0010 |
| −0.14 | −0.0763 | −0.0683 | −0.0008 |
| −0.12 | −0.0557 | −0.0599 | −0.0007 |
| −0.10 | −0.0390 | −0.0475 | −0.0005 |
| −0.08 | −0.0257 | −0.0331 | −0.0004 |
| −0.06 | −0.0152 | −0.0196 | −0.0002 |
| −0.04 | −0.0071 | −0.0089 | −0.0001 |
| −0.02 | −0.0019 | −0.0023 | 0.0000 |
| 0.00 | 0.0000 | 0.0000 | 0.0000 |
| 0.02 | −0.0019 | −0.0023 | 0.0000 |
| 0.04 | −0.0071 | −0.0089 | −0.0001 |
| 0.06 | −0.0152 | −0.0196 | −0.0002 |
| 0.08 | −0.0257 | −0.0331 | −0.0004 |
| 0.10 | −0.0390 | −0.0475 | −0.0005 |
| 0.12 | −0.0557 | −0.0599 | −0.0007 |
| 0.14 | −0.0763 | −0.0683 | −0.0008 |
| 0.16 | −0.1001 | −0.0723 | −0.0010 |
| 0.18 | −0.1255 | −0.0733 | −0.0011 |
| 0.20 | −0.1501 | −0.0737 | −0.0012 |
| 0.22 | −0.1714 | −0.0747 | −0.0012 |
| 0.24 | −0.1871 | −0.0762 | −0.0012 |

Its rise is its mean move away from the gap at ±0.04 Å⁻¹, and a parabola has m/mₑ = 3.81 eV Å² × k² over that rise. These masses are the fitted series' at this one point, and the next section's average over all the warm carriers.

| Along | Rise (meV) | Mass (mₑ) |
| --- | --- | --- |
| [0 1 0] | 7.10 | 0.86 |
| [−1 0 0] | 8.90 | 0.68 |
| [0 −1 −2] | 0.10 | flat |

The band at the electrons' edge, in eV from that edge, through k = (0.5, 0, 0.5):

| Distance (Å⁻¹) | Along [−1 0 0] | Along [0 1 2] | Along [0 −1 0] |
| --- | --- | --- | --- |
| −0.24 | 0.0784 | 0.0251 | 0.0427 |
| −0.22 | 0.0912 | 0.0258 | 0.0400 |
| −0.20 | 0.0986 | 0.0254 | 0.0367 |
| −0.18 | 0.0972 | 0.0240 | 0.0328 |
| −0.16 | 0.0869 | 0.0217 | 0.0283 |
| −0.14 | 0.0713 | 0.0186 | 0.0234 |
| −0.12 | 0.0544 | 0.0149 | 0.0183 |
| −0.10 | 0.0390 | 0.0111 | 0.0133 |
| −0.08 | 0.0259 | 0.0075 | 0.0088 |
| −0.06 | 0.0151 | 0.0043 | 0.0050 |
| −0.04 | 0.0069 | 0.0019 | 0.0021 |
| −0.02 | 0.0016 | 0.0003 | 0.0004 |
| 0.00 | −0.0002 | −0.0002 | −0.0002 |
| 0.02 | 0.0016 | 0.0003 | 0.0004 |
| 0.04 | 0.0069 | 0.0019 | 0.0021 |
| 0.06 | 0.0151 | 0.0043 | 0.0050 |
| 0.08 | 0.0259 | 0.0075 | 0.0088 |
| 0.10 | 0.0390 | 0.0111 | 0.0133 |
| 0.12 | 0.0544 | 0.0149 | 0.0183 |
| 0.14 | 0.0713 | 0.0186 | 0.0234 |
| 0.16 | 0.0869 | 0.0217 | 0.0283 |
| 0.18 | 0.0972 | 0.0240 | 0.0328 |
| 0.20 | 0.0986 | 0.0254 | 0.0367 |
| 0.22 | 0.0912 | 0.0258 | 0.0400 |
| 0.24 | 0.0784 | 0.0251 | 0.0427 |

Its rises and masses are found in the same way.

| Along | Rise (meV) | Mass (mₑ) |
| --- | --- | --- |
| [−1 0 0] | 7.10 | 0.86 |
| [0 1 2] | 2.10 | 2.9 |
| [0 −1 0] | 2.30 | 2.7 |

### Effective masses

The mass that counts for conduction averages over every valley and band that the carriers occupy. With one time τ between collisions, σ = ne²τ/m, so the calculated σ/τ and n give the tensor 1/m without any knowledge of τ.

For holes at 300 K, BoltzTraP2 returned these densities and conductivities, with σ/τ in 10¹⁶ S/(m s):

| Fermi level into the band (eV) | Holes per cm³ | xx | xy | xz | yy | yz | zz |
| --- | --- | --- | --- | --- | --- | --- | --- |
| −0.210 | 1.13×10¹⁶ | 0.0002 | 0.0000 | −0.0025 | 0.0388 | 0.0000 | 0.0278 |
| −0.190 | 2.45×10¹⁶ | 0.0005 | 0.0000 | −0.0053 | 0.0841 | 0.0000 | 0.0603 |
| −0.170 | 5.30×10¹⁶ | 0.0012 | 0.0000 | −0.0115 | 0.1823 | 0.0000 | 0.1306 |
| −0.150 | 1.15×10¹⁷ | 0.0025 | 0.0000 | −0.0250 | 0.3949 | 0.0000 | 0.2828 |
| −0.130 | 2.48×10¹⁷ | 0.0054 | 0.0000 | −0.0540 | 0.8549 | 0.0000 | 0.6119 |
| −0.110 | 5.37×10¹⁷ | 0.0117 | 0.0000 | −0.1166 | 1.8484 | 0.0001 | 1.3208 |
| −0.090 | 1.16×10¹⁸ | 0.0252 | 0.0000 | −0.2504 | 3.9847 | 0.0002 | 2.8374 |
| −0.070 | 2.48×10¹⁸ | 0.0537 | 0.0000 | −0.5325 | 8.5374 | 0.0003 | 6.0338 |
| −0.050 | 5.22×10¹⁸ | 0.1120 | −0.0001 | −1.1092 | 18.0660 | 0.0006 | 12.5688 |
| −0.030 | 1.07×10¹⁹ | 0.2251 | −0.0001 | −2.2210 | 37.3467 | 0.0011 | 25.1680 |
| −0.010 | 2.11×10¹⁹ | 0.4244 | −0.0002 | −4.1567 | 74.2679 | 0.0016 | 47.1071 |
| +0.010 | 3.89×10¹⁹ | 0.7308 | −0.0003 | −7.0602 | 139.9830 | 0.0017 | 80.0142 |
| +0.030 | 6.69×10¹⁹ | 1.1354 | −0.0004 | −10.7258 | 248.2100 | 0.0014 | 121.5420 |

Between those rows, the 1.0×10¹⁷ holes per cm³ of a net doping of 10¹⁷ have this σ/τ, in the same unit:

```
    0.0022     0.0000    -0.0217
    0.0000     0.3440     0.0000
   -0.0217     0.0000     0.2464
```

Dividing by ne²/mₑ = 0.2818, also in that unit, gives 1/m in 1/mₑ:

```
    0.008     0.000    -0.077
    0.000     1.221     0.000
   -0.077     0.000     0.874
```

Its principal masses are 0.82 along [0 −1 0], 1.1 along [−1 0 0] and over 30 along [0 −1 −2]. The conductivity mass of grains side by side is their harmonic mean, 1.43 mₑ. The Fermi level lies 0.154 eV from the edge, inside the gap, where one parabolic band of free electrons would hold 6.60×10¹⁶ per cm³. The density-of-states mass is therefore (1.00×10¹⁷/6.60×10¹⁶)^(2/3) = 1.32 mₑ.

With four different tenths of the k-points left out of the fit, though never the two at the edges, the conductivity mass is 1.447, 1.410, 1.424 and 1.435. Its largest change, 0.021 mₑ, is taken as the error from the sampling.

For electrons at 300 K, BoltzTraP2 returned these densities and conductivities, with σ/τ in 10¹⁶ S/(m s):

| Fermi level into the band (eV) | Electrons per cm³ | xx | xy | xz | yy | yz | zz |
| --- | --- | --- | --- | --- | --- | --- | --- |
| −0.239 | 1.08×10¹⁶ | 0.0043 | 0.0000 | −0.0017 | 0.0028 | 0.0000 | 0.0239 |
| −0.219 | 2.34×10¹⁶ | 0.0094 | 0.0000 | −0.0036 | 0.0061 | 0.0000 | 0.0518 |
| −0.199 | 5.08×10¹⁶ | 0.0204 | 0.0000 | −0.0078 | 0.0133 | 0.0000 | 0.1122 |
| −0.179 | 1.10×10¹⁷ | 0.0441 | 0.0000 | −0.0168 | 0.0287 | 0.0000 | 0.2431 |
| −0.159 | 2.39×10¹⁷ | 0.0956 | 0.0000 | −0.0364 | 0.0622 | 0.0000 | 0.5268 |
| −0.139 | 5.17×10¹⁷ | 0.2071 | 0.0000 | −0.0788 | 0.1348 | 0.0000 | 1.1410 |
| −0.119 | 1.12×10¹⁸ | 0.4483 | 0.0000 | −0.1705 | 0.2915 | 0.0000 | 2.4693 |
| −0.099 | 2.42×10¹⁸ | 0.9686 | 0.0000 | −0.3679 | 0.6287 | 0.0001 | 5.3339 |
| −0.079 | 5.22×10¹⁸ | 2.0852 | 0.0000 | −0.7897 | 1.3485 | 0.0001 | 11.4763 |
| −0.059 | 1.12×10¹⁹ | 4.4545 | 0.0001 | −1.6765 | 2.8585 | 0.0003 | 24.4865 |
| −0.039 | 2.36×10¹⁹ | 9.3715 | 0.0001 | −3.4810 | 5.9187 | 0.0005 | 51.3658 |
| −0.019 | 4.87×10¹⁹ | 19.1617 | 0.0002 | −6.9324 | 11.7327 | 0.0008 | 104.2990 |
| +0.001 | 9.61×10¹⁹ | 37.3675 | 0.0001 | −12.8632 | 21.6641 | 0.0008 | 200.1100 |

Between those rows, the 1.0×10¹⁷ electrons per cm³ of a net doping of 10¹⁷ have this σ/τ, in the same unit:

```
    0.0401     0.0000    -0.0153
    0.0000     0.0261     0.0000
   -0.0153     0.0000     0.2207
```

Dividing by ne²/mₑ = 0.2818, also in that unit, gives 1/m in 1/mₑ:

```
    0.142     0.000    -0.054
    0.000     0.093     0.000
   -0.054     0.000     0.783
```

Its principal masses are 1.3 along [−1 0 0], 7.3 along [0 −1 −2] and 11 along [0 −1 0]. The conductivity mass of grains side by side is their harmonic mean, 2.95 mₑ. The Fermi level lies 0.181 eV from the edge, inside the gap, where one parabolic band of free electrons would hold 2.27×10¹⁶ per cm³. The density-of-states mass is therefore (1.00×10¹⁷/2.27×10¹⁶)^(2/3) = 2.69 mₑ.

With four different tenths of the k-points left out of the fit, though never the two at the edges, the conductivity mass is 2.953, 2.947, 2.996 and 2.959. Its largest change, 0.050 mₑ, is taken as the error from the sampling. BoltzTraP2's four fits and sums, for both carriers, took 16 s on 4 CPUs (AMD EPYC).

Hotter carriers reach further from the edge, where a band is no longer a parabola and other valleys begin:

| Carriers | T (K) | Lightest | Middle | Heaviest | Conductivity mass | Density-of-states mass |
| --- | --- | --- | --- | --- | --- | --- |
| holes | 300 | 0.819 | 1.13 | over 30 | 1.43 | 1.32 |
| holes | 600 | 0.882 | 1.98 | over 30 | 1.83 | 1.42 |
| holes | 900 | 1.22 | 2.79 | over 30 | 2.54 | 1.57 |
| electrons | 300 | 1.27 | 7.27 | 10.8 | 2.95 | 2.69 |
| electrons | 600 | 2.10 | 9.79 | 17.5 | 4.73 | 3.08 |
| electrons | 900 | 3.07 | 13.3 | 20.6 | 6.67 | 3.14 |

### Polarons

A carrier in a polar crystal polarises the ions round it, and drags that cloud along. The coupling comes from the gap between the electronic permittivity ε∞ and the static one ε₀, which were calculated with the infrared response:

```
    4.508     0.000    -0.363
    0.000     4.919     0.000
   -0.363     0.000     4.075
```

```
    6.208     0.000    -0.980
    0.000     6.590     0.000
   -0.980     0.000     4.912
```

For long waves along x, y and z the longitudinal modes are the zeros of ε(ω), and each contributes a part of 1/ε∞ − 1/ε₀, here divided by three for the mean over the directions. The strongest are:

| Wave along | Energy (meV) | Frequency (THz) | Part of 1/ε∞ − 1/ε₀ |
| --- | --- | --- | --- |
| y | 29.0 | 7.02 | 0.0059 |
| x | 52.7 | 12.74 | 0.0054 |
| z | 23.2 | 5.60 | 0.0042 |
| x | 29.0 | 7.02 | 0.0028 |
| y | 44.5 | 10.77 | 0.0027 |
| x | 27.2 | 6.57 | 0.0022 |
| z | 30.8 | 7.45 | 0.0021 |
| x | 18.1 | 4.38 | 0.0018 |
| x | 22.8 | 5.52 | 0.0017 |
| z | 17.3 | 4.19 | 0.0016 |
| y | 41.0 | 9.93 | 0.0015 |
| y | 16.3 | 3.93 | 0.0015 |
| z | 29.5 | 7.12 | 0.0012 |
| z | 43.3 | 10.47 | 0.0010 |
| y | 11.6 | 2.81 | 0.0010 |
| y | 21.1 | 5.09 | 0.0010 |
| x | 5.2 | 1.25 | 0.0009 |
| y | 27.2 | 6.57 | 0.0009 |
| z | 29.0 | 7.00 | 0.0008 |
| x | 11.3 | 2.74 | 0.0006 |
| z | 51.1 | 12.35 | 0.0006 |
| x | 28.6 | 6.91 | 0.0006 |
| x | 6.6 | 1.59 | 0.0005 |
| y | 12.3 | 2.97 | 0.0005 |
| y | 14.9 | 3.59 | 0.0004 |
| x | 17.2 | 4.16 | 0.0004 |
| x | 15.5 | 3.75 | 0.0004 |
| z | 5.1 | 1.24 | 0.0004 |
| y | 3.7 | 0.89 | 0.0004 |
| x | 43.2 | 10.44 | 0.0004 |

All of them add up to 0.0514. They are replaced by the one phonon that a slow carrier would absorb as often, which is 21.7 meV at 300 K.

For holes, with their conductivity mass at 300 K, Fröhlich's coupling is α = (1/ε∞ − 1/ε₀) √(m Ry/ħω) = 0.0514 × √(1.43 × 13.606/0.0217) = 1.54. Feynman's model ties the carrier by a spring to a second particle that stands for the cloud, and chooses its two frequencies v and w, in units of ω, to make the energy least. At 0 K they are 3.18 and 2.80, which binds the polaron by 34.0 meV. At 300 K the free energy is least for 8.69 and 7.49. The length √(ħ/mω) is 15.7 Å, so the radius is 15.7 × √(3v/(2(v² − w²))) = 13 Å. That spans many atoms, so the continuum applies. The mass rises by a factor of about (v/w)² = 1.35, and Hellwarth and Biaggio's formula gives a mobility of 14 cm²/(V s).

For electrons, with their conductivity mass at 300 K, Fröhlich's coupling is α = (1/ε∞ − 1/ε₀) √(m Ry/ħω) = 0.0514 × √(2.95 × 13.606/0.0217) = 2.21. Feynman's model ties the carrier by a spring to a second particle that stands for the cloud, and chooses its two frequencies v and w, in units of ω, to make the energy least. At 0 K they are 3.28 and 2.69, which binds the polaron by 49.4 meV. At 300 K the free energy is least for 9.06 and 7.26. The length √(ħ/mω) is 10.9 Å, so the radius is 10.9 × √(3v/(2(v² − w²))) = 7.4 Å. That is only a few atoms, so the continuum is marginal. The mass rises by a factor of about (v/w)² = 1.56, and Hellwarth and Biaggio's formula gives a mobility of 4.1 cm²/(V s).

| Carriers | T (K) | Phonon (meV) | α | v | w | Radius (Å) | Mobility (cm²/(V s)) |
| --- | --- | --- | --- | --- | --- | --- | --- |
| holes | 300 | 21.7 | 1.54 | 8.69 | 7.49 | 13 | 14 |
| holes | 600 | 21.9 | 1.53 | 16.45 | 14.79 | 11 | 9.2 |
| holes | 900 | 21.8 | 1.53 | 24.36 | 22.33 | 9.7 | 7.6 |
| electrons | 300 | 21.7 | 2.21 | 9.06 | 7.26 | 7.4 | 4.1 |
| electrons | 600 | 21.9 | 2.20 | 16.94 | 14.48 | 6.2 | 2.8 |
| electrons | 900 | 21.8 | 2.20 | 24.94 | 21.96 | 5.6 | 2.4 |

The model takes one round, parabolic band, with its mass at 300 K in every row, and one phonon, and leaves out the short-range pull of the lattice, which can trap a carrier even where the radius is large.

### The undoped crystal, and its dopants

A band holds carriers as N = 2(m kT/2πħ²)^(3/2) levels at its edge would, with m the density-of-states mass above. Heat then excites nᵢ = √(N_c N_v) exp(−E_g/2kT) of each kind. The gap is 1.329 eV, as these bands have it, and is kept at its value for atoms at rest.

| T (K) | N_c (per cm³) | N_v (per cm³) | E_g/2kT | nᵢ (per cm³) | Fermi level above the valence top (eV) |
| --- | --- | --- | --- | --- | --- |
| 300 | 1.11×10²⁰ | 3.80×10¹⁹ | 25.70 | 4.48×10⁸ | 0.651 |
| 600 | 3.84×10²⁰ | 1.20×10²⁰ | 12.85 | 5.63×10¹⁴ | 0.634 |
| 900 | 7.24×10²⁰ | 2.57×10²⁰ | 8.57 | 8.21×10¹⁶ | 0.624 |

A singly charged acceptor that kept the band's shape would hold one of its holes as a hydrogen atom does. With the mean static permittivity of 5.903, it is bound by 13.606 eV × 1.43/5.903² = 557 meV, at a radius of 0.529 Å × 5.903/1.43 = 2.2 Å. That is under 5 Å, too small for this picture, so the real level depends on the dopant and is likely to be deep.

A singly charged donor that kept the band's shape would hold one of its electrons as a hydrogen atom does. With the mean static permittivity of 5.903, it is bound by 13.606 eV × 2.95/5.903² = 1150 meV, at a radius of 0.529 Å × 5.903/2.95 = 1.1 Å. That is under 5 Å, too small for this picture, so the real level depends on the dopant and is likely to be deep.

Doping fills the band, which moves the absorption edge up once the Fermi level is inside it, and the free carriers reflect light below their plasma energy ħ√((σ/τ)/(ε_vac ε∞)), where ε_vac is the vacuum's permittivity. Carriers with a mass over 3 are left out. With a mean ε∞ of 4.50, at 300 K:

| Carriers | Per cm³ | Fermi level into the band (eV) | Mean σ/τ (10¹⁶ S/(m s)) | Plasma energy (eV) |
| --- | --- | --- | --- | --- |
| holes | 10¹⁸ | −0.094 | 1.97 | 0.0146 |
| holes | 10¹⁹ | −0.032 | 19.5 | 0.0461 |
| holes | 10²⁰ | +0.047 | 181 | 0.140 |
| holes | 10²¹ | +0.233 | 783 | 0.292 |
| electrons | 10¹⁸ | −0.122 | 0.956 | 0.0102 |
| electrons | 10¹⁹ | −0.062 | 9.50 | 0.0321 |
| electrons | 10²⁰ | +0.003 | 89.7 | 0.0987 |
| electrons | 10²¹ | +0.105 | 487 | 0.230 |

### The Hall effect

With one kind of carrier alone, a Hall measurement gives n/r in place of the carriers' density n. With one time between collisions, the factor r is 1 for a single parabolic band, and departs from it where bands are warped or where light and heavy carriers conduct together. The sums were taken on a mesh of 63×45×33. For each carrier, S is the sum of v²(−∂f/∂E) along an axis, in 1/mₑ, and A is that of the slopes times the band's curvature in the plane of two axes, in 1/mₑ². For a field along axis 3, r₃ = A₁₂/(S₁S₂), and likewise for the others. None is given where the carriers would have to move along an axis with a mass over 3, since they would hop. A time that changes with energy would raise r.

For holes, axes 1, 2 and 3 lie along [0 1 0], [−1 0 0] and [0 −1 −2].

| T (K) | Per cm³ | S₁ | S₂ | S₃ | A₂₃ | A₁₃ | A₁₂ | r₃ |
| --- | --- | --- | --- | --- | --- | --- | --- | --- |
| 300 | 10¹⁷ | 1.220 | 0.8816 | 9.498×10⁻⁴ | 2.041×10⁻⁴ | 6.008×10⁻⁴ | 0.9404 | 0.87 |
| 300 | 10¹⁹ | 1.235 | 0.8424 | 9.550×10⁻⁴ | 1.556×10⁻⁴ | 6.037×10⁻⁴ | 0.9002 | 0.87 |
| 300 | 10²⁰ | 1.352 | 0.5696 | 0.001002 | −2.086×10⁻⁵ | 5.516×10⁻⁴ | 0.6342 | 0.82 |
| 600 | 10¹⁷ | 1.134 | 0.5052 | 0.002973 | 1.533×10⁻⁴ | 1.524×10⁻⁴ | 0.5069 | 0.88 |
| 600 | 10¹⁹ | 1.132 | 0.4955 | 0.003026 | 1.522×10⁻⁴ | 1.405×10⁻⁴ | 0.4957 | 0.88 |
| 600 | 10²⁰ | 1.098 | 0.4266 | 0.003546 | 1.636×10⁻⁴ | 3.032×10⁻⁵ | 0.4120 | 0.88 |
| 900 | 10¹⁷ | 0.8178 | 0.3579 | 0.007308 | 6.883×10⁻⁴ | 3.456×10⁻⁴ | 0.2899 | 0.99 |
| 900 | 10¹⁹ | 0.8131 | 0.3548 | 0.007372 | 6.950×10⁻⁴ | 3.457×10⁻⁴ | 0.2856 | 0.99 |
| 900 | 10²⁰ | 0.7698 | 0.3309 | 0.007955 | 7.590×10⁻⁴ | 3.523×10⁻⁴ | 0.2512 | 0.99 |

### Limits

A mass's error bar is its largest change when a tenth of the k-points is left out of the fit. That covers the sampling alone, and not the functional or the model. Along [0 −1 −2] the holes' mass is over 3, so their motion that way would be by hopping, and band transport's values along it aren't to be believed. Along [0 −1 −2] and [0 −1 0] the electrons' mass is over 3, so their motion that way would be by hopping, and band transport's values along it aren't to be believed. Two of the electrons' bands meet within 0.1 eV of the edge. The series rounds such a crossing, which can move the mass by more than its error bar. Spin–orbit coupling is left out of S1, though heavy elements make up much of a band edge in the run that relaxed the cell, so that side's mass is uncertain. Any open shell's filling is the one in which the run settled, and wasn't compared with others. No Boltzmann mobility is given. Moments that heat has disordered would scatter the carriers and change their bands, which this calculation leaves out. Whether the crystal can be doped is a question for its defects.

## The gap against temperature of Lu2Cr3I12F3 in polymorph S1

Structure: S1 (C2/m), 40 atoms
Spins: parallel (Cr↑, Cr↑, Cr↑, Cr↑, Cr↑, Cr↑), held fully ordered at every temperature; U − J: Cr 2 eV, from the calculation of the Hubbard U

Atoms move even at 0 K, and that moves the band edges. The shift is found here by freezing the motion. In a supercell every phonon is given its root mean square amplitude at a temperature, with a random sign, and DFT gives the levels of that one arrangement. Each pattern of signs is calculated forward and reversed, which cancels every term that is odd in the displacements, and several patterns show how much is left of the cross terms between modes. The same signs serve at every temperature. Freezing the atoms is sound between levels that lie far more than a phonon's energy apart, and is rough for closer ones.

The levels are from VASP with r²SCAN+rVV10+U at a cutoff of 500 eV. The density is summed at the one wave vector (¼, ¼, ¼) of the supercell, which can split degenerate levels a little, and the wave vectors of the band edges are added with no weight. The weighted point alone sets the Fermi level, so the occupations that VASP prints at the others mean nothing, and the edges are found by counting bands. Only differences from the same supercell at rest are used. A single edge's shift is measured from the cell's mean electrostatic potential, and only the gap's is free of that reference.

### The magnetic state

The crystal's own cell was first run in r²SCAN+rVV10+U with its moment free, at 600 eV and on a 3×2×2 mesh. VASP's last line, and its levels at the edges, were:

```
   1 F= -.90258950E+03 E0= -.90258950E+03  d E =-.748122E-63  mag=    17.9999
 spin component 1
 k-point     5 :       0.0000    0.0000    0.5000
  band No.  band energies     occupation
    205       1.8629      1.00000
    206       1.9289      1.00000
    207       3.2741      0.00000
    208       3.3308      0.00000
```

The moments within the atoms' spheres, in μB, are +3.15 on Cr, +3.15 on Cr, +3.14 on Cr, +3.14 on Cr, +3.15 on Cr and +3.15 on Cr, and the gap is 1.345 eV. Every supercell is held at this cell's net moment, 18 μB for each cell in it, and takes these edges' wave vectors. The supercells' energies can't be compared with this one, as their cutoff and wave vectors differ.

### The supercells and their phonons

A displaced supercell samples only the phonons whose waves fit it, so it should be wide in every direction. Among the multiples of the cell of its size, the roundest was taken. There is no smaller one to check it against.

| Supercell | Atoms | Rows, in the cell's vectors | Lengths (Å) | Volume (Å³) |
| --- | --- | --- | --- | --- |
| Main | 40 | 1 0 0; 0 1 0; 0 0 1 | 8.09, 11.76, 15.69 | 1378 |

The phonons come from PET-MAD, a potential learned from r²SCAN, which is the one meant here unless another is named, by displacements of 0.02 Å at DFT's lattice. Its atoms were first relaxed, and moved by at most 0.328 Å. The modes are then laid on DFT's own positions. The main supercell has 117 modes besides the translations, all real. Their frequencies in THz are:

```
0.61 0.66 0.75 0.81 0.93 0.96 1.01 1.08 1.14 1.16 1.21 1.25 1.28 1.30 1.30 1.36
1.40 1.43 1.50 1.55 1.56 1.64 1.70 1.70 1.80 1.80 1.82 1.92 1.94 1.96 2.01 2.08
2.13 2.22 2.25 2.39 2.40 2.44 2.49 2.49 2.52 2.56 2.62 2.63 2.64 2.71 2.75 2.75
2.80 2.81 2.87 2.91 2.92 2.95 2.98 3.01 3.12 3.17 3.19 3.21 3.21 3.22 3.23 3.30
3.31 3.43 3.45 3.46 3.59 3.66 3.76 3.77 3.78 3.82 3.90 3.91 3.95 4.00 4.07 4.09
4.13 4.29 4.37 4.63 4.95 5.03 5.24 5.62 5.64 5.67 5.81 5.92 5.99 6.24 6.36 6.65
6.67 6.67 6.75 6.76 6.99 7.13 7.24 7.37 7.48 9.29 9.56 9.66 10.07 10.21 10.30 10.57
12.20 12.60 13.03 13.04 13.27
```

A mode of angular frequency ω has the mean square amplitude σ² = (ħ/2ω) coth(ħω/2kT), in coordinates weighted by the square root of the mass. Summed over the modes, that gives each element's root mean square displacement along one axis, in pm:

| T (K) | F | Cr | I | Lu |
| --- | --- | --- | --- | --- |
| 0 | 6.8 | 4.5 | 4.4 | 3.7 |
| 75 | 8.3 | 5.5 | 6.6 | 6.0 |
| 150 | 10.4 | 7.0 | 9.0 | 8.2 |
| 300 | 14.1 | 9.6 | 12.6 | 11.5 |
| 600 | 19.7 | 13.4 | 17.7 | 16.3 |

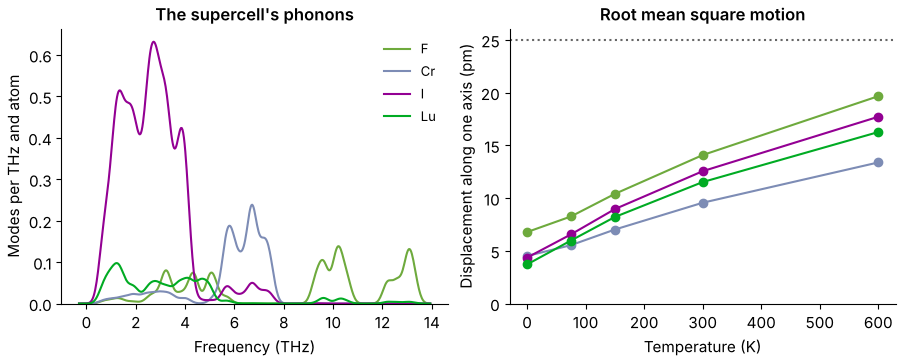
The phonons from which the supercell of 40 atoms is displaced, divided among the elements by their shares of each mode's kinetic energy (left), and each element's harmonic motion (right). Temperatures at which any element passes the dotted line aren't used.

Harmonic motion is taken as a guide only up to 25 pm, and the supercells are displaced as at 0, 300 and 600 K.

### The main supercell, of 40 atoms

At rest its 394 electrons fill 206 and 188 bands in the two spins. VASP's settings, its cycles and its levels round the gap were:

```
ENCUT = 500
EDIFF = 1.2e-05
NBANDS = 242
ISMEAR = 0
SIGMA = 0.02
ISPIN = 2
NUPDOWN = 18
LDAU = True
LDAUL = -1 2 -1 -1
LDAUU = 0 2 0 0
METAGGA = R2SCAN
LUSE_VDW = True
BPARAM = 11.95
CPARAM = 0.0093
ISYM = -1
```

```
       N       E                     dE             d eps       ncg     rms          rms(c)
DAV:   1     0.626185677500E+04    0.62619E+04   -0.13009E+05  3435   0.283E+03
DAV:   2     0.142642794404E+04   -0.48354E+04   -0.42346E+04  3000   0.120E+03
DAV:   3    -0.492216729263E+03   -0.19186E+04   -0.17883E+04  3630   0.554E+02
DAV:   4    -0.949555167036E+03   -0.45734E+03   -0.44205E+03  3960   0.277E+02
DAV:   5    -0.999221265282E+03   -0.49666E+02   -0.48231E+02  3975   0.961E+01
DAV:   6    -0.100561679446E+04   -0.63955E+01   -0.62213E+01  4080   0.371E+01    0.494E+01
DAV:   7    -0.898297031885E+03    0.10732E+03   -0.11761E+02  3615   0.735E+01    0.287E+01
DAV:   8    -0.900705927766E+03   -0.24089E+01   -0.27367E+01  3885   0.334E+01    0.221E+01
DAV:   9    -0.901901423422E+03   -0.11955E+01   -0.85282E+00  3960   0.234E+01    0.133E+01
DAV:  10    -0.902249601645E+03   -0.34818E+00   -0.53537E+00  3900   0.170E+01    0.686E+00
DAV:  11    -0.902513264644E+03   -0.26366E+00   -0.20832E+00  3390   0.111E+01    0.426E+00
DAV:  12    -0.902512233418E+03    0.10312E-02   -0.18651E+00  3585   0.108E+01    0.193E+00
DAV:  13    -0.902532679156E+03   -0.20446E-01   -0.34513E-01  3435   0.524E+00    0.119E+00
DAV:  14    -0.902537398774E+03   -0.47196E-02   -0.12029E-01  3885   0.171E+00    0.964E-01
DAV:  15    -0.902540797439E+03   -0.33987E-02   -0.64304E-02  3945   0.122E+00    0.581E-01
DAV:  16    -0.902543162894E+03   -0.23655E-02   -0.25189E-02  3705   0.627E-01    0.346E-01
DAV:  17    -0.902542610307E+03    0.55259E-03   -0.39004E-03  3705   0.449E-01    0.238E-01
DAV:  18    -0.902541852657E+03    0.75765E-03   -0.26939E-03  3375   0.467E-01    0.982E-02
DAV:  19    -0.902542126234E+03   -0.27358E-03   -0.45481E-03  3675   0.201E-01    0.126E-01
DAV:  20    -0.902541913488E+03    0.21275E-03   -0.48195E-04  2475   0.198E-01    0.578E-02
DAV:  21    -0.902541997930E+03   -0.84442E-04   -0.10113E-03  3150   0.107E-01    0.319E-02
DAV:  22    -0.902541960001E+03    0.37929E-04   -0.15578E-04  2790   0.609E-02    0.227E-02
DAV:  23    -0.902541910285E+03    0.49716E-04   -0.46605E-05  2310   0.467E-02    0.103E-02
DAV:  24    -0.902541910412E+03   -0.12649E-06   -0.18372E-05  1740   0.308E-02
   1 F= -.90254191E+03 E0= -.90254191E+03  d E =-.144403E-35  mag=    18.0001
```

```
 spin component 1
 k-point     2 :       0.0000    0.0000   -0.5000
  band No.  band energies     occupation
    201       1.4887      1.00000
    202       1.5311      1.00000
    203       1.6374      1.00000
    204       1.6460      1.00000
    205       1.8627      0.99996
    206       1.9289      0.22558
    207       3.2738      0.00000
    208       3.3307      0.00000
    209       3.5397      0.00000
    210       3.5760      0.00000
    211       3.5789      0.00000
    212       3.5914      0.00000
```

In the supercell's zone the valence edge lies at (0, 0, −0.5) in spin 1, and the conduction edge at (0, 0, −0.5) in spin 1. The gap at rest is 3.2738 − 1.9289 = 1.3449 eV, the energy is −902.5419 eV, and the root mean square force 0.063 eV/Å.

Vibrations mix levels that are closer than a phonon's energy, which here reaches 55 meV. So each edge is followed as the mean of a group of levels, cut off at the widest spacing that starts within 55 meV of the edge and ends beyond 35 meV. That is one level for the valence edge, at 1.9289 eV, and one level for the conduction edge, at 3.2738 eV. Their separation at rest is 1.3449 eV, and its change is taken as the gap's shift.

#### Main supercell at 0 K

Pattern 1, forward: 25 cycles, energy −901.9602 eV, root mean square force 0.330 eV/Å.

```
 spin component 1
 k-point     2 :       0.0000    0.0000   -0.5000
  band No.  band energies     occupation
    201       1.4882      1.00000
    202       1.5275      1.00000
    203       1.6178      1.00000
    204       1.6750      1.00000
    205       1.8413      1.00000
    206       1.9373      0.24965
    207       3.3091      0.00000
    208       3.3937      0.00000
    209       3.4881      0.00000
    210       3.5338      0.00000
    211       3.5739      0.00000
    212       3.6326      0.00000
```

Pattern 1, reversed: 26 cycles, energy −902.0519 eV, root mean square force 0.326 eV/Å.

```
 spin component 1
 k-point     2 :       0.0000    0.0000   -0.5000
  band No.  band energies     occupation
    201       1.5095      1.00000
    202       1.5563      1.00000
    203       1.6419      1.00000
    204       1.6956      1.00000
    205       1.8823      1.00000
    206       1.9774      0.97377
    207       3.1603      0.00000
    208       3.2394      0.00000
    209       3.4562      0.00000
    210       3.4929      0.00000
    211       3.5602      0.00000
    212       3.5776      0.00000
```

Pattern 2, forward: 24 cycles, energy −902.0983 eV, root mean square force 0.267 eV/Å.

```
 spin component 1
 k-point     2 :       0.0000    0.0000   -0.5000
  band No.  band energies     occupation
    201       1.4910      1.00000
    202       1.5206      1.00000
    203       1.6379      1.00000
    204       1.7036      1.00000
    205       1.8639      1.00000
    206       1.9545      1.00000
    207       3.2098      0.00000
    208       3.2548      0.00000
    209       3.4625      0.00000
    210       3.5228      0.00000
    211       3.5533      0.00000
    212       3.5654      0.00000
```

Pattern 2, reversed: 27 cycles, energy −901.9920 eV, root mean square force 0.302 eV/Å.

```
 spin component 1
 k-point     2 :       0.0000    0.0000   -0.5000
  band No.  band energies     occupation
    201       1.5000      1.00000
    202       1.5262      1.00000
    203       1.6426      1.00000
    204       1.6873      1.00000
    205       1.8721      1.00000
    206       1.9498      1.00000
    207       3.2950      0.00000
    208       3.3771      0.00000
    209       3.5320      0.00000
    210       3.5792      0.00000
    211       3.5942      0.00000
    212       3.6257      0.00000
```

Pattern 3, forward: 33 cycles, energy −902.0644 eV, root mean square force 0.281 eV/Å.

```
 spin component 1
 k-point     2 :       0.0000    0.0000   -0.5000
  band No.  band energies     occupation
    201       1.4777      1.00000
    202       1.5551      1.00000
    203       1.6518      1.00000
    204       1.6663      1.00000
    205       1.8629      0.99944
    206       1.9309      0.06070
    207       3.2568      0.00000
    208       3.3605      0.00000
    209       3.4347      0.00000
    210       3.4922      0.00000
    211       3.5430      0.00000
    212       3.5690      0.00000
```

Pattern 3, reversed: 26 cycles, energy −902.0124 eV, root mean square force 0.292 eV/Å.

```
 spin component 1
 k-point     2 :       0.0000    0.0000   -0.5000
  band No.  band energies     occupation
    201       1.5114      1.00000
    202       1.5399      1.00000
    203       1.6543      1.00000
    204       1.6682      1.00000
    205       1.8805      1.00000
    206       1.9487      1.00000
    207       3.2287      0.00000
    208       3.3066      0.00000
    209       3.5311      0.00000
    210       3.5454      0.00000
    211       3.5792      0.00000
    212       3.6603      0.00000
```

| Pattern | Separation, forward (eV) | Reversed (eV) | Their mean (eV) | Less that at rest (meV) | Valence edge's shift (meV) | Conduction edge's shift (meV) |
| --- | --- | --- | --- | --- | --- | --- |
| 1 | 1.3718 | 1.1829 | 1.2773 | −67.6 | +28.4 | −39.1 |
| 2 | 1.2553 | 1.3452 | 1.3003 | −44.6 | +23.2 | −21.4 |
| 3 | 1.3259 | 1.2800 | 1.3030 | −41.9 | +10.9 | −31.1 |

The mean shift of the gap is −51.4 meV, with a standard error of 8.1 meV over the 3 patterns.

#### Main supercell at 300 K

Pattern 1, forward: 27 cycles, energy −900.6594 eV, root mean square force 0.530 eV/Å.

```
 spin component 1
 k-point     2 :       0.0000    0.0000   -0.5000
  band No.  band energies     occupation
    201       1.4997      1.00000
    202       1.5390      1.00000
    203       1.6232      1.00000
    204       1.7003      1.00000
    205       1.8431      1.00000
    206       1.9659      1.00000
    207       3.2543      0.00000
    208       3.3589      0.00000
    209       3.4464      0.00000
    210       3.5012      0.00000
    211       3.5183      0.00000
    212       3.6209      0.00000
```

Pattern 1, reversed: 28 cycles, energy −900.9357 eV, root mean square force 0.473 eV/Å.

```
 spin component 1
 k-point     2 :       0.0000    0.0000   -0.5000
  band No.  band energies     occupation
    201       1.5442      1.00000
    202       1.5921      1.00000
    203       1.7045      1.00000
    204       1.7476      1.00000
    205       1.9137      1.00000
    206       2.0368      0.00002
    207       2.9687      0.00000
    208       3.1272      0.00000
    209       3.3589      0.00000
    210       3.4291      0.00000
    211       3.5049      0.00000
    212       3.5485      0.00000
```

Pattern 2, forward: 24 cycles, energy −901.0883 eV, root mean square force 0.375 eV/Å.

```
 spin component 1
 k-point     2 :       0.0000    0.0000   -0.5000
  band No.  band energies     occupation
    201       1.5094      1.00000
    202       1.5543      1.00000
    203       1.6436      1.00000
    204       1.7568      1.00000
    205       1.9104      1.00000
    206       1.9786      1.00000
    207       3.1081      0.00000
    208       3.1662      0.00000
    209       3.3129      0.00000
    210       3.4659      0.00000
    211       3.5198      0.00000
    212       3.5454      0.00000
```

Pattern 2, reversed: 26 cycles, energy −900.7541 eV, root mean square force 0.462 eV/Å.

```
 spin component 1
 k-point     2 :       0.0000    0.0000   -0.5000
  band No.  band energies     occupation
    201       1.4927      1.00000
    202       1.5886      1.00000
    203       1.6825      1.00000
    204       1.7230      1.00000
    205       1.9127      1.00000
    206       2.0076      0.98490
    207       3.2856      0.00000
    208       3.4212      0.00000
    209       3.4765      0.00000
    210       3.5711      0.00000
    211       3.6020      0.00000
    212       3.6284      0.00000
```

Pattern 3, forward: 26 cycles, energy −900.9827 eV, root mean square force 0.420 eV/Å.

```
 spin component 1
 k-point     2 :       0.0000    0.0000   -0.5000
  band No.  band energies     occupation
    201       1.5041      1.00000
    202       1.5969      1.00000
    203       1.6945      1.00000
    204       1.7341      1.00000
    205       1.8603      1.00000
    206       1.9529      1.00000
    207       3.1950      0.00000
    208       3.2854      0.00000
    209       3.3658      0.00000
    210       3.3861      0.00000
    211       3.4922      0.00000
    212       3.5373      0.00000
```

Pattern 3, reversed: 24 cycles, energy −900.9264 eV, root mean square force 0.430 eV/Å.

```
 spin component 1
 k-point     2 :       0.0000    0.0000   -0.5000
  band No.  band energies     occupation
    201       1.5212      1.00000
    202       1.5899      1.00000
    203       1.6827      1.00000
    204       1.7430      1.00000
    205       1.9296      1.00000
    206       1.9927      0.99999
    207       3.1367      0.00000
    208       3.2670      0.00000
    209       3.4672      0.00000
    210       3.4925      0.00000
    211       3.5572      0.00000
    212       3.6266      0.00000
```

| Pattern | Separation, forward (eV) | Reversed (eV) | Their mean (eV) | Less that at rest (meV) | Valence edge's shift (meV) | Conduction edge's shift (meV) |
| --- | --- | --- | --- | --- | --- | --- |
| 1 | 1.2884 | 0.9319 | 1.1102 | −234.7 | +72.4 | −162.3 |
| 2 | 1.1295 | 1.2780 | 1.2037 | −141.2 | +64.2 | −77.0 |
| 3 | 1.2421 | 1.1440 | 1.1930 | −151.9 | +43.9 | −108.0 |

The mean shift of the gap is −175.9 meV, with a standard error of 29.6 meV over the 3 patterns.

#### Main supercell at 600 K

Pattern 1, forward: 28 cycles, energy −898.8700 eV, root mean square force 0.761 eV/Å.

```
 spin component 1
 k-point     2 :       0.0000    0.0000   -0.5000
  band No.  band energies     occupation
    201       1.5043      1.00000
    202       1.5622      1.00000
    203       1.6543      1.00000
    204       1.7282      1.00000
    205       1.8653      1.00000
    206       2.0062      1.00000
    207       3.1796      0.00000
    208       3.3218      0.00000
    209       3.3658      0.00000
    210       3.4593      0.00000
    211       3.5263      0.00000
    212       3.5913      0.00000
```

Pattern 1, reversed: 23 cycles, energy −899.4332 eV, root mean square force 0.661 eV/Å.

```
 spin component 1
 k-point     2 :       0.0000    0.0000   -0.5000
  band No.  band energies     occupation
    201       1.5654      1.00000
    202       1.6460      1.00000
    203       1.7830      1.00000
    204       1.8006      1.00000
    205       1.9661      1.00000
    206       2.0957      0.73661
    207       2.8147      0.00000
    208       3.0032      0.00000
    209       3.2959      0.00000
    210       3.3702      0.00000
    211       3.4491      0.00000
    212       3.5052      0.00000
```

Pattern 2, forward: 25 cycles, energy −899.7334 eV, root mean square force 0.507 eV/Å.

```
 spin component 1
 k-point     2 :       0.0000    0.0000   -0.5000
  band No.  band energies     occupation
    201       1.5513      1.00000
    202       1.6095      1.00000
    203       1.6715      1.00000
    204       1.8077      1.00000
    205       1.9802      1.00000
    206       2.0185      1.00000
    207       3.0179      0.00000
    208       3.0907      0.00000
    209       3.1998      0.00000
    210       3.4131      0.00000
    211       3.4723      0.00000
    212       3.5359      0.00000
```

Pattern 2, reversed: 25 cycles, energy −899.0456 eV, root mean square force 0.653 eV/Å.

```
 spin component 1
 k-point     2 :       0.0000    0.0000   -0.5000
  band No.  band energies     occupation
    201       1.5549      1.00000
    202       1.6472      1.00000
    203       1.7174      1.00000
    204       1.7793      1.00000
    205       1.9664      1.00000
    206       2.0788      0.29183
    207       3.2477      0.00000
    208       3.4187      0.00000
    209       3.4341      0.00000
    210       3.5414      0.00000
    211       3.5845      0.00000
    212       3.6183      0.00000
```

Pattern 3, forward: 26 cycles, energy −899.5176 eV, root mean square force 0.583 eV/Å.

```
 spin component 1
 k-point     2 :       0.0000    0.0000   -0.5000
  band No.  band energies     occupation
    201       1.5660      1.00000
    202       1.6545      1.00000
    203       1.7379      1.00000
    204       1.8159      1.00000
    205       1.8798      1.00000
    206       1.9855      0.49416
    207       3.0891      0.00000
    208       3.1999      0.00000
    209       3.2794      0.00000
    210       3.3283      0.00000
    211       3.4617      0.00000
    212       3.5034      0.00000
```

Pattern 3, reversed: 26 cycles, energy −899.4587 eV, root mean square force 0.587 eV/Å.

```
 spin component 1
 k-point     2 :       0.0000    0.0000   -0.5000
  band No.  band energies     occupation
    201       1.5567      1.00000
    202       1.6394      1.00000
    203       1.7186      1.00000
    204       1.8294      1.00000
    205       1.9868      1.00000
    206       2.0704      0.92374
    207       3.0584      0.00000
    208       3.2263      0.00000
    209       3.4138      0.00000
    210       3.4364      0.00000
    211       3.5043      0.00000
    212       3.5984      0.00000
```

| Pattern | Separation, forward (eV) | Reversed (eV) | Their mean (eV) | Less that at rest (meV) | Valence edge's shift (meV) | Conduction edge's shift (meV) |
| --- | --- | --- | --- | --- | --- | --- |
| 1 | 1.1734 | 0.7190 | 0.9462 | −398.7 | +122.1 | −276.6 |
| 2 | 0.9994 | 1.1689 | 1.0841 | −260.8 | +119.8 | −141.0 |
| 3 | 1.1036 | 0.9880 | 1.0458 | −299.1 | +99.0 | −200.1 |

The mean shift of the gap is −319.5 meV, with a standard error of 41.1 meV over the 3 patterns.

### Wider groups of levels

Displacements also make the edge's levels repel those a little further out. That narrows the gap in the real crystal too, but a supercell holds only a few of those levels, and one that happens to lie close can push far too hard. In a flat band the outermost level is also just that of the site which the displacements favour most. The mean of a wider group, cut off at the widest spacing between 0.15 and 0.35 eV from the edge, has none of these effects among its own levels, real or not, though it keeps those with deeper ones, and may take in other bands that move differently. Its difference from the edge's own shift is counted as an error. In the main supercell the wide groups have 2 and 2 of the valence and conduction levels, whose means lie 1.4064 eV apart at rest.

| Supercell | T (K) | Pattern | Separation, forward (eV) | Reversed (eV) | Their mean less that at rest (meV) |
| --- | --- | --- | --- | --- | --- |
| Main | 0 | 1 | 1.4621 | 1.2700 | −40.4 |
| Main | 0 | 2 | 1.3231 | 1.4251 | −32.3 |
| Main | 0 | 3 | 1.4118 | 1.3530 | −24.1 |
| Main | 300 | 1 | 1.4021 | 1.0727 | −169.0 |
| Main | 300 | 2 | 1.1926 | 1.3932 | −113.5 |
| Main | 300 | 3 | 1.3336 | 1.2407 | −119.3 |
| Main | 600 | 1 | 1.3150 | 0.8780 | −309.9 |
| Main | 600 | 2 | 1.0550 | 1.3106 | −223.7 |
| Main | 600 | 3 | 1.2118 | 1.1138 | −243.7 |

### The amplitudes against DFT's forces

The displaced supercells also test the amplitudes. DFT's forces F do the work W = −F·u against the displacements u, which for harmonic motion is twice the energy E above rest. So 2E − W/2 is the quadratic part of DFT's energy, which should equal the potential's harmonic energy, and W/2 − E is the quartic part.

| T (K) | Pattern | Potential's harmonic energy (eV) | E, mean of the pair (eV) | W, mean of the pair (eV) | Quadratic part (eV) | Quartic part (eV) |
| --- | --- | --- | --- | --- | --- | --- |
| 0 | 1 | 0.493 | 0.536 | 1.077 | 0.533 | 0.002 |
| 0 | 2 | 0.493 | 0.497 | 0.989 | 0.499 | −0.002 |
| 0 | 3 | 0.493 | 0.503 | 1.002 | 0.506 | −0.002 |
| 300 | 1 | 1.592 | 1.744 | 3.519 | 1.729 | 0.015 |
| 300 | 2 | 1.592 | 1.621 | 3.250 | 1.617 | 0.004 |
| 300 | 3 | 1.592 | 1.587 | 3.168 | 1.591 | −0.004 |
| 600 | 1 | 3.065 | 3.390 | 6.880 | 3.341 | 0.050 |
| 600 | 2 | 3.065 | 3.152 | 6.393 | 3.109 | 0.044 |
| 600 | 3 | 3.065 | 3.054 | 6.095 | 3.060 | −0.006 |

The mean work over twice the potential's mean harmonic energy is r = 1.037 at 0 K, r = 1.040 at 300 K and r = 1.053 at 600 K. A ratio above 1, from either part, means that DFT's own amplitudes would be smaller. Their squares, and with them the shift, go as 1/√r at 0 K and nearer to 1/r when warm.

### Polar waves longer than the supercell

A periodic supercell holds no wave longer than itself, and so misses the long-range field of those longitudinal optical phonons, which binds a free electron and a free hole. That part is added by Fröhlich's model, to lowest order, over a sphere of wave vectors with the volume of the supercell's zone. Its radius is q = (6π²/1378)^(1/3) = 0.3503 Å⁻¹. A phonon of energy ħω and strength s moves an edge of mass m into the gap by s (e²k/π) [(n + 1) arctan(q/k) + (n/2) ln|(q − k)/(q + k)|], where k = √(2mω/ħ), n is its Bose occupation and e² = 14.400 eV Å. The second term, for absorption, works against the first, so this part need not grow on warming. Its singularity at q = k is rounded off over a tenth of k.

The phonons and strengths are the poles of the inverse of the direction-averaged permittivity, from this structure's Born charges, modes at Γ and electronic permittivity, ε∞ = 4.500. Those three are taken from the calculation of the permittivity and Born charges, by perturbation theory and finite displacements. The strengths add up to 0.0522, which is 1/ε∞ less the inverse of the static permittivity. The bands' curvatures are second differences of VASP's r²SCAN levels in the relaxed structure, at each edge and 0.05 Å⁻¹ to either side of it:

| Inverse mass (1/mₑ) | Along x | Along y | Along z |
| --- | --- | --- | --- |
| Holes | 0.031 | 1.092 | 1.207 |
| Electrons | 0.892 | 0.199 | 0.588 |

The masses are the inverses of these, and are capped at 50 electron masses. An inverse mass under 0.1 means that the level moves by under 1 meV over that step, or the wrong way, so it shows little more than that the band is flat there. The formula is averaged over 400 directions d, along each of which the inverse mass is the sum of d²/m over x, y and z. Those masses are from a run without a U that started from parallel spins, and the permittivity has its own calculation's spin order and U, so they need not be of the supercell's electronic state.

| Phonon (meV) | Strength s | Hole at 0 K (meV) | Electron at 0 K (meV) | Hole at 300 K (meV) | Electron at 300 K (meV) | Hole at 600 K (meV) | Electron at 600 K (meV) |
| --- | --- | --- | --- | --- | --- | --- | --- |
| 2.67 | 0.0001 | 0.0 | 0.0 | 0.3 | 0.3 | 0.5 | 0.6 |
| 2.84 | 0.0001 | 0.0 | 0.0 | 0.3 | 0.3 | 0.5 | 0.6 |
| 3.24 | 0.0002 | 0.0 | 0.0 | 0.3 | 0.3 | 0.6 | 0.6 |
| 3.67 | 0.0005 | 0.1 | 0.1 | 0.9 | 1.0 | 1.8 | 1.9 |
| 4.20 | 0.0003 | 0.1 | 0.1 | 0.5 | 0.5 | 0.9 | 1.0 |
| 5.13 | 0.0014 | 0.4 | 0.5 | 2.2 | 2.4 | 4.1 | 4.5 |
| 5.59 | 0.0002 | 0.1 | 0.1 | 0.2 | 0.3 | 0.5 | 0.5 |
| 6.25 | 0.0004 | 0.2 | 0.2 | 0.6 | 0.7 | 1.2 | 1.3 |
| 6.57 | 0.0006 | 0.2 | 0.2 | 0.8 | 0.8 | 1.4 | 1.6 |
| 7.18 | 0.0003 | 0.1 | 0.1 | 0.4 | 0.4 | 0.7 | 0.7 |
| 7.50 | 0.0002 | 0.1 | 0.1 | 0.3 | 0.3 | 0.5 | 0.6 |
| 9.66 | 0.0003 | 0.1 | 0.1 | 0.3 | 0.4 | 0.6 | 0.6 |
| 11.29 | 0.0004 | 0.2 | 0.2 | 0.5 | 0.5 | 0.8 | 0.9 |
| 11.55 | 0.0016 | 0.7 | 0.7 | 1.7 | 1.8 | 2.9 | 3.2 |
| 11.68 | 0.0003 | 0.1 | 0.2 | 0.3 | 0.4 | 0.6 | 0.7 |
| 12.23 | 0.0006 | 0.3 | 0.3 | 0.6 | 0.7 | 1.1 | 1.2 |
| 13.07 | 0.0001 | 0.1 | 0.1 | 0.1 | 0.1 | 0.2 | 0.2 |
| 13.18 | 0.0002 | 0.1 | 0.1 | 0.2 | 0.3 | 0.4 | 0.5 |
| 13.20 | 0.0004 | 0.2 | 0.2 | 0.4 | 0.4 | 0.7 | 0.7 |
| 14.07 | 0.0002 | 0.1 | 0.1 | 0.2 | 0.2 | 0.3 | 0.3 |
| 14.81 | 0.0005 | 0.3 | 0.3 | 0.5 | 0.6 | 0.9 | 1.0 |
| 15.46 | 0.0004 | 0.2 | 0.2 | 0.4 | 0.5 | 0.7 | 0.8 |
| 16.11 | 0.0014 | 0.7 | 0.7 | 1.3 | 1.4 | 2.1 | 2.3 |
| 17.21 | 0.0019 | 1.0 | 1.0 | 1.7 | 1.9 | 2.7 | 3.1 |
| 17.92 | 0.0021 | 1.1 | 1.2 | 2.0 | 2.2 | 3.1 | 3.5 |
| 20.92 | 0.0010 | 0.6 | 0.6 | 0.9 | 1.0 | 1.3 | 1.5 |
| 22.78 | 0.0047 | 2.8 | 3.0 | 4.1 | 4.5 | 6.1 | 6.9 |
| 26.08 | 0.0003 | 0.2 | 0.2 | 0.3 | 0.3 | 0.4 | 0.5 |
| 26.62 | 0.0003 | 0.2 | 0.2 | 0.3 | 0.3 | 0.4 | 0.4 |
| 27.07 | 0.0039 | 2.4 | 2.6 | 3.2 | 3.6 | 4.6 | 5.2 |
| 28.12 | 0.0012 | 0.8 | 0.8 | 1.0 | 1.1 | 1.4 | 1.6 |
| 28.51 | 0.0022 | 1.4 | 1.5 | 1.8 | 2.0 | 2.6 | 2.9 |
| 28.98 | 0.0052 | 3.3 | 3.6 | 4.3 | 4.8 | 6.1 | 6.9 |
| 29.38 | 0.0034 | 2.2 | 2.3 | 2.8 | 3.1 | 3.9 | 4.4 |
| 30.63 | 0.0025 | 1.6 | 1.7 | 2.1 | 2.3 | 2.8 | 3.2 |
| 38.41 | 0.0002 | 0.1 | 0.2 | 0.2 | 0.2 | 0.2 | 0.2 |
| 40.73 | 0.0019 | 1.4 | 1.5 | 1.6 | 1.7 | 2.0 | 2.2 |
| 43.13 | 0.0008 | 0.6 | 0.6 | 0.7 | 0.7 | 0.8 | 0.9 |
| 44.05 | 0.0028 | 2.1 | 2.3 | 2.3 | 2.5 | 2.9 | 3.2 |
| 51.57 | 0.0065 | 5.1 | 5.5 | 5.5 | 6.0 | 6.5 | 7.2 |
| 55.57 | 0.0005 | 0.4 | 0.4 | 0.4 | 0.4 | 0.5 | 0.5 |
| Sum | 0.0522 | 31.6 | 33.9 | 48.3 | 53.1 | 72.3 | 80.7 |

Both edges move into the gap, so its shift is minus their sum. A band isn't parabolic over the whole sphere, so the sum is repeated with every mass halved and doubled, and the larger change is its error bar.

| T (K) | Shift of the gap (meV) | With the masses halved | Doubled | Error bar |
| --- | --- | --- | --- | --- |
| 0 | −65.5 | −50.0 | −83.3 | 17.8 |
| 300 | −101.4 | −80.1 | −121.7 | 21.3 |
| 600 | −153.0 | −124.1 | −174.3 | 28.9 |

Fröhlich's coupling constant, the sum of s e²k/2ħω averaged over directions, is 1.75 for holes and 1.84 for electrons with these masses. The carriers' calculation uses its own bands' thermally averaged masses and one effective phonon, so its constants differ.

### Thermal expansion

The supercells keep the static lattice. In the calculation of compression and biaxial strain, VASP's relaxations under pressure changed this polymorph's gap by dE/d ln V = 2.45 eV. The calculation of thermal expansion and heat capacity works to first order in the phonons' Grüneisen tensors, in the structure search's learned potential, which isn't PET-MAD. It gave the volume's expansion coefficient, in 10⁻⁶/K, as 52.0 at 100 K, 57.9 at 200 K, 59.4 at 300 K, 60.0 at 400 K and 60.4 at 600 K. That is joined by straight lines from zero at 0 K and integrated. This leaves out the expansion by zero-point motion, and takes the cell to swell in the shape in which it shrinks under pressure.

| T (K) | ΔV/V | Shift of the gap (meV) |
| --- | --- | --- |
| 300 | 0.01396 | 2.45 eV × 0.01396 = +34.2 |
| 600 | 0.03197 | 2.45 eV × 0.03197 = +78.3 |

### Error bars and the sum

The sampling error is the standard error over the patterns. The error from the choice of levels is the difference from the wide groups' mean shifts, of −32.3 meV at 0 K, −134.0 meV at 300 K and −259.1 meV at 600 K. The error from the amplitudes is the shift times |1/√r − 1| at 0 K, and times |1/r − 1| above.

| T (K) | Sampling (meV) | Choice of levels (meV) | Supercell's size, by the wider groups (meV) | Amplitudes (meV) | In quadrature (meV) | DFT's restoring work over the harmonic one |
| --- | --- | --- | --- | --- | --- | --- |
| 0 | 8.1 | 19.1 | not tested | 0.9 | 20.8 | 1.04 |
| 300 | 29.6 | 42.0 | not tested | 6.8 | 51.8 | 1.04 |
| 600 | 41.1 | 60.4 | not tested | 16.1 | 74.8 | 1.05 |

The parts add up as follows, and their bars in quadrature.

| T (K) | In the supercell (meV) | By longer polar waves (meV) | By expansion (meV) | In all (meV) |
| --- | --- | --- | --- | --- |
| 0 | −51 ± 21 | −65 ± 18 | 0 | −116 ± 27 |
| 300 | −176 ± 52 | −101 ± 21 | +34 | −243 ± 56 |
| 600 | −320 ± 75 | −153 ± 29 | +78 | −395 ± 80 |

Between 300 and 600 K the slope is (−395 − (−243))/300 = −0.507 meV/K. The patterns' own slopes in the supercell are −0.547, −0.399 and −0.491 meV/K, with a standard error of 0.043. The errors from the levels, the size and the amplitudes change between those temperatures by 0.062, 0.000 and 0.031 meV/K, and all four in quadrature give ±0.081 meV/K.

If one phonon of energy E did it all, the supercell's shift would be A coth(E/2kT). A least-squares fit to the three temperatures gives A = −52.9 meV and E = 17.0 meV, and misses by at most 9.5 meV. Fitted one at a time, the patterns give 18.3, 18.1 and 14.6 meV, a standard error of 1.2. Fitted in the same way, the wider groups of levels give 13.0. The supercell's mean phonon has 16.9 meV.

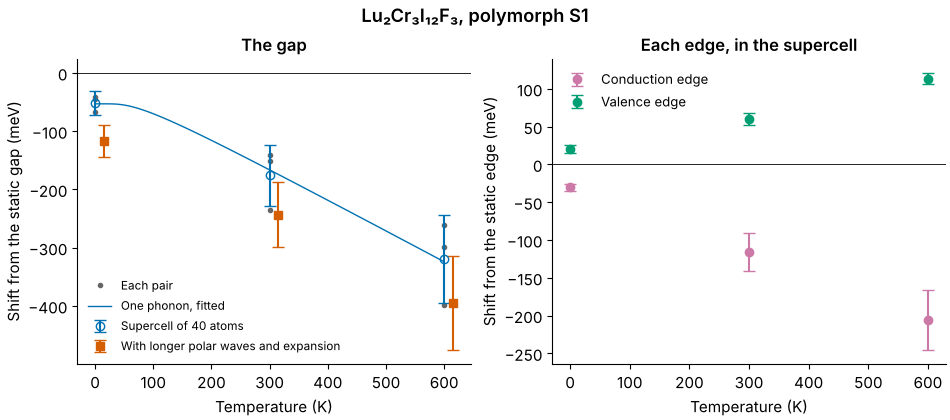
The gap's shift from its value with the atoms at rest, with its error bars (left), and each edge's shift in the main supercell, with its standard error (right). Points of one temperature are set a little apart.

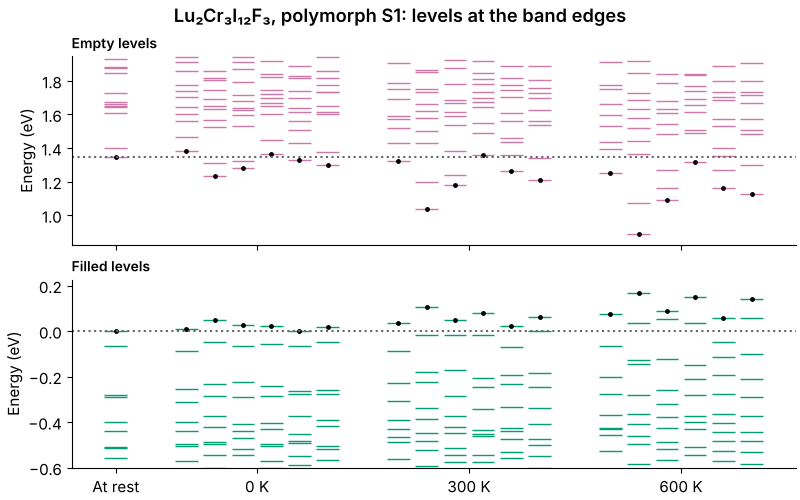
The levels at each band edge's wave vector in the main supercell, at rest and in each displaced arrangement that is used, measured from the highest filled level at rest. Black dots are the means that stand for the edges, and the dotted lines are those at rest.

### Limits

No bar covers the functional's error in the coupling, or the error of the expansion's part. Self-trapping, spin disorder and spin–orbit coupling are left out. Each edge is followed at one wave vector and in one spin, and another may pass it.

The phonons are those of the potential's own structure, whose atoms lie up to 0.33 Å from DFT's.

The longer polar waves' part is for a free electron and a free hole, and would be smaller for a bound pair. Its bar is from halving and doubling the masses. They come from a run without a U that started from parallel spins, so this state's own may lie outside that range.

The expansion by zero-point motion is left out.

### Wall time and hardware

Phonons by finite displacements in PET-MAD, supercells of 40 atoms: 146 s of wall time on 16 virtual x86-64 CPUs (Intel(R) Xeon(R) Processor), loading included

## Molecular dynamics of Lu2Cr3I12F3, polymorph S1

Classical molecular dynamics in a learned interatomic potential, by velocity Verlet with stochastic rescaling of the velocities and of the cell, which sample the constant-temperature, constant-pressure ensemble. It asks whether the structure survives heat, where it melts, and how its atoms move. The nuclei are classical, which overstates the heat capacity and the expansion of light or stiffly bound atoms near room temperature, and understates their motion. The potential has no explicit electrons or spins. The runs last tens of picoseconds in small boxes, so surviving them shows that nothing happens quickly, and says nothing of slow decomposition.

### The box

Relaxed again in the learned potential, the cell has 40 atoms, with a = 7.969, b = 11.663 and c = 15.625 Å, α = 111.9°, β = 94.7° and γ = 90.0°. Its volume is 33.551 Å³ per atom, 2.6% less than in r²SCAN+rVV10. This is the smallest cell with its shortest edges, and all directions below refer to it.

| Atom | Element | x | y | z |
| --- | --- | --- | --- | --- |
| 1 | F | 0.6967 | 0.7170 | 0.4340 |
| 2 | F | 0.3033 | 0.2830 | 0.5660 |
| 3 | F | 0.5928 | 0.9796 | 0.5606 |
| 4 | F | 0.5928 | 0.5810 | 0.5606 |
| 5 | F | 0.4072 | 0.0204 | 0.4394 |
| 6 | F | 0.4072 | 0.4190 | 0.4394 |
| 7 | Cr | 0.1993 | 0.0677 | 0.7978 |
| 8 | Cr | 0.1993 | 0.7300 | 0.7978 |
| 9 | Cr | 0.0000 | 0.6678 | 0.0000 |
| 10 | Cr | 0.0000 | 0.3322 | 0.0000 |
| 11 | Cr | 0.8007 | 0.2700 | 0.2022 |
| 12 | Cr | 0.8007 | 0.9323 | 0.2022 |
| 13 | I | 0.2859 | 0.6997 | 0.3993 |
| 14 | I | 0.0431 | 0.7664 | 0.1866 |
| 15 | I | 0.1315 | 0.6183 | 0.6092 |
| 16 | I | 0.0431 | 0.4202 | 0.1866 |
| 17 | I | 0.1315 | 0.9908 | 0.6092 |
| 18 | I | 0.7141 | 0.3003 | 0.6007 |
| 19 | I | 0.8685 | 0.3817 | 0.3908 |
| 20 | I | 0.9569 | 0.2336 | 0.8134 |
| 21 | I | 0.8685 | 0.0092 | 0.3908 |
| 22 | I | 0.9569 | 0.5798 | 0.8134 |
| 23 | I | 0.9644 | 0.8996 | 0.7992 |
| 24 | I | 0.4322 | 0.8949 | 0.7898 |
| 25 | I | 0.7562 | 0.8346 | 0.0138 |
| 26 | I | 0.7562 | 0.1792 | 0.0138 |
| 27 | I | 0.7638 | 0.4996 | 0.9993 |
| 28 | I | 0.2362 | 0.5004 | 0.0007 |
| 29 | I | 0.4501 | 0.5687 | 0.7900 |
| 30 | I | 0.5499 | 0.4313 | 0.2100 |
| 31 | I | 0.4501 | 0.2213 | 0.7900 |
| 32 | I | 0.5499 | 0.7787 | 0.2100 |
| 33 | I | 0.5678 | 0.1051 | 0.2102 |
| 34 | I | 0.0356 | 0.1004 | 0.2008 |
| 35 | I | 0.2438 | 0.1654 | 0.9862 |
| 36 | I | 0.2438 | 0.8208 | 0.9862 |
| 37 | Lu | 0.5768 | 0.8711 | 0.4165 |
| 38 | Lu | 0.5768 | 0.5454 | 0.4165 |
| 39 | Lu | 0.4232 | 0.4546 | 0.5835 |
| 40 | Lu | 0.4232 | 0.1289 | 0.5835 |

It was repeated 2×2×2 times, which gives 320 atoms and a box 15.9 Å wide at its narrowest. The time step was 2 fs, set by the lightest atom.

### Heating until it flows

Three independent runs began at 100 K and were heated at 20 K/ps at zero pressure, with the cell free to change size and shape. The first run's table has every element. Each row is a mean over 2 ps. An element's order is the projection of its 20 strongest Bragg amplitudes on those of the crystal at rest, Re Σ F(hkl) F₀(hkl)* / Σ |F₀(hkl)|². Vibration lowers it gently, and melting takes it to 0. Its move is the mean squared shift, in Å², of its atoms' mean positions since two rows before. The order counts as lost from where its mean over the atoms stays under 0.25, which sliding layers or turning groups can bring about too. The box flows from where every element's move stays over 1.5 Å².

| T (K) | Enthalpy (meV/atom) | V (Å³/atom) | F order | Cr order | I order | Lu order | Mean order | F move | Cr move | I move | Lu move |
| --- | --- | --- | --- | --- | --- | --- | --- | --- | --- | --- | --- |
| 120 | 0.0 | 33.754 | 0.98 | 0.98 | 0.96 | 0.99 | 0.97 | 0.00 | 0.00 | 0.00 | 0.00 |
| 160 | 10.2 | 33.840 | 0.98 | 0.98 | 0.94 | 0.98 | 0.96 | 0.00 | 0.00 | 0.00 | 0.00 |
| 200 | 20.7 | 33.766 | 0.97 | 0.97 | 0.92 | 0.97 | 0.94 | 0.01 | 0.01 | 0.01 | 0.01 |
| 240 | 31.9 | 33.931 | 0.96 | 0.96 | 0.90 | 0.97 | 0.93 | 0.00 | 0.00 | 0.00 | 0.00 |
| 280 | 41.2 | 33.869 | 0.95 | 0.96 | 0.89 | 0.96 | 0.92 | 0.00 | 0.00 | 0.00 | 0.00 |
| 320 | 51.3 | 34.190 | 0.95 | 0.94 | 0.87 | 0.96 | 0.90 | 0.01 | 0.01 | 0.01 | 0.01 |
| 360 | 67.2 | 34.389 | 0.94 | 0.94 | 0.86 | 0.95 | 0.89 | 0.01 | 0.00 | 0.01 | 0.01 |
| 400 | 71.0 | 34.490 | 0.94 | 0.95 | 0.86 | 0.95 | 0.89 | 0.01 | 0.01 | 0.01 | 0.01 |
| 440 | 86.0 | 34.662 | 0.94 | 0.94 | 0.85 | 0.95 | 0.89 | 0.01 | 0.01 | 0.01 | 0.01 |
| 480 | 95.4 | 34.424 | 0.93 | 0.94 | 0.84 | 0.95 | 0.88 | 0.01 | 0.01 | 0.01 | 0.01 |
| 520 | 103.5 | 34.377 | 0.93 | 0.94 | 0.83 | 0.95 | 0.88 | 0.01 | 0.01 | 0.01 | 0.01 |
| 560 | 112.7 | 34.383 | 0.93 | 0.93 | 0.82 | 0.94 | 0.86 | 0.01 | 0.01 | 0.01 | 0.01 |
| 600 | 127.8 | 34.983 | 0.91 | 0.92 | 0.80 | 0.93 | 0.85 | 0.02 | 0.02 | 0.02 | 0.02 |
| 640 | 135.4 | 34.788 | 0.91 | 0.92 | 0.79 | 0.93 | 0.84 | 0.02 | 0.02 | 0.02 | 0.02 |
| 680 | 146.5 | 34.492 | 0.91 | 0.92 | 0.80 | 0.94 | 0.85 | 0.01 | 0.01 | 0.01 | 0.01 |
| 720 | 164.5 | 34.490 | 0.91 | 0.92 | 0.79 | 0.93 | 0.84 | 0.02 | 0.02 | 0.02 | 0.02 |
| 760 | 171.0 | 34.861 | 0.90 | 0.91 | 0.77 | 0.92 | 0.83 | 0.02 | 0.01 | 0.01 | 0.01 |
| 800 | 181.7 | 35.112 | 0.88 | 0.90 | 0.75 | 0.91 | 0.81 | 0.01 | 0.01 | 0.02 | 0.01 |
| 840 | 187.5 | 34.818 | 0.86 | 0.88 | 0.73 | 0.90 | 0.79 | 0.02 | 0.01 | 0.02 | 0.02 |
| 880 | 203.9 | 35.469 | 0.85 | 0.86 | 0.69 | 0.87 | 0.76 | 0.04 | 0.04 | 0.04 | 0.05 |
| 920 | 213.1 | 35.636 | 0.86 | 0.88 | 0.71 | 0.89 | 0.77 | 0.04 | 0.02 | 0.03 | 0.04 |
| 960 | 236.1 | 35.684 | 0.86 | 0.86 | 0.69 | 0.88 | 0.76 | 0.03 | 0.03 | 0.04 | 0.03 |
| 1000 | 231.1 | 36.282 | 0.85 | 0.86 | 0.68 | 0.88 | 0.75 | 0.06 | 0.05 | 0.06 | 0.05 |
| 1040 | 243.3 | 36.194 | 0.86 | 0.86 | 0.66 | 0.88 | 0.74 | 0.05 | 0.03 | 0.04 | 0.05 |
| 1080 | 258.8 | 36.301 | 0.85 | 0.85 | 0.64 | 0.87 | 0.73 | 0.01 | 0.01 | 0.02 | 0.01 |
| 1120 | 279.9 | 36.240 | 0.83 | 0.84 | 0.61 | 0.85 | 0.70 | 0.03 | 0.02 | 0.03 | 0.03 |
| 1160 | 279.8 | 36.023 | 0.83 | 0.84 | 0.62 | 0.85 | 0.71 | 0.06 | 0.04 | 0.05 | 0.06 |
| 1200 | 303.4 | 36.292 | 0.77 | 0.76 | 0.49 | 0.77 | 0.60 | 0.31 | 0.31 | 0.33 | 0.31 |
| 1240 | 323.0 | 36.544 | 0.82 | 0.79 | 0.55 | 0.83 | 0.65 | 0.04 | 0.03 | 0.05 | 0.04 |
| 1280 | 321.4 | 37.014 | 0.74 | 0.71 | 0.40 | 0.75 | 0.53 | 0.59 | 0.66 | 0.68 | 0.61 |
| 1320 | 352.6 | 37.131 | 0.76 | 0.75 | 0.48 | 0.78 | 0.59 | 0.08 | 0.08 | 0.10 | 0.09 |
| 1360 | 358.8 | 36.306 | 0.75 | 0.74 | 0.46 | 0.78 | 0.58 | 0.45 | 0.55 | 0.54 | 0.48 |
| 1400 | 350.9 | 36.639 | 0.73 | 0.70 | 0.40 | 0.76 | 0.53 | 0.29 | 0.35 | 0.35 | 0.31 |
| 1440 | 375.0 | 37.464 | 0.71 | 0.68 | 0.39 | 0.74 | 0.51 | 0.34 | 0.41 | 0.42 | 0.35 |
| 1480 | 383.2 | 37.679 | 0.72 | 0.69 | 0.39 | 0.74 | 0.52 | 0.40 | 0.45 | 0.47 | 0.43 |
| 1520 | 396.3 | 37.488 | 0.62 | 0.55 | 0.26 | 0.61 | 0.39 | 0.87 | 0.87 | 0.89 | 0.86 |
| 1560 | 435.0 | 37.447 | 0.39 | 0.22 | 0.03 | 0.30 | 0.14 | 1.73 | 1.95 | 1.99 | 1.85 |
| 1600 | 447.0 | 37.525 | 0.49 | 0.42 | 0.15 | 0.46 | 0.27 | 1.16 | 0.09 | 0.35 | 0.28 |
| 1640 | 458.0 | 38.001 | 0.58 | 0.61 | 0.33 | 0.62 | 0.44 | 1.82 | 1.08 | 1.24 | 1.20 |
| 1680 | 483.0 | 38.794 | 0.58 | 0.54 | 0.29 | 0.64 | 0.41 | 1.24 | 1.32 | 1.57 | 1.24 |
| 1720 | 572.1 | 39.435 | 0.46 | 0.20 | 0.08 | 0.48 | 0.20 | 1.53 | 2.38 | 3.82 | 1.30 |
| 1760 | 651.5 | 41.266 | 0.22 | 0.03 | 0.01 | 0.18 | 0.06 | 5.23 | 8.01 | 11.60 | 3.78 |
| 1800 | 660.2 | 42.931 | 0.13 | 0.00 | 0.00 | 0.07 | 0.03 | 8.40 | 8.63 | 16.83 | 5.76 |
| 1840 | 673.7 | 43.083 | 0.05 | -0.01 | 0.01 | 0.05 | 0.02 | 10.33 | 11.66 | 17.41 | 7.80 |
| 1880 | 700.4 | 44.678 | 0.12 | 0.02 | 0.00 | 0.03 | 0.02 | 13.65 | 20.25 | 21.63 | 11.69 |
| 1920 | 724.9 | 46.943 | 0.10 | -0.01 | -0.01 | 0.06 | 0.01 | 11.46 | 19.57 | 24.11 | 9.77 |

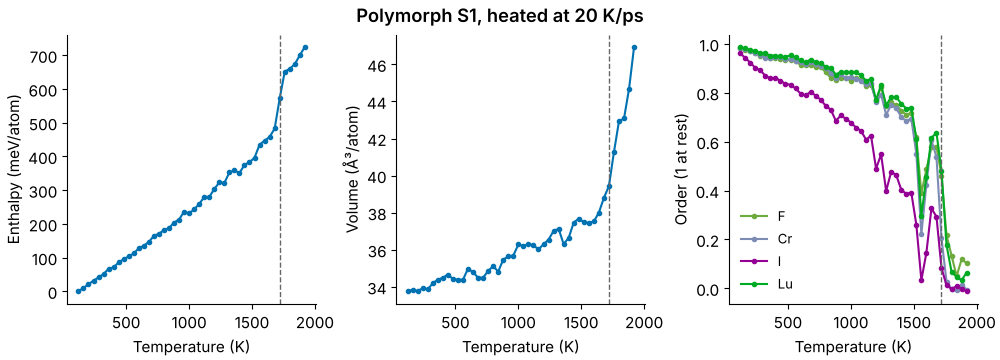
The enthalpy (from the first point), volume and each element's order as polymorph S1 is heated at 20 K/ps in the learned potential. The dashed line, at 1720 K, is where the order's mean over the atoms falls under 0.25 for good.

Heated at 20 K/ps, the crystal lost its order at about 1720 K, and all its atoms flowed from about 1760 K. A perfect crystal with no surface superheats at this rate, so it would melt below where it flowed.

Another run, with the order's mean over the atoms, and the least move among the elements:

| T (K) | Enthalpy (meV/atom) | V (Å³/atom) | Mean order | Move |
| --- | --- | --- | --- | --- |
| 120 | 0.0 | 33.804 | 0.97 | 0.00 |
| 160 | 9.1 | 33.811 | 0.96 | 0.00 |
| 200 | 19.9 | 33.884 | 0.94 | 0.01 |
| 240 | 31.7 | 34.020 | 0.93 | 0.00 |
| 280 | 43.4 | 34.016 | 0.92 | 0.00 |
| 320 | 51.1 | 34.030 | 0.92 | 0.01 |
| 360 | 58.8 | 34.042 | 0.91 | 0.01 |
| 400 | 74.8 | 34.125 | 0.89 | 0.01 |
| 440 | 80.4 | 34.142 | 0.89 | 0.01 |
| 480 | 92.1 | 34.172 | 0.88 | 0.01 |
| 520 | 105.8 | 34.682 | 0.85 | 0.01 |
| 560 | 114.2 | 34.506 | 0.81 | 0.06 |
| 600 | 124.7 | 34.994 | 0.82 | 0.03 |
| 640 | 138.1 | 34.899 | 0.75 | 0.15 |
| 680 | 149.1 | 34.912 | 0.77 | 0.01 |
| 720 | 157.9 | 35.518 | 0.67 | 0.28 |
| 760 | 172.6 | 35.501 | 0.72 | 0.04 |
| 800 | 182.3 | 34.992 | 0.68 | 0.30 |
| 840 | 192.1 | 35.291 | 0.46 | 0.59 |
| 880 | 211.6 | 35.714 | 0.57 | 0.38 |
| 920 | 220.6 | 35.409 | 0.62 | 0.87 |
| 960 | 227.9 | 35.279 | 0.69 | 0.28 |
| 1000 | 236.3 | 35.528 | 0.62 | 0.49 |
| 1040 | 251.5 | 35.072 | 0.54 | 0.39 |
| 1080 | 264.7 | 35.998 | 0.64 | 0.02 |
| 1120 | 263.8 | 35.903 | 0.59 | 0.02 |
| 1160 | 285.5 | 35.934 | 0.68 | 0.08 |
| 1200 | 303.9 | 36.296 | 0.59 | 0.51 |
| 1240 | 311.1 | 36.639 | 0.66 | 0.07 |
| 1280 | 323.6 | 36.695 | 0.56 | 0.51 |
| 1320 | 347.2 | 36.674 | 0.58 | 0.10 |
| 1360 | 337.1 | 36.322 | 0.61 | 0.42 |
| 1400 | 363.8 | 36.617 | 0.62 | 0.11 |
| 1440 | 373.5 | 36.611 | 0.53 | 0.39 |
| 1480 | 385.7 | 36.620 | 0.58 | 0.07 |
| 1520 | 416.0 | 37.476 | 0.42 | 0.72 |
| 1560 | 431.1 | 37.792 | 0.53 | 0.14 |
| 1600 | 448.4 | 37.843 | 0.51 | 0.54 |
| 1640 | 497.3 | 38.872 | 0.39 | 0.61 |
| 1680 | 571.2 | 39.732 | 0.17 | 2.12 |
| 1720 | 634.8 | 41.771 | 0.07 | 6.43 |
| 1760 | 672.6 | 43.529 | 0.03 | 7.15 |
| 1800 | 670.7 | 44.629 | 0.04 | 8.73 |
| 1840 | 703.2 | 45.581 | 0.03 | 10.15 |
| 1880 | 735.5 | 46.654 | 0.01 | 11.93 |

Another run, with the order's mean over the atoms, and the least move among the elements:

| T (K) | Enthalpy (meV/atom) | V (Å³/atom) | Mean order | Move |
| --- | --- | --- | --- | --- |
| 120 | 0.0 | 33.684 | 0.96 | 0.00 |
| 160 | 8.8 | 33.638 | 0.95 | 0.00 |
| 200 | 19.3 | 33.839 | 0.94 | 0.01 |
| 240 | 31.1 | 34.085 | 0.93 | 0.00 |
| 280 | 43.3 | 34.167 | 0.91 | 0.00 |
| 320 | 51.7 | 34.116 | 0.90 | 0.01 |
| 360 | 62.5 | 34.301 | 0.89 | 0.01 |
| 400 | 71.2 | 34.360 | 0.89 | 0.01 |
| 440 | 86.5 | 34.474 | 0.85 | 0.01 |
| 480 | 97.9 | 34.466 | 0.82 | 0.02 |
| 520 | 104.3 | 34.482 | 0.80 | 0.05 |
| 560 | 114.1 | 34.739 | 0.80 | 0.06 |
| 600 | 127.1 | 35.054 | 0.80 | 0.03 |
| 640 | 137.8 | 34.935 | 0.80 | 0.01 |
| 680 | 150.7 | 34.956 | 0.81 | 0.03 |
| 720 | 158.5 | 35.566 | 0.79 | 0.03 |
| 760 | 175.5 | 35.823 | 0.78 | 0.01 |
| 800 | 185.0 | 35.824 | 0.76 | 0.07 |
| 840 | 195.2 | 35.424 | 0.77 | 0.07 |
| 880 | 207.8 | 34.965 | 0.76 | 0.01 |
| 920 | 213.6 | 35.360 | 0.75 | 0.02 |
| 960 | 221.4 | 35.760 | 0.73 | 0.04 |
| 1000 | 229.1 | 36.245 | 0.69 | 0.12 |
| 1040 | 247.4 | 36.537 | 0.66 | 0.10 |
| 1080 | 268.9 | 36.630 | 0.68 | 0.02 |
| 1120 | 268.0 | 36.594 | 0.70 | 0.15 |
| 1160 | 279.2 | 35.981 | 0.67 | 0.18 |
| 1200 | 293.2 | 36.152 | 0.68 | 0.04 |
| 1240 | 308.1 | 36.293 | 0.66 | 0.03 |
| 1280 | 309.9 | 35.918 | 0.56 | 0.41 |
| 1320 | 323.8 | 36.358 | 0.61 | 0.03 |
| 1360 | 338.4 | 36.589 | 0.52 | 0.71 |
| 1400 | 374.4 | 37.256 | 0.57 | 0.12 |
| 1440 | 371.9 | 36.768 | 0.51 | 0.74 |
| 1480 | 400.7 | 37.149 | 0.33 | 1.09 |
| 1520 | 402.2 | 37.206 | 0.42 | 0.07 |
| 1560 | 440.8 | 37.470 | 0.49 | 0.64 |
| 1600 | 459.0 | 37.633 | 0.51 | 0.35 |
| 1640 | 487.6 | 37.894 | 0.42 | 0.28 |
| 1680 | 551.0 | 39.391 | 0.26 | 1.43 |
| 1720 | 614.3 | 41.843 | 0.14 | 2.50 |
| 1760 | 666.1 | 44.641 | 0.07 | 4.80 |
| 1800 | 696.4 | 46.244 | 0.04 | 8.37 |
| 1840 | 731.6 | 47.667 | 0.03 | 11.19 |
| 1880 | 738.5 | 50.386 | 0.02 | 15.66 |
| 1920 | 753.7 | 52.356 | 0.02 | 13.16 |

Read in the same way, the runs give:

| Run | Order lost (K) | Flows (K) |
| --- | --- | --- |
| 1 | 1720 | 1760 |
| 2 | 1680 | 1680 |
| 3 | 1720 | 1720 |

Over 3 independent heating runs the order was lost at 1707 ± 20 K. That error is the runs' scatter, and leaves out the potential's own. It is the standard error of the mean, or half the step between rows if that is larger.

### The crystal beside its own melt

A second copy of the box was melted, and cooled to 1240 K. That melt and the crystal were each followed there for 8 ps at zero pressure. The enthalpy is from the crystal at rest. Errors are from five blocks, and are doubled, since blocks so short are correlated.

|  | Enthalpy (meV/atom) | V (Å³/atom) |
| --- | --- | --- |
| Crystal | 342.6 ± 9.9 | 36.692 ± 0.251 |
| Melt | 530.1 ± 8.0 | 47.554 ± 1.709 |

So the difference in enthalpy at that temperature is 530.1 − 342.6 = 187 ± 13 meV per atom, and the volume changes by 47.554/36.692 − 1 = 30%. A melt that is thick at that temperature may not have had time to settle, which those errors leave out. This is not given as a heat of melting, since a separate melt at 1430 K took 63.0 Å³ per atom, against 51.4 in a shorter run.

That separate melt had volumes of 62.91, 65.79, 67.27, 65.98, 64.37, 65.29, 64.20, 59.66, 58.40 and 56.23 Å³ per atom in successive tenths of its run.

A surface takes away the barrier to melting, so such a melt was stacked on a slab of the crystal 60.7 Å thick, cut across the c axis where that leaves the least dipole. That gave 960 atoms, 102.5 Å long, with two interfaces of 386 Å². Copies settled for 4 ps at each temperature and then ran for 40 ps at zero pressure. Melting takes up heat and freezing gives it out, so the enthalpy shows which side grows. The table has it in meV per atom, from the mean of each run's first three values.

| Time (ps) | 990 K | 1110 K | 1230 K | 1360 K | 1480 K | 1600 K |
| --- | --- | --- | --- | --- | --- | --- |
| 1 | 3.7 | -1.9 | -0.4 | -6.3 | -8.5 | -7.2 |
| 3 | -1.2 | -2.4 | -1.3 | -4.6 | 1.2 | 1.0 |
| 5 | -2.5 | 4.3 | 1.6 | 10.9 | 7.3 | 6.2 |
| 7 | -4.4 | 5.7 | -7.8 | 8.0 | 10.1 | 16.3 |
| 9 | -1.8 | 1.6 | -8.2 | 11.4 | 9.0 | 36.1 |
| 11 | -5.1 | 4.6 | -7.8 | 28.6 | 19.0 | 36.7 |
| 13 | -2.3 | -2.6 | -0.5 | 27.5 | 14.1 | 48.5 |
| 15 | 0.9 | -4.0 | 0.3 | 19.4 | 22.3 | 55.0 |
| 17 | -2.0 | 4.4 | 2.9 | 12.4 | 18.2 | 62.1 |
| 19 | -8.8 | -8.6 | 0.9 | 30.4 | 21.2 | 70.7 |
| 21 | -9.7 | -3.5 | 8.2 | 29.8 | 32.7 | 69.7 |
| 23 | -5.3 | 2.6 | -0.7 | 21.8 | 55.4 | 77.0 |
| 25 | -0.1 | 1.7 | -9.7 | 19.5 | 56.7 | 85.9 |
| 27 | -0.7 | 3.6 | 3.3 | 27.4 | 66.1 | 92.0 |
| 29 | -7.0 | 9.6 | 4.5 | 38.4 | 68.6 | 96.7 |
| 31 | -5.7 | 1.3 | 6.1 | 38.4 | 71.3 | 104.5 |
| 33 | -9.9 | -1.4 | 0.5 | 32.4 | 89.6 | 98.7 |
| 35 | -8.6 | 11.7 | 0.3 | 33.9 | 99.6 | 88.9 |
| 37 | -4.8 | 6.5 | 5.1 | 34.8 | 88.5 | 90.6 |
| 39 | -2.7 | 9.1 | 10.4 | 35.4 | 95.6 | 93.7 |

The mean of the last three values, over the melt's excess enthalpy of 187 meV per atom, is the run's rise. It misses what melted sooner, so it can be small in a hot run whose slab has gone. Its error is from the scatter between successive values, taken 1.6 times since they are correlated. The table also gives the share of each element's atoms in the slab that ended within 1.5 Å of where they began, and the share of the melt's atoms within 0.7 Å of the crystal's lattice, carried on beyond its faces, at the start and at the end. A run melts if its rise is over 6% and over twice its error. If instead no element kept 30% of its places, its slab counts as gone, by melting while it settled, provided that a colder run melted. Otherwise it has only left its places, as sliding would do too. It grows if half the melt ends on the lattice, or if the enthalpy fell by 6% and the share on the lattice rose by 10 points, since a cold melt also gives out heat by relaxing.

| T (K) | Rise (%) | F kept (%) | Cr kept (%) | I kept (%) | Lu kept (%) | Melt on the lattice (%) | Verdict |
| --- | --- | --- | --- | --- | --- | --- | --- |
| 990 | -3 ± 2 | 96 | 95 | 93 | 98 | 2 to 1 | steady |
| 1110 | 5 ± 3 | 81 | 95 | 92 | 88 | 2 to 2 | steady |
| 1230 | 3 ± 3 | 79 | 83 | 79 | 77 | 2 to 3 | steady |
| 1360 | 19 ± 4 | 68 | 57 | 54 | 73 | 1 to 2 | melts |
| 1480 | 50 ± 4 | 2 | 3 | 3 | 5 | 2 to 2 | melts |
| 1600 | 49 ± 3 | 1 | 0 | 0 | 2 | 2 to 2 | melts |

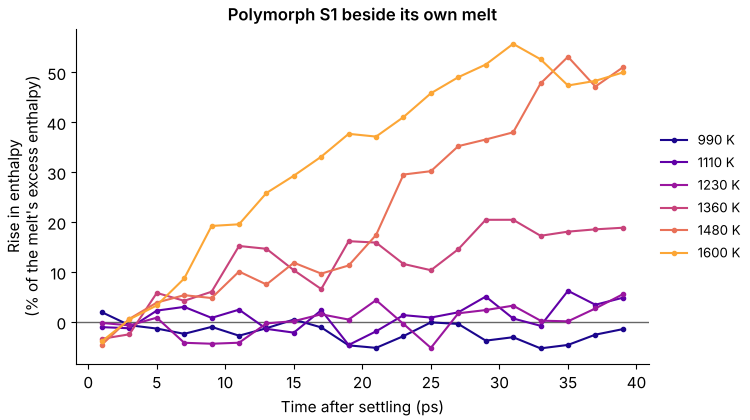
The enthalpy of a box of polymorph S1 and its melt against time, at 6 temperatures, from each run's start and as a share of the melt's excess enthalpy. A rising line is melting, and a falling one is growth or a relaxing melt. A level line is a slab that neither melts nor grows, or one that has already gone.

Beside its own melt it melted from 1360 K, and at 1230 K did not clearly melt in 40 ps. It was never seen to grow, so the melting point may be well below 1360 K, and below runs in which the slab stood. A complex crystal grows far more slowly than it melts, and a slab this thin can melt a little below the bulk. This is melting to a liquid of the same composition, and a real sample may first split into other compounds, which takes longer than any of these runs.

### Runs at fixed temperatures

Independent runs began from the crystal at rest. Each settled for 10 ps and was measured for 20 ps at zero pressure, and then ran for 20 ps in its mean cell with a weak thermostat, so that the vibrations are undisturbed. The temperatures were chosen from the runs above. The enthalpy is measured from the crystal at rest, and errors are from five blocks.

| T set (K) | T found (K) | Enthalpy (meV/atom) | V (Å³/atom) | a (Å) | b (Å) | c (Å) | α (°) | β (°) | γ (°) |
| --- | --- | --- | --- | --- | --- | --- | --- | --- | --- |
| 300 | 298 | 77.8 ± 0.7 | 34.146 ± 0.074 | 8.007 ± 0.017 | 11.715 ± 0.011 | 15.821 ± 0.038 | 112.46 ± 0.17 | 93.86 ± 0.25 | 91.59 ± 0.26 |
| 550 | 551 | 145.2 ± 1.9 | 34.591 ± 0.078 | 8.008 ± 0.034 | 11.753 ± 0.007 | 15.821 ± 0.030 | 111.33 ± 0.14 | 93.81 ± 0.26 | 89.32 ± 0.20 |
| 775 | 769 | 204.7 ± 1.0 | 35.350 ± 0.063 | 8.136 ± 0.022 | 11.804 ± 0.010 | 15.903 ± 0.023 | 111.85 ± 0.16 | 93.78 ± 0.12 | 89.80 ± 0.20 |
| 1000 | 989 | 265.9 ± 3.0 | 35.677 ± 0.146 | 8.108 ± 0.036 | 11.810 ± 0.005 | 16.075 ± 0.047 | 111.66 ± 0.42 | 93.17 ± 0.54 | 90.27 ± 0.55 |
| 1250 | 1264 | 349.1 ± 2.5 | 36.519 ± 0.097 | 8.114 ± 0.053 | 11.886 ± 0.026 | 16.401 ± 0.099 | 112.20 ± 0.27 | 91.36 ± 0.21 | 92.69 ± 0.43 |

A run that is still changing shows a drift. These are successive tenths of each measured stretch, as the enthalpy in meV per atom and V in Å³ per atom.

| Tenth | 300 K | 550 K | 775 K | 1000 K | 1250 K |
| --- | --- | --- | --- | --- | --- |
| 1 | 79.2, 34.295 | 150.9, 34.517 | 205.4, 35.091 | 252.4, 35.227 | 340.2, 36.175 |
| 2 | 79.6, 34.106 | 149.5, 34.256 | 208.3, 35.624 | 260.8, 35.632 | 347.2, 36.796 |
| 3 | 78.5, 33.968 | 145.3, 34.422 | 202.2, 35.254 | 268.3, 35.768 | 346.6, 36.606 |
| 4 | 78.9, 33.973 | 143.6, 34.734 | 206.9, 35.231 | 276.7, 36.117 | 340.2, 36.724 |
| 5 | 76.3, 34.051 | 147.0, 34.493 | 210.7, 35.456 | 275.4, 36.239 | 346.7, 37.034 |
| 6 | 75.0, 34.250 | 145.9, 34.621 | 203.4, 35.702 | 268.9, 35.876 | 354.2, 36.364 |
| 7 | 76.2, 33.941 | 136.1, 34.339 | 206.6, 35.229 | 260.0, 35.618 | 355.8, 36.174 |
| 8 | 76.6, 34.095 | 141.2, 34.788 | 197.5, 35.220 | 267.8, 35.711 | 357.2, 36.146 |
| 9 | 76.7, 34.372 | 140.5, 34.616 | 201.0, 35.423 | 268.4, 35.614 | 353.1, 36.690 |
| 10 | 80.6, 34.406 | 152.0, 35.124 | 205.2, 35.272 | 260.7, 34.968 | 349.8, 36.485 |

Straight lines were put through the runs at 300, 550, 775, 1000 and 1250 K. They take the two coldest runs, and further ones for as long as the framework stands, no element diffuses and the relaxed frame stays within 3 meV per atom of the coldest's (below). A line's slope is Σ (T − T̄) y / Σ (T − T̄)², where T is the temperature found and Σ (T − T̄)² = 562655 K². With y = ln V, the volume's expansion is 39.270/562655 = 70 ± 4 × 10⁻⁶/K. The same for a, b and c gives 16 ± 7, 14 ± 2 and 37 ± 9 × 10⁻⁶/K. With y the enthalpy in meV, the heat capacity is 157606/562655 = 0.2801 meV/K per atom, or 3.25 ± 0.05 k. The errors are from the blocks' errors, or from the points' scatter about the line where that is larger. These are means over that range with classical nuclei, and a classical harmonic crystal has exactly 3 k.

### Whether it survives

The last frame of each run was relaxed at 0 K, cell and all. A crystal that only vibrated returns to its starting energy, one that gathered defects ends above it, and an end below it is a lower structure or distortion that this box can hold. The framework counts as standing if the order's mean over the atoms is over 0.2 and some element's is over 0.3.

| T (K) | F order | Cr order | I order | Lu order | Mean order | Relaxed energy (meV/atom) | Relaxed V (Å³/atom) | Atoms off their sites |
| --- | --- | --- | --- | --- | --- | --- | --- | --- |
| 300 | 0.95 | 0.96 | 0.89 | 0.96 | 0.91 | 0.0 | 33.556 | 0 |
| 550 | 0.92 | 0.93 | 0.81 | 0.93 | 0.85 | 0.0 | 33.558 | 0 |
| 775 | 0.88 | 0.89 | 0.73 | 0.91 | 0.80 | 0.0 | 33.559 | 0 |
| 1000 | 0.86 | 0.84 | 0.66 | 0.88 | 0.74 | 0.0 | 33.561 | 0 |
| 1250 | 0.79 | 0.80 | 0.56 | 0.82 | 0.66 | 0.0 | 33.559 | 0 |

The framework stood for 50 ps at 300, 550, 775, 1000 and 1250 K. Relaxed at 0 K, the last frame from 300, 550, 775, 1000 and 1250 K returned to the starting structure. No element's own diffusion was resolved while the framework stood.

### Thermal motion

The atoms' paths were followed over the last 40 ps of each run.

The mean squared displacement of F, in Å²:

| Time (ps) | 300 K | 550 K | 775 K | 1000 K | 1250 K |
| --- | --- | --- | --- | --- | --- |
| 0.05 | 0.050 | 0.092 | 0.133 | 0.175 | 0.230 |
| 0.10 | 0.088 | 0.156 | 0.220 | 0.290 | 0.386 |
| 0.15 | 0.110 | 0.197 | 0.276 | 0.355 | 0.469 |
| 0.25 | 0.114 | 0.202 | 0.282 | 0.355 | 0.494 |
| 0.45 | 0.193 | 0.334 | 0.471 | 0.582 | 0.789 |
| 0.75 | 0.203 | 0.349 | 0.518 | 0.645 | 0.890 |
| 1.35 | 0.169 | 0.298 | 0.471 | 0.596 | 0.900 |
| 2.30 | 0.153 | 0.290 | 0.480 | 0.628 | 0.934 |
| 4.00 | 0.169 | 0.278 | 0.435 | 0.578 | 0.860 |
| 6.00 | 0.138 | 0.261 | 0.460 | 0.558 | 0.869 |
| 8.00 | 0.159 | 0.284 | 0.468 | 0.597 | 0.840 |
| 10.00 | 0.166 | 0.270 | 0.452 | 0.573 | 0.880 |
| 12.00 | 0.155 | 0.267 | 0.432 | 0.597 | 1.012 |
| 14.00 | 0.165 | 0.262 | 0.453 | 0.546 | 0.808 |
| 16.00 | 0.168 | 0.251 | 0.454 | 0.588 | 0.877 |

The mean squared displacement of Cr, in Å²:

| Time (ps) | 300 K | 550 K | 775 K | 1000 K | 1250 K |
| --- | --- | --- | --- | --- | --- |
| 0.05 | 0.025 | 0.048 | 0.066 | 0.084 | 0.111 |
| 0.10 | 0.035 | 0.070 | 0.102 | 0.136 | 0.192 |
| 0.15 | 0.034 | 0.066 | 0.096 | 0.131 | 0.188 |
| 0.25 | 0.068 | 0.130 | 0.188 | 0.250 | 0.335 |
| 0.45 | 0.084 | 0.149 | 0.223 | 0.300 | 0.417 |
| 0.75 | 0.103 | 0.184 | 0.283 | 0.382 | 0.527 |
| 1.35 | 0.098 | 0.178 | 0.287 | 0.388 | 0.577 |
| 2.30 | 0.083 | 0.176 | 0.296 | 0.419 | 0.634 |
| 4.00 | 0.093 | 0.167 | 0.252 | 0.407 | 0.705 |
| 6.00 | 0.080 | 0.161 | 0.293 | 0.367 | 0.578 |
| 8.00 | 0.093 | 0.169 | 0.258 | 0.397 | 0.539 |
| 10.00 | 0.086 | 0.146 | 0.266 | 0.341 | 0.627 |
| 12.00 | 0.084 | 0.171 | 0.267 | 0.369 | 0.671 |
| 14.00 | 0.082 | 0.149 | 0.242 | 0.412 | 0.528 |
| 16.00 | 0.085 | 0.150 | 0.266 | 0.424 | 0.535 |

The mean squared displacement of I, in Å²:

| Time (ps) | 300 K | 550 K | 775 K | 1000 K | 1250 K |
| --- | --- | --- | --- | --- | --- |
| 0.05 | 0.014 | 0.026 | 0.036 | 0.046 | 0.060 |
| 0.10 | 0.047 | 0.086 | 0.119 | 0.153 | 0.200 |
| 0.15 | 0.081 | 0.149 | 0.208 | 0.269 | 0.356 |
| 0.25 | 0.119 | 0.220 | 0.313 | 0.408 | 0.561 |
| 0.45 | 0.160 | 0.288 | 0.418 | 0.536 | 0.748 |
| 0.75 | 0.162 | 0.292 | 0.434 | 0.572 | 0.786 |
| 1.35 | 0.146 | 0.261 | 0.406 | 0.540 | 0.821 |
| 2.30 | 0.137 | 0.277 | 0.439 | 0.603 | 0.890 |
| 4.00 | 0.147 | 0.261 | 0.388 | 0.579 | 0.915 |
| 6.00 | 0.127 | 0.245 | 0.426 | 0.529 | 0.829 |
| 8.00 | 0.145 | 0.261 | 0.394 | 0.577 | 0.802 |
| 10.00 | 0.139 | 0.234 | 0.394 | 0.513 | 0.868 |
| 12.00 | 0.136 | 0.266 | 0.397 | 0.565 | 0.937 |
| 14.00 | 0.134 | 0.243 | 0.381 | 0.571 | 0.773 |
| 16.00 | 0.133 | 0.233 | 0.403 | 0.587 | 0.809 |

The mean squared displacement of Lu, in Å²:

| Time (ps) | 300 K | 550 K | 775 K | 1000 K | 1250 K |
| --- | --- | --- | --- | --- | --- |
| 0.05 | 0.010 | 0.017 | 0.025 | 0.031 | 0.041 |
| 0.10 | 0.031 | 0.054 | 0.076 | 0.094 | 0.128 |
| 0.15 | 0.052 | 0.091 | 0.129 | 0.160 | 0.219 |
| 0.25 | 0.093 | 0.162 | 0.227 | 0.279 | 0.386 |
| 0.45 | 0.162 | 0.277 | 0.395 | 0.475 | 0.659 |
| 0.75 | 0.171 | 0.292 | 0.438 | 0.538 | 0.764 |
| 1.35 | 0.139 | 0.239 | 0.383 | 0.474 | 0.751 |
| 2.30 | 0.131 | 0.243 | 0.406 | 0.527 | 0.797 |
| 4.00 | 0.143 | 0.224 | 0.358 | 0.482 | 0.731 |
| 6.00 | 0.118 | 0.198 | 0.389 | 0.444 | 0.729 |
| 8.00 | 0.132 | 0.225 | 0.391 | 0.515 | 0.709 |
| 10.00 | 0.146 | 0.211 | 0.355 | 0.485 | 0.773 |
| 12.00 | 0.132 | 0.222 | 0.375 | 0.499 | 0.868 |
| 14.00 | 0.133 | 0.208 | 0.357 | 0.453 | 0.702 |
| 16.00 | 0.145 | 0.200 | 0.371 | 0.500 | 0.734 |

U is the variance of an atom's position along one direction, for the atoms that kept to one site, with their mean position over each picosecond within 1 Å of it, and B = 8π²U is the thermal factor that diffraction would measure. Their errors are from the scatter among copies of one site, and from how far the run was off its temperature, and are doubled, since the copies don't move independently. The counts and the furthest move compare an atom's mean position in the last picosecond with that in the first, so they leave out vibration and fast turning. D is a sixth of the slope of the mean squared displacement, between a tenth and four tenths of the run. It is resolved if it's over three times its error, from resampling the atoms, and ten atoms went beyond 2 Å, or if it's over twice its error and five went beyond 6 Å. The element then diffuses if two went beyond 6 Å, and otherwise D is an upper limit. Short of that, it changes place if any atom went beyond 2 Å, and strays if over a quarter of its atoms didn't keep to one site. Otherwise it vibrates, off its site if half its atoms ended over 0.5 Å from any.

| T (K) | Element | Atoms | Kept one site | Median from a site (Å) | U (Å²) | B (Å²) | Over 2 Å | Over 6 Å | Furthest (Å) | D (cm²/s) | Verdict |
| --- | --- | --- | --- | --- | --- | --- | --- | --- | --- | --- | --- |
| 300 | F | 48 | 48 | 0.10 | 0.0274 ± 0.0008 | 2.16 ± 0.07 | 0 | 0 | 0.2 | not resolved | vibrates |
| 300 | Cr | 48 | 48 | 0.10 | 0.0146 ± 0.0003 | 1.15 ± 0.03 | 0 | 0 | 0.2 | not resolved | vibrates |
| 300 | I | 192 | 192 | 0.12 | 0.0231 ± 0.0004 | 1.83 ± 0.03 | 0 | 0 | 0.4 | not resolved | vibrates |
| 300 | Lu | 32 | 32 | 0.09 | 0.0226 ± 0.0009 | 1.79 ± 0.07 | 0 | 0 | 0.3 | not resolved | vibrates |
| 550 | F | 48 | 48 | 0.14 | 0.0487 ± 0.0012 | 3.84 ± 0.10 | 0 | 0 | 0.4 | not resolved | vibrates |
| 550 | Cr | 48 | 48 | 0.14 | 0.0272 ± 0.0006 | 2.15 ± 0.05 | 0 | 0 | 0.4 | not resolved | vibrates |
| 550 | I | 192 | 192 | 0.15 | 0.0429 ± 0.0006 | 3.39 ± 0.05 | 0 | 0 | 0.5 | not resolved | vibrates |
| 550 | Lu | 32 | 32 | 0.13 | 0.0398 ± 0.0014 | 3.14 ± 0.11 | 0 | 0 | 0.4 | not resolved | vibrates |
| 775 | F | 48 | 48 | 0.16 | 0.0738 ± 0.0022 | 5.83 ± 0.17 | 0 | 0 | 0.4 | not resolved | vibrates |
| 775 | Cr | 48 | 48 | 0.14 | 0.0433 ± 0.0009 | 3.42 ± 0.07 | 0 | 0 | 0.4 | not resolved | vibrates |
| 775 | I | 192 | 192 | 0.16 | 0.0657 ± 0.0011 | 5.19 ± 0.09 | 0 | 0 | 0.6 | not resolved | vibrates |
| 775 | Lu | 32 | 32 | 0.15 | 0.0614 ± 0.0024 | 4.84 ± 0.19 | 0 | 0 | 0.5 | not resolved | vibrates |
| 1000 | F | 48 | 48 | 0.19 | 0.0963 ± 0.0035 | 7.60 ± 0.28 | 0 | 0 | 0.6 | not resolved | vibrates |
| 1000 | Cr | 48 | 48 | 0.17 | 0.0624 ± 0.0020 | 4.93 ± 0.16 | 0 | 0 | 0.6 | not resolved | vibrates |
| 1000 | I | 192 | 192 | 0.22 | 0.0914 ± 0.0024 | 7.21 ± 0.19 | 0 | 0 | 0.8 | not resolved | vibrates |
| 1000 | Lu | 32 | 32 | 0.21 | 0.0794 ± 0.0040 | 6.27 ± 0.31 | 0 | 0 | 0.7 | not resolved | vibrates |
| 1250 | F | 48 | 47 | 0.32 | 0.1445 ± 0.0050 | 11.41 ± 0.40 | 0 | 0 | 1.4 | not resolved | vibrates |
| 1250 | Cr | 48 | 47 | 0.31 | 0.0958 ± 0.0028 | 7.57 ± 0.22 | 0 | 0 | 1.0 | not resolved | vibrates |
| 1250 | I | 192 | 173 | 0.36 | 0.1363 ± 0.0035 | 10.76 ± 0.27 | 0 | 0 | 1.2 | not resolved | vibrates |
| 1250 | Lu | 32 | 30 | 0.33 | 0.1220 ± 0.0052 | 9.64 ± 0.41 | 0 | 0 | 1.3 | not resolved | vibrates |

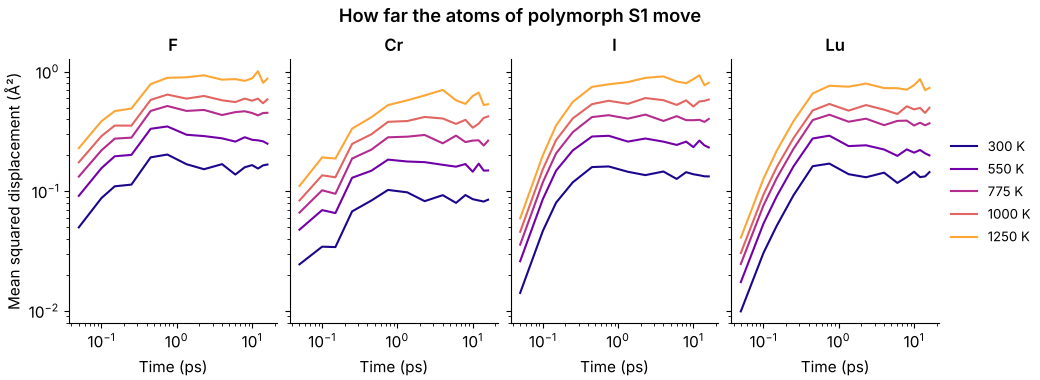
Each element's mean squared displacement against time in polymorph S1, with no defects put in. A level line is bounded motion, such as vibration or a group's turning, and one that keeps rising is hopping, diffusion or the sliding of layers or chains.

### Radial distributions

g(r) is the density of one element's atoms at a distance r from another's, over their mean density. It was gathered in the mean cell in steps of 0.05 Å, and is printed in steps of 0.1 Å from the first that isn't empty.

At 300 K:

| r (Å) | F–F | F–Cr | F–I | F–Lu | Cr–Cr | Cr–I | Cr–Lu | I–I | I–Lu | Lu–Lu |
| --- | --- | --- | --- | --- | --- | --- | --- | --- | --- | --- |
| 1.95 | 0 | 0 | 0 | 0.38 | 0 | 0 | 0 | 0 | 0 | 0 |
| 2.05 | 0 | 0 | 0 | 29.37 | 0 | 0 | 0 | 0 | 0 | 0 |
| 2.15 | 0 | 0 | 0 | 71.52 | 0 | 0 | 0 | 0 | 0 | 0 |
| 2.25 | 0.06 | 0 | 0 | 16.67 | 0 | 0 | 0 | 0 | 0 | 0 |
| 2.35 | 1.67 | 0 | 0 | 0.71 | 0 | 0 | 0 | 0 | 0 | 0 |
| 2.45 | 9.14 | 0 | 0 | 0 | 0 | 0.01 | 0 | 0 | 0 | 0 |
| 2.55 | 7.38 | 0 | 0 | 0 | 0 | 1.34 | 0 | 0 | 0 | 0 |
| 2.65 | 1.15 | 0 | 0 | 0 | 0 | 12.36 | 0 | 0 | 0 | 0 |
| 2.75 | 0.20 | 0 | 0 | 0 | 0 | 16.55 | 0 | 0 | 0.08 | 0 |
| 2.85 | 1.04 | 0 | 0 | 0 | 0 | 5.53 | 0 | 0 | 1.94 | 0 |
| 2.95 | 3.80 | 0 | 0 | 0 | 0 | 0.64 | 0 | 0 | 6.69 | 0 |
| 3.05 | 6.25 | 0 | 0.06 | 0 | 0 | 0.05 | 0 | 0 | 5.07 | 0 |
| 3.15 | 6.46 | 0 | 0.26 | 0 | 0 | 0 | 0 | 0 | 1.26 | 0 |
| 3.25 | 4.31 | 0 | 0.53 | 0 | 0 | 0 | 0 | 0 | 0.15 | 0 |
| 3.35 | 2.12 | 0 | 0.57 | 0 | 0 | 0 | 0 | 0 | 0.01 | 1.98 |
| 3.45 | 0.50 | 0 | 0.55 | 0 | 0 | 0 | 0 | 0.05 | 0 | 11.72 |
| 3.55 | 0.08 | 0 | 1.03 | 0 | 0 | 0 | 0 | 0.52 | 0 | 8.18 |
| 3.65 | 0.02 | 0 | 1.78 | 0 | 0.11 | 0 | 0 | 1.88 | 0 | 2.42 |
| 3.75 | 0 | 0 | 2.45 | 0 | 1.15 | 0 | 0 | 3.79 | 0 | 7.03 |
| 3.85 | 0 | 0 | 2.88 | 0 | 5.64 | 0 | 0.02 | 4.97 | 0 | 7.79 |
| 3.95 | 0.10 | 0 | 2.62 | 0 | 10.33 | 0 | 0.14 | 4.68 | 0 | 1.97 |
| 4.05 | 1.46 | 0 | 2.03 | 0 | 7.31 | 0 | 0.95 | 3.67 | 0 | 0.08 |
| 4.15 | 4.95 | 0 | 1.43 | 0 | 2.08 | 0 | 2.86 | 2.71 | 0 | 0 |
| 4.25 | 5.37 | 0 | 0.95 | 0.02 | 0.24 | 0 | 3.48 | 1.86 | 0.02 | 0 |
| 4.35 | 2.03 | 0 | 0.80 | 0.11 | 0.01 | 0 | 2.05 | 1.29 | 0.05 | 0 |
| 4.45 | 0.65 | 0.02 | 0.83 | 0.47 | 0 | 0.03 | 0.58 | 0.83 | 0.16 | 0 |
| 4.55 | 1.08 | 0.20 | 0.79 | 1.15 | 0 | 0.18 | 0.03 | 0.55 | 0.45 | 0 |
| 4.65 | 1.18 | 0.53 | 0.77 | 1.93 | 0 | 0.66 | 0.01 | 0.38 | 0.94 | 0 |
| 4.75 | 1.08 | 0.81 | 0.79 | 2.22 | 0 | 1.45 | 0 | 0.25 | 1.43 | 0 |
| 4.85 | 0.68 | 1.34 | 0.82 | 1.74 | 0 | 2.15 | 0 | 0.18 | 1.84 | 0 |
| 4.95 | 0.43 | 1.33 | 0.92 | 2.11 | 0 | 2.18 | 0 | 0.14 | 2.00 | 0 |
| 5.05 | 0.15 | 1.12 | 1.11 | 2.24 | 0 | 1.70 | 0 | 0.11 | 1.73 | 0 |
| 5.15 | 0.02 | 1.13 | 0.88 | 1.85 | 0 | 1.13 | 0 | 0.14 | 1.49 | 0 |
| 5.25 | 0.01 | 1.26 | 0.53 | 0.98 | 0 | 0.71 | 0 | 0.34 | 1.16 | 0 |
| 5.35 | 0 | 1.07 | 0.34 | 0.50 | 0 | 0.45 | 0 | 0.84 | 0.78 | 0 |
| 5.45 | 0.01 | 0.78 | 0.30 | 0.89 | 0 | 0.23 | 0 | 1.19 | 0.53 | 0 |
| 5.55 | 0 | 0.83 | 0.34 | 1.69 | 0 | 0.11 | 0 | 0.98 | 0.33 | 0 |
| 5.65 | 0 | 1.24 | 0.39 | 1.87 | 0 | 0.07 | 0 | 0.64 | 0.43 | 0 |
| 5.75 | 0.06 | 1.68 | 0.45 | 0.87 | 0 | 0.13 | 0 | 0.56 | 0.75 | 0 |
| 5.85 | 0.14 | 1.60 | 0.53 | 0.24 | 0 | 0.34 | 0 | 0.58 | 1.12 | 0 |
| 5.95 | 0.37 | 1.07 | 0.60 | 0.06 | 0 | 1.03 | 0 | 0.55 | 1.47 | 0 |

At 550 K:

| r (Å) | F–F | F–Cr | F–I | F–Lu | Cr–Cr | Cr–I | Cr–Lu | I–I | I–Lu | Lu–Lu |
| --- | --- | --- | --- | --- | --- | --- | --- | --- | --- | --- |
| 1.95 | 0 | 0 | 0 | 2.21 | 0 | 0 | 0 | 0 | 0 | 0 |
| 2.05 | 0 | 0 | 0 | 34.01 | 0 | 0 | 0 | 0 | 0 | 0 |
| 2.15 | 0 | 0 | 0 | 57.77 | 0 | 0 | 0 | 0 | 0 | 0 |
| 2.25 | 0.18 | 0 | 0 | 22.33 | 0 | 0 | 0 | 0 | 0 | 0 |
| 2.35 | 2.84 | 0 | 0 | 3.36 | 0 | 0 | 0 | 0 | 0 | 0 |
| 2.45 | 6.43 | 0 | 0 | 0.14 | 0 | 0.20 | 0 | 0 | 0 | 0 |
| 2.55 | 7.69 | 0 | 0 | 0.02 | 0 | 2.99 | 0 | 0 | 0 | 0 |
| 2.65 | 2.37 | 0 | 0 | 0 | 0 | 11.04 | 0 | 0 | 0.01 | 0 |
| 2.75 | 1.28 | 0 | 0 | 0 | 0 | 13.01 | 0 | 0 | 0.39 | 0 |
| 2.85 | 1.82 | 0 | 0 | 0 | 0 | 6.72 | 0 | 0 | 2.66 | 0 |
| 2.95 | 3.20 | 0 | 0.02 | 0 | 0 | 2.18 | 0 | 0 | 5.29 | 0 |
| 3.05 | 5.24 | 0 | 0.10 | 0 | 0 | 0.45 | 0 | 0 | 4.15 | 0 |
| 3.15 | 5.16 | 0 | 0.32 | 0 | 0 | 0.08 | 0 | 0 | 2.06 | 0 |
| 3.25 | 3.93 | 0 | 0.51 | 0 | 0 | 0.01 | 0 | 0.01 | 0.59 | 0.16 |
| 3.35 | 2.72 | 0 | 0.73 | 0 | 0 | 0 | 0 | 0.06 | 0.13 | 3.14 |
| 3.45 | 1.13 | 0 | 0.97 | 0 | 0.01 | 0 | 0 | 0.29 | 0.03 | 10.94 |
| 3.55 | 0.45 | 0 | 1.24 | 0 | 0.08 | 0 | 0 | 0.98 | 0 | 7.69 |
| 3.65 | 0.10 | 0 | 1.76 | 0 | 0.49 | 0 | 0 | 2.19 | 0 | 3.72 |
| 3.75 | 0.03 | 0 | 2.20 | 0 | 1.99 | 0 | 0.02 | 3.49 | 0 | 5.79 |
| 3.85 | 0.11 | 0 | 2.43 | 0 | 5.59 | 0 | 0.14 | 4.15 | 0 | 6.66 |
| 3.95 | 0.42 | 0 | 2.33 | 0 | 7.26 | 0 | 0.67 | 3.99 | 0 | 2.68 |
| 4.05 | 1.86 | 0 | 1.92 | 0.01 | 6.09 | 0 | 1.37 | 3.43 | 0 | 0.86 |
| 4.15 | 4.40 | 0.02 | 1.51 | 0.03 | 3.87 | 0 | 2.08 | 2.66 | 0.03 | 0.04 |
| 4.25 | 4.69 | 0.03 | 1.07 | 0.10 | 1.27 | 0.01 | 2.53 | 1.99 | 0.07 | 0 |
| 4.35 | 2.51 | 0.08 | 0.88 | 0.40 | 0.33 | 0.05 | 2.01 | 1.38 | 0.17 | 0 |
| 4.45 | 1.19 | 0.17 | 0.78 | 0.72 | 0.03 | 0.13 | 1.01 | 0.98 | 0.32 | 0 |
| 4.55 | 0.96 | 0.39 | 0.69 | 1.12 | 0 | 0.40 | 0.33 | 0.71 | 0.62 | 0 |
| 4.65 | 0.74 | 0.66 | 0.73 | 1.64 | 0 | 0.78 | 0.06 | 0.52 | 0.97 | 0 |
| 4.75 | 0.93 | 0.93 | 0.75 | 1.81 | 0 | 1.27 | 0.02 | 0.40 | 1.21 | 0 |
| 4.85 | 0.65 | 1.09 | 0.83 | 1.74 | 0 | 1.66 | 0 | 0.30 | 1.50 | 0 |
| 4.95 | 0.39 | 1.13 | 0.94 | 2.12 | 0 | 1.73 | 0 | 0.23 | 1.55 | 0 |
| 5.05 | 0.26 | 1.13 | 1.01 | 2.11 | 0 | 1.52 | 0 | 0.21 | 1.57 | 0 |
| 5.15 | 0.11 | 1.12 | 0.87 | 1.81 | 0 | 1.17 | 0 | 0.24 | 1.41 | 0 |
| 5.25 | 0.12 | 1.03 | 0.67 | 1.18 | 0 | 0.81 | 0 | 0.45 | 1.21 | 0 |
| 5.35 | 0.04 | 0.99 | 0.51 | 0.93 | 0 | 0.57 | 0 | 0.76 | 0.96 | 0 |
| 5.45 | 0.02 | 0.97 | 0.42 | 0.94 | 0 | 0.40 | 0 | 0.97 | 0.80 | 0 |
| 5.55 | 0.03 | 1.01 | 0.41 | 1.27 | 0 | 0.30 | 0 | 0.90 | 0.73 | 0 |
| 5.65 | 0.03 | 1.19 | 0.41 | 1.49 | 0 | 0.25 | 0 | 0.71 | 0.73 | 0 |
| 5.75 | 0.16 | 1.21 | 0.48 | 1.06 | 0 | 0.37 | 0 | 0.57 | 0.91 | 0 |
| 5.85 | 0.26 | 1.29 | 0.52 | 0.51 | 0 | 0.67 | 0.01 | 0.55 | 1.08 | 0 |
| 5.95 | 0.51 | 1.10 | 0.61 | 0.28 | 0 | 1.31 | 0.01 | 0.53 | 1.19 | 0.02 |

At 775 K:

| r (Å) | F–F | F–Cr | F–I | F–Lu | Cr–Cr | Cr–I | Cr–Lu | I–I | I–Lu | Lu–Lu |
| --- | --- | --- | --- | --- | --- | --- | --- | --- | --- | --- |
| 1.85 | 0 | 0 | 0 | 0.03 | 0 | 0 | 0 | 0 | 0 | 0 |
| 1.95 | 0 | 0 | 0 | 4.75 | 0 | 0 | 0 | 0 | 0 | 0 |
| 2.05 | 0 | 0 | 0 | 35.02 | 0 | 0 | 0 | 0 | 0 | 0 |
| 2.15 | 0.10 | 0 | 0 | 48.01 | 0 | 0 | 0 | 0 | 0 | 0 |
| 2.25 | 0.55 | 0 | 0 | 25.17 | 0 | 0 | 0 | 0 | 0 | 0 |
| 2.35 | 2.97 | 0 | 0 | 6.86 | 0 | 0.03 | 0 | 0 | 0 | 0 |
| 2.45 | 6.77 | 0 | 0 | 1.40 | 0 | 0.53 | 0 | 0 | 0 | 0 |
| 2.55 | 5.86 | 0 | 0 | 0.23 | 0 | 4.02 | 0 | 0 | 0 | 0 |
| 2.65 | 3.43 | 0 | 0 | 0 | 0 | 9.71 | 0 | 0 | 0.04 | 0 |
| 2.75 | 1.83 | 0 | 0 | 0 | 0 | 11.35 | 0 | 0 | 0.71 | 0 |
| 2.85 | 2.08 | 0 | 0.01 | 0 | 0 | 6.99 | 0 | 0 | 2.73 | 0 |
| 2.95 | 3.50 | 0 | 0.04 | 0.01 | 0 | 3.08 | 0 | 0 | 4.58 | 0 |
| 3.05 | 4.41 | 0 | 0.17 | 0 | 0 | 1.04 | 0 | 0 | 3.88 | 0 |
| 3.15 | 4.54 | 0 | 0.41 | 0 | 0 | 0.33 | 0 | 0.01 | 2.06 | 0.03 |
| 3.25 | 3.53 | 0 | 0.59 | 0 | 0 | 0.09 | 0 | 0.03 | 0.97 | 0.46 |
| 3.35 | 2.86 | 0 | 0.77 | 0 | 0.01 | 0.02 | 0 | 0.14 | 0.36 | 3.21 |
| 3.45 | 1.59 | 0 | 0.99 | 0 | 0 | 0 | 0 | 0.50 | 0.10 | 8.14 |
| 3.55 | 0.78 | 0 | 1.32 | 0 | 0.20 | 0 | 0.01 | 1.16 | 0.05 | 8.24 |
| 3.65 | 0.35 | 0 | 1.69 | 0 | 0.73 | 0 | 0.01 | 2.25 | 0.02 | 5.12 |
| 3.75 | 0.13 | 0 | 2.04 | 0 | 2.34 | 0 | 0.07 | 3.19 | 0.01 | 4.69 |
| 3.85 | 0.14 | 0 | 2.16 | 0.02 | 4.23 | 0 | 0.30 | 3.65 | 0.01 | 6.27 |
| 3.95 | 0.80 | 0 | 2.14 | 0 | 6.10 | 0 | 0.52 | 3.57 | 0.02 | 4.02 |
| 4.05 | 1.97 | 0 | 1.88 | 0.01 | 6.06 | 0 | 1.28 | 3.24 | 0.04 | 1.36 |
| 4.15 | 3.64 | 0.01 | 1.49 | 0.03 | 4.49 | 0 | 1.72 | 2.67 | 0.06 | 0.45 |
| 4.25 | 3.89 | 0.07 | 1.21 | 0.18 | 2.09 | 0.02 | 2.26 | 2.04 | 0.12 | 0.04 |
| 4.35 | 2.99 | 0.12 | 0.97 | 0.41 | 0.76 | 0.05 | 1.95 | 1.51 | 0.23 | 0 |
| 4.45 | 1.66 | 0.19 | 0.80 | 0.76 | 0.24 | 0.17 | 1.33 | 1.13 | 0.36 | 0 |
| 4.55 | 1.20 | 0.31 | 0.71 | 1.08 | 0.03 | 0.39 | 0.63 | 0.88 | 0.62 | 0 |
| 4.65 | 0.83 | 0.62 | 0.69 | 1.33 | 0.01 | 0.76 | 0.21 | 0.67 | 0.88 | 0 |
| 4.75 | 0.69 | 0.75 | 0.71 | 1.78 | 0 | 1.11 | 0.04 | 0.50 | 1.08 | 0 |
| 4.85 | 0.65 | 1.06 | 0.80 | 1.88 | 0 | 1.42 | 0.02 | 0.38 | 1.35 | 0 |
| 4.95 | 0.43 | 1.10 | 0.92 | 1.86 | 0 | 1.52 | 0 | 0.30 | 1.39 | 0 |
| 5.05 | 0.33 | 1.19 | 0.97 | 1.83 | 0 | 1.50 | 0 | 0.27 | 1.40 | 0 |
| 5.15 | 0.25 | 1.08 | 0.90 | 1.88 | 0 | 1.25 | 0 | 0.32 | 1.30 | 0 |
| 5.25 | 0.12 | 1.00 | 0.77 | 1.41 | 0 | 0.96 | 0 | 0.50 | 1.28 | 0 |
| 5.35 | 0.08 | 1.09 | 0.61 | 1.10 | 0 | 0.67 | 0 | 0.68 | 1.04 | 0 |
| 5.45 | 0.05 | 1.07 | 0.53 | 1.11 | 0 | 0.49 | 0 | 0.84 | 0.88 | 0 |
| 5.55 | 0.08 | 1.03 | 0.53 | 1.20 | 0 | 0.36 | 0 | 0.83 | 0.83 | 0 |
| 5.65 | 0.08 | 0.98 | 0.46 | 1.21 | 0 | 0.37 | 0 | 0.72 | 0.83 | 0 |
| 5.75 | 0.17 | 1.12 | 0.48 | 1.08 | 0 | 0.47 | 0 | 0.60 | 0.90 | 0 |
| 5.85 | 0.31 | 1.14 | 0.50 | 0.77 | 0 | 0.76 | 0.01 | 0.56 | 1.03 | 0.01 |
| 5.95 | 0.57 | 1.09 | 0.58 | 0.48 | 0 | 1.26 | 0.02 | 0.53 | 1.18 | 0.06 |

At 1000 K:

| r (Å) | F–F | F–Cr | F–I | F–Lu | Cr–Cr | Cr–I | Cr–Lu | I–I | I–Lu | Lu–Lu |
| --- | --- | --- | --- | --- | --- | --- | --- | --- | --- | --- |
| 1.85 | 0 | 0 | 0 | 0.13 | 0 | 0 | 0 | 0 | 0 | 0 |
| 1.95 | 0 | 0 | 0 | 6.90 | 0 | 0 | 0 | 0 | 0 | 0 |
| 2.05 | 0.04 | 0 | 0 | 35.05 | 0 | 0 | 0 | 0 | 0 | 0 |
| 2.15 | 0.21 | 0 | 0 | 43.17 | 0 | 0 | 0 | 0 | 0 | 0 |
| 2.25 | 0.77 | 0 | 0 | 24.88 | 0 | 0 | 0 | 0 | 0 | 0 |
| 2.35 | 3.35 | 0 | 0 | 8.70 | 0 | 0.05 | 0 | 0 | 0 | 0 |
| 2.45 | 5.70 | 0 | 0 | 2.70 | 0 | 0.82 | 0 | 0 | 0 | 0 |
| 2.55 | 5.93 | 0 | 0 | 0.44 | 0 | 4.43 | 0 | 0 | 0 | 0 |
| 2.65 | 3.72 | 0 | 0 | 0.15 | 0 | 9.01 | 0 | 0 | 0.11 | 0 |
| 2.75 | 2.52 | 0 | 0 | 0.05 | 0 | 10.04 | 0 | 0 | 0.85 | 0 |
| 2.85 | 2.73 | 0 | 0.02 | 0.01 | 0 | 7.11 | 0 | 0 | 2.72 | 0 |
| 2.95 | 2.91 | 0 | 0.08 | 0 | 0 | 3.44 | 0 | 0 | 4.09 | 0 |
| 3.05 | 3.86 | 0 | 0.19 | 0 | 0 | 1.47 | 0 | 0 | 3.75 | 0 |
| 3.15 | 4.20 | 0 | 0.45 | 0 | 0 | 0.56 | 0 | 0.02 | 2.19 | 0.04 |
| 3.25 | 3.54 | 0 | 0.64 | 0 | 0 | 0.22 | 0 | 0.05 | 1.10 | 0.80 |
| 3.35 | 2.69 | 0 | 0.87 | 0 | 0 | 0.08 | 0 | 0.24 | 0.44 | 3.53 |
| 3.45 | 1.76 | 0 | 1.09 | 0 | 0.08 | 0.03 | 0 | 0.68 | 0.16 | 7.53 |
| 3.55 | 0.80 | 0 | 1.34 | 0 | 0.31 | 0.02 | 0 | 1.39 | 0.09 | 7.39 |
| 3.65 | 0.62 | 0 | 1.69 | 0 | 0.93 | 0 | 0.04 | 2.18 | 0.04 | 5.20 |
| 3.75 | 0.34 | 0 | 1.87 | 0 | 2.18 | 0 | 0.08 | 2.95 | 0.02 | 6.01 |
| 3.85 | 0.48 | 0.01 | 2.01 | 0.01 | 4.25 | 0 | 0.30 | 3.40 | 0.01 | 5.31 |
| 3.95 | 0.88 | 0 | 1.90 | 0.04 | 5.14 | 0 | 0.61 | 3.30 | 0.03 | 3.73 |
| 4.05 | 2.22 | 0.02 | 1.85 | 0.02 | 5.49 | 0 | 1.19 | 2.97 | 0.04 | 2.17 |
| 4.15 | 3.38 | 0.04 | 1.53 | 0.08 | 4.35 | 0.02 | 1.50 | 2.51 | 0.08 | 0.48 |
| 4.25 | 3.78 | 0.09 | 1.34 | 0.25 | 2.68 | 0.04 | 2.09 | 2.05 | 0.14 | 0.10 |
| 4.35 | 2.85 | 0.17 | 1.09 | 0.46 | 1.30 | 0.11 | 1.92 | 1.58 | 0.31 | 0 |
| 4.45 | 1.56 | 0.25 | 0.86 | 0.63 | 0.41 | 0.24 | 1.20 | 1.24 | 0.43 | 0.02 |
| 4.55 | 1.08 | 0.36 | 0.75 | 1.04 | 0.14 | 0.42 | 0.85 | 0.93 | 0.60 | 0 |
| 4.65 | 0.93 | 0.56 | 0.68 | 1.39 | 0.07 | 0.74 | 0.38 | 0.76 | 0.82 | 0 |
| 4.75 | 0.73 | 0.79 | 0.68 | 1.82 | 0.01 | 0.97 | 0.13 | 0.59 | 1.01 | 0 |
| 4.85 | 0.66 | 0.97 | 0.75 | 1.72 | 0.01 | 1.24 | 0.06 | 0.47 | 1.27 | 0 |
| 4.95 | 0.46 | 1.00 | 0.89 | 2.01 | 0 | 1.41 | 0.01 | 0.38 | 1.31 | 0 |
| 5.05 | 0.32 | 1.05 | 0.88 | 1.96 | 0 | 1.32 | 0 | 0.38 | 1.31 | 0 |
| 5.15 | 0.25 | 1.09 | 0.79 | 1.72 | 0 | 1.12 | 0 | 0.43 | 1.27 | 0 |
| 5.25 | 0.16 | 1.05 | 0.75 | 1.40 | 0 | 0.97 | 0 | 0.55 | 1.21 | 0 |
| 5.35 | 0.12 | 0.98 | 0.68 | 1.12 | 0 | 0.75 | 0 | 0.71 | 1.09 | 0 |
| 5.45 | 0.08 | 1.04 | 0.59 | 1.20 | 0 | 0.58 | 0 | 0.76 | 0.98 | 0 |
| 5.55 | 0.10 | 1.06 | 0.50 | 1.16 | 0 | 0.53 | 0 | 0.77 | 0.93 | 0 |
| 5.65 | 0.15 | 1.13 | 0.55 | 1.11 | 0 | 0.52 | 0 | 0.66 | 0.99 | 0 |
| 5.75 | 0.20 | 1.03 | 0.57 | 1.05 | 0 | 0.65 | 0 | 0.59 | 1.02 | 0.01 |
| 5.85 | 0.35 | 1.06 | 0.55 | 0.81 | 0 | 0.90 | 0.02 | 0.55 | 1.10 | 0.06 |
| 5.95 | 0.56 | 1.07 | 0.62 | 0.61 | 0 | 1.34 | 0.03 | 0.51 | 1.21 | 0.09 |

At 1250 K:

| r (Å) | F–F | F–Cr | F–I | F–Lu | Cr–Cr | Cr–I | Cr–Lu | I–I | I–Lu | Lu–Lu |
| --- | --- | --- | --- | --- | --- | --- | --- | --- | --- | --- |
| 1.85 | 0 | 0 | 0 | 0.66 | 0 | 0 | 0 | 0 | 0 | 0 |
| 1.95 | 0 | 0 | 0 | 9.75 | 0 | 0 | 0 | 0 | 0 | 0 |
| 2.05 | 0 | 0 | 0 | 34.56 | 0 | 0 | 0 | 0 | 0 | 0 |
| 2.15 | 0.45 | 0 | 0 | 37.83 | 0 | 0 | 0 | 0 | 0 | 0 |
| 2.25 | 1.30 | 0 | 0 | 24.56 | 0 | 0 | 0 | 0 | 0 | 0 |
| 2.35 | 3.94 | 0 | 0 | 10.67 | 0 | 0.10 | 0 | 0 | 0 | 0 |
| 2.45 | 5.96 | 0 | 0 | 3.85 | 0 | 1.23 | 0 | 0 | 0 | 0 |
| 2.55 | 5.31 | 0 | 0 | 1.44 | 0 | 4.59 | 0 | 0 | 0.03 | 0 |
| 2.65 | 4.03 | 0 | 0 | 0.42 | 0 | 8.21 | 0 | 0 | 0.29 | 0 |
| 2.75 | 2.95 | 0 | 0.01 | 0.19 | 0 | 8.89 | 0 | 0 | 1.19 | 0 |
| 2.85 | 3.04 | 0 | 0.05 | 0.05 | 0 | 6.73 | 0 | 0 | 2.66 | 0 |
| 2.95 | 3.13 | 0 | 0.12 | 0.07 | 0 | 3.89 | 0 | 0 | 3.55 | 0 |
| 3.05 | 3.08 | 0 | 0.27 | 0.04 | 0 | 2.11 | 0 | 0.01 | 3.16 | 0.04 |
| 3.15 | 2.99 | 0 | 0.52 | 0.01 | 0 | 0.95 | 0 | 0.04 | 2.25 | 0.14 |
| 3.25 | 3.27 | 0 | 0.78 | 0.01 | 0.03 | 0.47 | 0 | 0.15 | 1.16 | 0.92 |
| 3.35 | 2.72 | 0 | 0.92 | 0 | 0.04 | 0.19 | 0 | 0.43 | 0.72 | 3.06 |
| 3.45 | 1.73 | 0 | 1.17 | 0 | 0.20 | 0.12 | 0.02 | 0.83 | 0.31 | 5.97 |
| 3.55 | 1.45 | 0 | 1.41 | 0 | 0.42 | 0.06 | 0.02 | 1.48 | 0.20 | 7.33 |
| 3.65 | 0.86 | 0 | 1.62 | 0 | 1.02 | 0.03 | 0.10 | 2.15 | 0.12 | 6.31 |
| 3.75 | 0.77 | 0.01 | 1.77 | 0.01 | 2.31 | 0.02 | 0.21 | 2.60 | 0.07 | 5.63 |
| 3.85 | 0.78 | 0.01 | 1.76 | 0.02 | 2.98 | 0.02 | 0.45 | 2.96 | 0.04 | 5.15 |
| 3.95 | 1.37 | 0.02 | 1.79 | 0.08 | 4.52 | 0.01 | 0.57 | 2.99 | 0.08 | 3.94 |
| 4.05 | 2.28 | 0.03 | 1.66 | 0.13 | 4.59 | 0.02 | 1.10 | 2.76 | 0.10 | 2.37 |
| 4.15 | 2.94 | 0.05 | 1.57 | 0.18 | 4.23 | 0.04 | 1.28 | 2.38 | 0.16 | 0.97 |
| 4.25 | 2.90 | 0.19 | 1.30 | 0.31 | 3.25 | 0.08 | 1.82 | 2.05 | 0.25 | 0.47 |
| 4.35 | 2.80 | 0.22 | 1.13 | 0.67 | 1.88 | 0.16 | 1.51 | 1.64 | 0.34 | 0.15 |
| 4.45 | 1.77 | 0.30 | 0.98 | 0.71 | 1.06 | 0.27 | 1.35 | 1.29 | 0.48 | 0.15 |
| 4.55 | 1.32 | 0.43 | 0.80 | 1.06 | 0.52 | 0.45 | 0.94 | 1.05 | 0.64 | 0.02 |
| 4.65 | 0.83 | 0.56 | 0.72 | 1.19 | 0.27 | 0.64 | 0.61 | 0.83 | 0.75 | 0.02 |
| 4.75 | 0.72 | 0.71 | 0.65 | 1.47 | 0.08 | 0.85 | 0.31 | 0.71 | 0.90 | 0 |
| 4.85 | 0.58 | 0.77 | 0.77 | 1.68 | 0.01 | 1.01 | 0.14 | 0.61 | 1.05 | 0.02 |
| 4.95 | 0.50 | 0.90 | 0.77 | 1.79 | 0.01 | 1.11 | 0.04 | 0.49 | 1.18 | 0 |
| 5.05 | 0.44 | 1.03 | 0.84 | 1.67 | 0 | 1.17 | 0.03 | 0.49 | 1.21 | 0 |
| 5.15 | 0.31 | 1.11 | 0.78 | 1.66 | 0 | 1.11 | 0.02 | 0.50 | 1.20 | 0.01 |
| 5.25 | 0.19 | 0.97 | 0.72 | 1.53 | 0 | 0.94 | 0.01 | 0.59 | 1.20 | 0.01 |
| 5.35 | 0.25 | 0.97 | 0.66 | 1.31 | 0.01 | 0.83 | 0 | 0.71 | 1.10 | 0 |
| 5.45 | 0.19 | 1.11 | 0.63 | 1.34 | 0 | 0.80 | 0 | 0.80 | 1.12 | 0 |
| 5.55 | 0.23 | 1.01 | 0.61 | 1.29 | 0 | 0.67 | 0.01 | 0.74 | 1.05 | 0.04 |
| 5.65 | 0.25 | 1.08 | 0.60 | 1.07 | 0 | 0.69 | 0.02 | 0.70 | 1.14 | 0.02 |
| 5.75 | 0.33 | 1.09 | 0.60 | 1.06 | 0 | 0.82 | 0.04 | 0.63 | 1.12 | 0.05 |
| 5.85 | 0.48 | 1.11 | 0.66 | 0.85 | 0 | 1.02 | 0.06 | 0.60 | 1.10 | 0.15 |
| 5.95 | 0.63 | 0.96 | 0.68 | 0.78 | 0.01 | 1.37 | 0.11 | 0.55 | 1.20 | 0.24 |

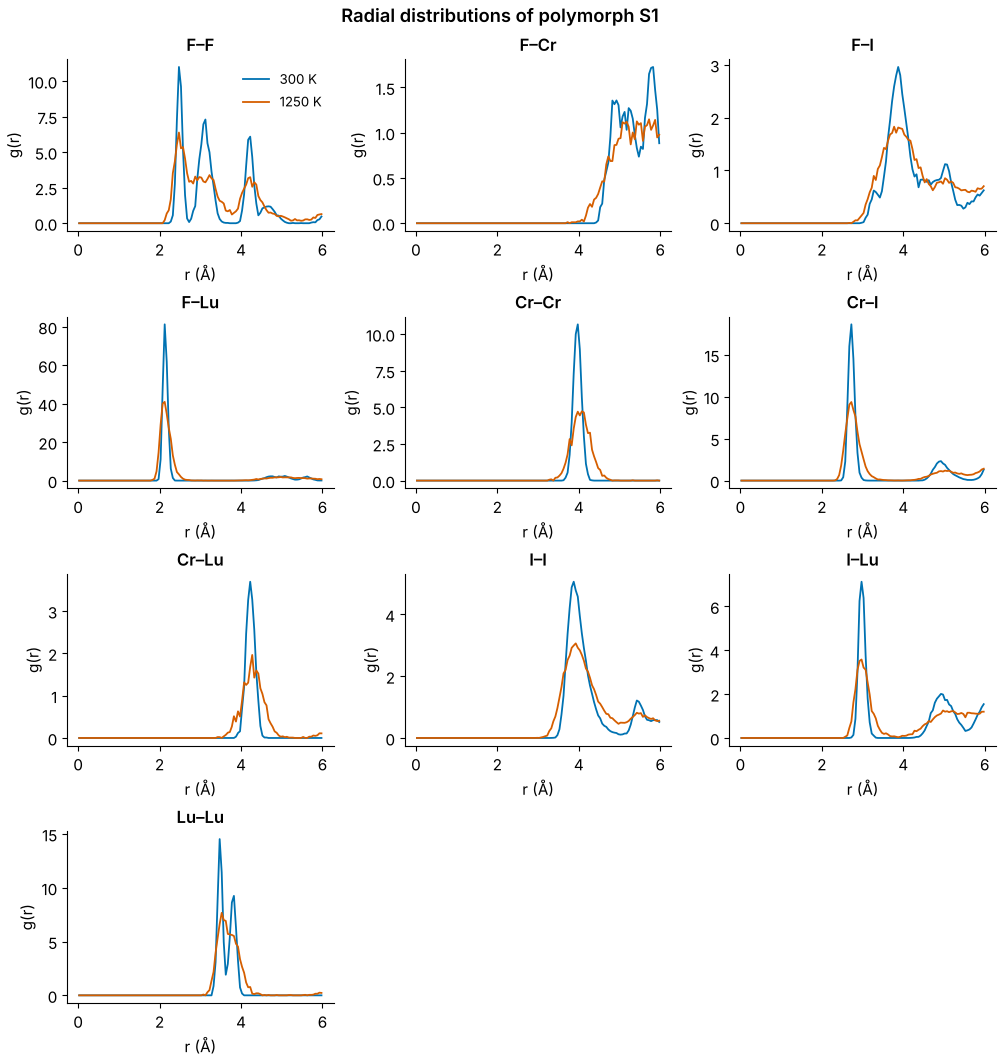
The radial distribution of each pair of elements in polymorph S1, at 300 and 1250 K.

The number of neighbours is the integral of 4πr²ρ g(r) out to the minimum after the first peak, on the finer steps. A peak under 0.8 doesn't count, and a pair is left out unless g(r), smoothed, then falls to under 1 and under 0.6 of the peak within the range gathered.

| T (K) | Pair | Peak (Å) | Height | Minimum (Å) | Of the second round the first | Of the first round the second |
| --- | --- | --- | --- | --- | --- | --- |
| 300 | F–F | 2.48 | 11.0 | 2.80 | 0.67 | 0.67 |
| 1250 | F–F | 2.48 | 6.4 | 3.80 | 2.00 | 2.00 |
| 300 | F–I | 3.88 | 3.0 | 5.50 | 10.18 | 2.55 |
| 550 | F–I | 3.83 | 2.4 | 5.60 | 10.41 | 2.60 |
| 775 | F–I | 3.88 | 2.3 | 5.75 | 10.83 | 2.71 |
| 1000 | F–I | 3.88 | 2.0 | 5.60 | 10.17 | 2.54 |
| 1250 | F–I | 3.78 | 1.8 | 5.65 | 10.12 | 2.53 |
| 300 | F–Lu | 2.12 | 81.2 | 2.55 | 2.00 | 3.00 |
| 550 | F–Lu | 2.12 | 65.6 | 2.75 | 2.00 | 3.00 |
| 775 | F–Lu | 2.12 | 50.6 | 2.75 | 2.00 | 3.00 |
| 1000 | F–Lu | 2.12 | 45.0 | 3.00 | 2.00 | 3.00 |
| 1250 | F–Lu | 2.12 | 40.9 | 3.45 | 2.00 | 3.00 |
| 300 | Cr–Cr | 3.98 | 10.7 | 4.50 | 2.33 | 2.33 |
| 550 | Cr–Cr | 3.98 | 7.7 | 4.65 | 2.33 | 2.33 |
| 775 | Cr–Cr | 3.98 | 6.5 | 4.85 | 2.33 | 2.33 |
| 1000 | Cr–Cr | 4.08 | 5.7 | 5.00 | 2.33 | 2.33 |
| 1250 | Cr–Cr | 4.08 | 4.7 | 5.15 | 2.33 | 2.33 |
| 300 | Cr–I | 2.73 | 18.6 | 3.30 | 6.00 | 1.50 |
| 550 | Cr–I | 2.73 | 13.9 | 3.55 | 6.00 | 1.50 |
| 775 | Cr–I | 2.73 | 11.9 | 3.60 | 6.00 | 1.50 |
| 1000 | Cr–I | 2.73 | 10.5 | 3.85 | 6.00 | 1.50 |
| 1250 | Cr–I | 2.73 | 9.4 | 3.95 | 6.00 | 1.50 |
| 300 | Cr–Lu | 4.23 | 3.7 | 4.80 | 0.67 | 1.00 |
| 550 | Cr–Lu | 4.23 | 2.6 | 4.90 | 0.67 | 1.00 |
| 775 | Cr–Lu | 4.28 | 2.4 | 5.15 | 0.67 | 1.00 |
| 1000 | Cr–Lu | 4.23 | 2.3 | 5.30 | 0.67 | 1.00 |
| 1250 | Cr–Lu | 4.28 | 2.0 | 5.40 | 0.67 | 1.00 |
| 300 | I–I | 3.88 | 5.1 | 5.05 | 9.89 | 9.89 |
| 550 | I–I | 3.88 | 4.2 | 5.10 | 9.92 | 9.92 |
| 775 | I–I | 3.88 | 3.7 | 5.05 | 9.76 | 9.76 |
| 1000 | I–I | 3.83 | 3.4 | 5.05 | 9.71 | 9.71 |
| 1250 | I–I | 3.93 | 3.1 | 5.05 | 9.48 | 9.48 |
| 300 | I–Lu | 2.98 | 7.1 | 3.50 | 0.50 | 3.00 |
| 550 | I–Lu | 2.98 | 5.5 | 3.75 | 0.50 | 3.00 |
| 775 | I–Lu | 2.98 | 4.7 | 3.85 | 0.50 | 3.00 |
| 1000 | I–Lu | 2.98 | 4.3 | 3.85 | 0.50 | 3.00 |
| 1250 | I–Lu | 2.98 | 3.6 | 3.90 | 0.50 | 3.00 |
| 775 | Lu–Lu | 3.53 | 9.1 | 4.45 | 2.00 | 2.00 |
| 1000 | Lu–Lu | 3.48 | 8.8 | 4.60 | 2.00 | 2.00 |
| 1250 | Lu–Lu | 3.53 | 7.7 | 5.05 | 2.00 | 2.00 |

### Vibrational spectra

Each element's spectrum is the power of the Fourier transform of its velocities, in overlapping windows of 4 ps, with the frequencies corrected for the time step. For comparison the 960 harmonic modes of the same box were found at 0 K by finite displacements, up to 13.8 THz, and none is imaginary beyond 0.3i THz. The difference between the two is from expansion and anharmonic motion.

The spectrum of F in 1/THz, smoothed by a Gaussian of σ = 0.15 THz, up to 15.6 THz and without the empty rows:

| THz | Harmonic | 300 K | 550 K | 775 K | 1000 K | 1250 K |
| --- | --- | --- | --- | --- | --- | --- |
| 0.12 | 0.003 | 0.002 | 0.003 | 0.004 | 0.004 | 0.005 |
| 0.38 | 0.008 | 0.010 | 0.012 | 0.011 | 0.010 | 0.012 |
| 0.62 | 0.022 | 0.022 | 0.023 | 0.021 | 0.019 | 0.020 |
| 0.88 | 0.030 | 0.027 | 0.027 | 0.024 | 0.023 | 0.026 |
| 1.12 | 0.024 | 0.027 | 0.027 | 0.023 | 0.022 | 0.028 |
| 1.38 | 0.025 | 0.026 | 0.027 | 0.020 | 0.021 | 0.025 |
| 1.62 | 0.016 | 0.019 | 0.020 | 0.016 | 0.017 | 0.020 |
| 1.88 | 0.011 | 0.013 | 0.013 | 0.012 | 0.015 | 0.018 |
| 2.12 | 0.010 | 0.013 | 0.014 | 0.014 | 0.017 | 0.021 |
| 2.38 | 0.017 | 0.017 | 0.020 | 0.021 | 0.024 | 0.027 |
| 2.62 | 0.026 | 0.025 | 0.029 | 0.029 | 0.031 | 0.037 |
| 2.88 | 0.042 | 0.040 | 0.043 | 0.038 | 0.043 | 0.056 |
| 3.12 | 0.080 | 0.091 | 0.087 | 0.071 | 0.086 | 0.085 |
| 3.38 | 0.207 | 0.148 | 0.146 | 0.117 | 0.135 | 0.105 |
| 3.62 | 0.117 | 0.122 | 0.134 | 0.116 | 0.124 | 0.101 |
| 3.88 | 0.071 | 0.078 | 0.091 | 0.093 | 0.098 | 0.091 |
| 4.12 | 0.096 | 0.128 | 0.114 | 0.115 | 0.110 | 0.099 |
| 4.38 | 0.234 | 0.157 | 0.125 | 0.118 | 0.111 | 0.102 |
| 4.62 | 0.072 | 0.094 | 0.083 | 0.082 | 0.087 | 0.091 |
| 4.88 | 0.035 | 0.066 | 0.074 | 0.070 | 0.087 | 0.090 |
| 5.12 | 0.100 | 0.100 | 0.118 | 0.091 | 0.113 | 0.109 |
| 5.38 | 0.117 | 0.119 | 0.141 | 0.108 | 0.124 | 0.116 |
| 5.62 | 0.112 | 0.090 | 0.103 | 0.089 | 0.093 | 0.093 |
| 5.88 | 0.033 | 0.042 | 0.047 | 0.052 | 0.054 | 0.063 |
| 6.12 | 0.002 | 0.016 | 0.021 | 0.030 | 0.035 | 0.045 |
| 6.38 | 0.001 | 0.011 | 0.017 | 0.023 | 0.028 | 0.036 |
| 6.62 | 0.004 | 0.011 | 0.015 | 0.020 | 0.025 | 0.033 |
| 6.88 | 0.005 | 0.010 | 0.013 | 0.018 | 0.022 | 0.034 |
| 7.12 | 0.003 | 0.008 | 0.012 | 0.016 | 0.020 | 0.037 |
| 7.38 | 0.002 | 0.005 | 0.010 | 0.017 | 0.022 | 0.041 |
| 7.62 | 0.001 | 0.005 | 0.011 | 0.019 | 0.027 | 0.047 |
| 7.88 | 0.000 | 0.006 | 0.014 | 0.026 | 0.038 | 0.057 |
| 8.12 | 0.000 | 0.009 | 0.021 | 0.039 | 0.056 | 0.071 |
| 8.38 | 0.000 | 0.019 | 0.038 | 0.060 | 0.077 | 0.085 |
| 8.62 | 0.000 | 0.033 | 0.054 | 0.075 | 0.085 | 0.093 |
| 8.88 | 0.000 | 0.051 | 0.061 | 0.081 | 0.088 | 0.096 |
| 9.12 | 0.007 | 0.084 | 0.073 | 0.094 | 0.099 | 0.101 |
| 9.38 | 0.113 | 0.123 | 0.100 | 0.126 | 0.117 | 0.110 |
| 9.62 | 0.215 | 0.141 | 0.131 | 0.165 | 0.135 | 0.113 |
| 9.88 | 0.089 | 0.154 | 0.173 | 0.182 | 0.141 | 0.105 |
| 10.12 | 0.085 | 0.231 | 0.202 | 0.162 | 0.132 | 0.094 |
| 10.38 | 0.240 | 0.253 | 0.167 | 0.121 | 0.110 | 0.088 |
| 10.62 | 0.391 | 0.153 | 0.110 | 0.092 | 0.088 | 0.082 |
| 10.88 | 0.140 | 0.071 | 0.078 | 0.079 | 0.078 | 0.076 |
| 11.12 | 0.034 | 0.057 | 0.070 | 0.072 | 0.072 | 0.073 |
| 11.38 | 0.018 | 0.073 | 0.072 | 0.064 | 0.066 | 0.071 |
| 11.62 | 0.117 | 0.062 | 0.061 | 0.062 | 0.066 | 0.072 |
| 11.88 | 0.065 | 0.035 | 0.047 | 0.066 | 0.072 | 0.077 |
| 12.12 | 0.003 | 0.035 | 0.051 | 0.077 | 0.080 | 0.082 |
| 12.38 | 0.013 | 0.059 | 0.067 | 0.091 | 0.094 | 0.086 |
| 12.62 | 0.074 | 0.086 | 0.095 | 0.122 | 0.114 | 0.095 |
| 12.88 | 0.138 | 0.149 | 0.166 | 0.167 | 0.126 | 0.102 |
| 13.12 | 0.260 | 0.225 | 0.203 | 0.159 | 0.107 | 0.094 |
| 13.38 | 0.183 | 0.182 | 0.133 | 0.094 | 0.068 | 0.068 |
| 13.62 | 0.201 | 0.073 | 0.053 | 0.044 | 0.044 | 0.046 |
| 13.88 | 0.085 | 0.021 | 0.024 | 0.027 | 0.031 | 0.033 |
| 14.12 | 0.004 | 0.010 | 0.016 | 0.019 | 0.020 | 0.025 |
| 14.38 | 0.000 | 0.007 | 0.012 | 0.014 | 0.015 | 0.019 |
| 14.62 | 0.000 | 0.006 | 0.009 | 0.011 | 0.012 | 0.015 |
| 14.88 | 0.000 | 0.005 | 0.007 | 0.008 | 0.010 | 0.012 |
| 15.12 | 0.000 | 0.004 | 0.005 | 0.007 | 0.008 | 0.010 |
| 15.38 | 0.000 | 0.003 | 0.004 | 0.005 | 0.006 | 0.009 |
| 15.62 | 0.000 | 0.002 | 0.003 | 0.004 | 0.005 | 0.007 |

The spectrum of Cr in 1/THz, smoothed by a Gaussian of σ = 0.15 THz, up to 15.6 THz and without the empty rows:

| THz | Harmonic | 300 K | 550 K | 775 K | 1000 K | 1250 K |
| --- | --- | --- | --- | --- | --- | --- |
| 0.12 | 0.006 | 0.004 | 0.006 | 0.007 | 0.009 | 0.010 |
| 0.38 | 0.015 | 0.015 | 0.017 | 0.016 | 0.019 | 0.020 |
| 0.62 | 0.030 | 0.030 | 0.030 | 0.029 | 0.032 | 0.032 |
| 0.88 | 0.040 | 0.040 | 0.035 | 0.038 | 0.036 | 0.039 |
| 1.12 | 0.038 | 0.039 | 0.037 | 0.036 | 0.033 | 0.038 |
| 1.38 | 0.036 | 0.036 | 0.038 | 0.034 | 0.035 | 0.038 |
| 1.62 | 0.035 | 0.041 | 0.041 | 0.038 | 0.040 | 0.043 |
| 1.88 | 0.048 | 0.051 | 0.050 | 0.046 | 0.050 | 0.049 |
| 2.12 | 0.060 | 0.053 | 0.053 | 0.049 | 0.054 | 0.053 |
| 2.38 | 0.051 | 0.054 | 0.056 | 0.054 | 0.058 | 0.063 |
| 2.62 | 0.067 | 0.060 | 0.063 | 0.063 | 0.066 | 0.072 |
| 2.88 | 0.072 | 0.055 | 0.058 | 0.060 | 0.063 | 0.069 |
| 3.12 | 0.029 | 0.035 | 0.039 | 0.044 | 0.051 | 0.056 |
| 3.38 | 0.007 | 0.019 | 0.025 | 0.032 | 0.039 | 0.047 |
| 3.62 | 0.003 | 0.014 | 0.020 | 0.026 | 0.032 | 0.040 |
| 3.88 | 0.003 | 0.012 | 0.016 | 0.021 | 0.026 | 0.036 |
| 4.12 | 0.002 | 0.009 | 0.012 | 0.017 | 0.023 | 0.038 |
| 4.38 | 0.001 | 0.006 | 0.010 | 0.016 | 0.023 | 0.045 |
| 4.62 | 0.001 | 0.006 | 0.011 | 0.019 | 0.027 | 0.058 |
| 4.88 | 0.002 | 0.007 | 0.014 | 0.024 | 0.036 | 0.079 |
| 5.12 | 0.003 | 0.010 | 0.020 | 0.036 | 0.053 | 0.115 |
| 5.38 | 0.005 | 0.015 | 0.032 | 0.057 | 0.090 | 0.164 |
| 5.62 | 0.007 | 0.020 | 0.049 | 0.105 | 0.155 | 0.228 |
| 5.88 | 0.003 | 0.033 | 0.109 | 0.215 | 0.263 | 0.307 |
| 6.12 | 0.003 | 0.120 | 0.269 | 0.362 | 0.384 | 0.378 |
| 6.38 | 0.102 | 0.364 | 0.466 | 0.481 | 0.471 | 0.403 |
| 6.62 | 0.505 | 0.589 | 0.567 | 0.541 | 0.494 | 0.367 |
| 6.88 | 0.716 | 0.672 | 0.587 | 0.504 | 0.415 | 0.273 |
| 7.12 | 0.698 | 0.647 | 0.504 | 0.357 | 0.261 | 0.171 |
| 7.38 | 0.703 | 0.465 | 0.309 | 0.190 | 0.133 | 0.108 |
| 7.62 | 0.457 | 0.228 | 0.136 | 0.088 | 0.075 | 0.079 |
| 7.88 | 0.216 | 0.075 | 0.051 | 0.048 | 0.053 | 0.063 |
| 8.12 | 0.032 | 0.022 | 0.028 | 0.034 | 0.044 | 0.055 |
| 8.38 | 0.001 | 0.013 | 0.022 | 0.030 | 0.040 | 0.051 |
| 8.62 | 0.000 | 0.010 | 0.019 | 0.029 | 0.039 | 0.047 |
| 8.88 | 0.000 | 0.008 | 0.018 | 0.032 | 0.039 | 0.041 |
| 9.12 | 0.000 | 0.008 | 0.020 | 0.036 | 0.039 | 0.036 |
| 9.38 | 0.000 | 0.011 | 0.025 | 0.036 | 0.037 | 0.031 |
| 9.62 | 0.000 | 0.016 | 0.027 | 0.032 | 0.034 | 0.026 |
| 9.88 | 0.000 | 0.019 | 0.025 | 0.027 | 0.027 | 0.023 |
| 10.12 | 0.000 | 0.018 | 0.021 | 0.021 | 0.020 | 0.018 |
| 10.38 | 0.000 | 0.015 | 0.016 | 0.015 | 0.015 | 0.014 |
| 10.62 | 0.000 | 0.011 | 0.011 | 0.010 | 0.011 | 0.011 |
| 10.88 | 0.000 | 0.007 | 0.007 | 0.007 | 0.008 | 0.009 |
| 11.12 | 0.000 | 0.004 | 0.005 | 0.005 | 0.006 | 0.007 |
| 11.38 | 0.000 | 0.002 | 0.003 | 0.004 | 0.005 | 0.006 |
| 11.62 | 0.000 | 0.001 | 0.002 | 0.003 | 0.004 | 0.005 |
| 11.88 | 0.000 | 0.001 | 0.002 | 0.003 | 0.004 | 0.004 |
| 12.12 | 0.000 | 0.001 | 0.001 | 0.003 | 0.003 | 0.004 |
| 12.38 | 0.000 | 0.000 | 0.001 | 0.002 | 0.003 | 0.003 |
| 12.62 | 0.000 | 0.000 | 0.001 | 0.002 | 0.003 | 0.003 |
| 12.88 | 0.000 | 0.000 | 0.001 | 0.002 | 0.002 | 0.002 |
| 13.12 | 0.000 | 0.001 | 0.001 | 0.001 | 0.002 | 0.002 |
| 13.38 | 0.000 | 0.000 | 0.001 | 0.001 | 0.001 | 0.001 |
| 13.62 | 0.000 | 0.000 | 0.001 | 0.001 | 0.001 | 0.001 |
| 13.88 | 0.000 | 0.000 | 0.000 | 0.001 | 0.001 | 0.001 |
| 14.12 | 0.000 | 0.000 | 0.000 | 0.000 | 0.001 | 0.001 |
| 14.38 | 0.000 | 0.000 | 0.000 | 0.000 | 0.001 | 0.001 |
| 14.62 | 0.000 | 0.000 | 0.000 | 0.000 | 0.000 | 0.001 |
| 14.88 | 0.000 | 0.000 | 0.000 | 0.000 | 0.000 | 0.001 |

The spectrum of I in 1/THz, smoothed by a Gaussian of σ = 0.15 THz, up to 15.6 THz and without the empty rows:

| THz | Harmonic | 300 K | 550 K | 775 K | 1000 K | 1250 K |
| --- | --- | --- | --- | --- | --- | --- |
| 0.12 | 0.016 | 0.013 | 0.018 | 0.021 | 0.028 | 0.030 |
| 0.38 | 0.047 | 0.051 | 0.062 | 0.060 | 0.067 | 0.074 |
| 0.62 | 0.120 | 0.118 | 0.125 | 0.126 | 0.132 | 0.144 |
| 0.88 | 0.180 | 0.173 | 0.173 | 0.186 | 0.182 | 0.213 |
| 1.12 | 0.202 | 0.217 | 0.222 | 0.230 | 0.224 | 0.268 |
| 1.38 | 0.276 | 0.286 | 0.285 | 0.281 | 0.285 | 0.314 |
| 1.62 | 0.320 | 0.321 | 0.315 | 0.304 | 0.306 | 0.316 |
| 1.88 | 0.305 | 0.283 | 0.287 | 0.272 | 0.281 | 0.278 |
| 2.12 | 0.243 | 0.223 | 0.238 | 0.233 | 0.255 | 0.265 |
| 2.38 | 0.193 | 0.209 | 0.234 | 0.240 | 0.270 | 0.299 |
| 2.62 | 0.240 | 0.232 | 0.266 | 0.292 | 0.315 | 0.333 |
| 2.88 | 0.260 | 0.278 | 0.301 | 0.360 | 0.353 | 0.329 |
| 3.12 | 0.298 | 0.368 | 0.343 | 0.372 | 0.338 | 0.283 |
| 3.38 | 0.398 | 0.381 | 0.326 | 0.306 | 0.279 | 0.232 |
| 3.62 | 0.281 | 0.311 | 0.277 | 0.241 | 0.220 | 0.176 |
| 3.88 | 0.301 | 0.219 | 0.198 | 0.157 | 0.138 | 0.106 |
| 4.12 | 0.115 | 0.103 | 0.091 | 0.070 | 0.064 | 0.058 |
| 4.38 | 0.038 | 0.035 | 0.035 | 0.032 | 0.032 | 0.036 |
| 4.62 | 0.010 | 0.015 | 0.016 | 0.018 | 0.020 | 0.025 |
| 4.88 | 0.005 | 0.009 | 0.010 | 0.012 | 0.015 | 0.019 |
| 5.12 | 0.005 | 0.006 | 0.008 | 0.010 | 0.012 | 0.016 |
| 5.38 | 0.002 | 0.004 | 0.006 | 0.008 | 0.011 | 0.016 |
| 5.62 | 0.001 | 0.003 | 0.006 | 0.009 | 0.012 | 0.016 |
| 5.88 | 0.000 | 0.003 | 0.007 | 0.012 | 0.015 | 0.018 |
| 6.12 | 0.000 | 0.006 | 0.013 | 0.018 | 0.019 | 0.020 |
| 6.38 | 0.004 | 0.015 | 0.021 | 0.022 | 0.022 | 0.020 |
| 6.62 | 0.021 | 0.024 | 0.024 | 0.024 | 0.022 | 0.017 |
| 6.88 | 0.030 | 0.026 | 0.024 | 0.021 | 0.018 | 0.013 |
| 7.12 | 0.027 | 0.024 | 0.020 | 0.015 | 0.012 | 0.009 |
| 7.38 | 0.026 | 0.017 | 0.013 | 0.009 | 0.007 | 0.006 |
| 7.62 | 0.017 | 0.009 | 0.006 | 0.004 | 0.004 | 0.005 |
| 7.88 | 0.008 | 0.003 | 0.003 | 0.003 | 0.003 | 0.004 |
| 8.12 | 0.001 | 0.001 | 0.002 | 0.002 | 0.003 | 0.003 |
| 8.38 | 0.000 | 0.001 | 0.001 | 0.002 | 0.002 | 0.003 |
| 8.62 | 0.000 | 0.001 | 0.001 | 0.002 | 0.002 | 0.003 |
| 8.88 | 0.000 | 0.000 | 0.001 | 0.002 | 0.002 | 0.002 |
| 9.12 | 0.000 | 0.001 | 0.001 | 0.002 | 0.002 | 0.002 |
| 9.38 | 0.000 | 0.001 | 0.001 | 0.002 | 0.002 | 0.002 |
| 9.62 | 0.000 | 0.001 | 0.001 | 0.002 | 0.002 | 0.002 |
| 9.88 | 0.000 | 0.001 | 0.001 | 0.001 | 0.001 | 0.001 |
| 10.12 | 0.000 | 0.001 | 0.001 | 0.001 | 0.001 | 0.001 |
| 10.38 | 0.000 | 0.001 | 0.001 | 0.001 | 0.001 | 0.001 |
| 10.62 | 0.000 | 0.001 | 0.001 | 0.001 | 0.001 | 0.001 |
| 10.88 | 0.000 | 0.000 | 0.000 | 0.000 | 0.001 | 0.001 |
| 11.12 | 0.000 | 0.000 | 0.000 | 0.000 | 0.000 | 0.001 |

The spectrum of Lu in 1/THz, smoothed by a Gaussian of σ = 0.15 THz, up to 15.6 THz and without the empty rows:

| THz | Harmonic | 300 K | 550 K | 775 K | 1000 K | 1250 K |
| --- | --- | --- | --- | --- | --- | --- |
| 0.12 | 0.024 | 0.022 | 0.031 | 0.037 | 0.042 | 0.045 |
| 0.38 | 0.080 | 0.097 | 0.109 | 0.115 | 0.107 | 0.115 |
| 0.62 | 0.222 | 0.221 | 0.225 | 0.226 | 0.214 | 0.217 |
| 0.88 | 0.337 | 0.291 | 0.293 | 0.287 | 0.283 | 0.289 |
| 1.12 | 0.295 | 0.305 | 0.306 | 0.281 | 0.283 | 0.303 |
| 1.38 | 0.292 | 0.286 | 0.284 | 0.243 | 0.253 | 0.269 |
| 1.62 | 0.169 | 0.194 | 0.201 | 0.179 | 0.192 | 0.203 |
| 1.88 | 0.096 | 0.110 | 0.123 | 0.118 | 0.139 | 0.153 |
| 2.12 | 0.085 | 0.095 | 0.112 | 0.107 | 0.131 | 0.145 |
| 2.38 | 0.119 | 0.108 | 0.135 | 0.137 | 0.156 | 0.156 |
| 2.62 | 0.139 | 0.112 | 0.150 | 0.152 | 0.155 | 0.154 |
| 2.88 | 0.131 | 0.099 | 0.126 | 0.135 | 0.129 | 0.142 |
| 3.12 | 0.076 | 0.103 | 0.106 | 0.129 | 0.129 | 0.140 |
| 3.38 | 0.088 | 0.151 | 0.133 | 0.158 | 0.155 | 0.157 |
| 3.62 | 0.157 | 0.199 | 0.180 | 0.194 | 0.179 | 0.172 |
| 3.88 | 0.236 | 0.197 | 0.198 | 0.202 | 0.183 | 0.170 |
| 4.12 | 0.200 | 0.200 | 0.202 | 0.195 | 0.184 | 0.174 |
| 4.38 | 0.247 | 0.197 | 0.193 | 0.183 | 0.189 | 0.171 |
| 4.62 | 0.123 | 0.209 | 0.174 | 0.168 | 0.169 | 0.150 |
| 4.88 | 0.224 | 0.221 | 0.155 | 0.137 | 0.126 | 0.111 |
| 5.12 | 0.213 | 0.138 | 0.104 | 0.088 | 0.083 | 0.068 |
| 5.38 | 0.069 | 0.060 | 0.062 | 0.056 | 0.056 | 0.048 |
| 5.62 | 0.049 | 0.037 | 0.042 | 0.041 | 0.043 | 0.040 |
| 5.88 | 0.017 | 0.020 | 0.024 | 0.029 | 0.031 | 0.032 |
| 6.12 | 0.001 | 0.010 | 0.015 | 0.021 | 0.023 | 0.024 |
| 6.38 | 0.001 | 0.009 | 0.014 | 0.018 | 0.019 | 0.019 |
| 6.62 | 0.006 | 0.011 | 0.012 | 0.015 | 0.015 | 0.015 |
| 6.88 | 0.008 | 0.010 | 0.010 | 0.012 | 0.012 | 0.013 |
| 7.12 | 0.004 | 0.007 | 0.007 | 0.009 | 0.009 | 0.011 |
| 7.38 | 0.003 | 0.004 | 0.005 | 0.006 | 0.007 | 0.010 |
| 7.62 | 0.001 | 0.003 | 0.004 | 0.005 | 0.007 | 0.010 |
| 7.88 | 0.000 | 0.002 | 0.003 | 0.005 | 0.007 | 0.011 |
| 8.12 | 0.000 | 0.002 | 0.004 | 0.006 | 0.009 | 0.011 |
| 8.38 | 0.000 | 0.003 | 0.005 | 0.009 | 0.011 | 0.012 |
| 8.62 | 0.000 | 0.004 | 0.007 | 0.011 | 0.012 | 0.013 |
| 8.88 | 0.000 | 0.006 | 0.007 | 0.013 | 0.013 | 0.013 |
| 9.12 | 0.000 | 0.009 | 0.009 | 0.015 | 0.014 | 0.013 |
| 9.38 | 0.010 | 0.015 | 0.013 | 0.019 | 0.016 | 0.014 |
| 9.62 | 0.028 | 0.020 | 0.018 | 0.024 | 0.017 | 0.015 |
| 9.88 | 0.018 | 0.024 | 0.022 | 0.026 | 0.019 | 0.014 |
| 10.12 | 0.019 | 0.033 | 0.025 | 0.025 | 0.020 | 0.013 |
| 10.38 | 0.042 | 0.034 | 0.023 | 0.020 | 0.017 | 0.012 |
| 10.62 | 0.048 | 0.021 | 0.016 | 0.015 | 0.013 | 0.011 |
| 10.88 | 0.018 | 0.009 | 0.010 | 0.011 | 0.011 | 0.009 |
| 11.12 | 0.005 | 0.007 | 0.009 | 0.009 | 0.010 | 0.008 |
| 11.38 | 0.003 | 0.009 | 0.009 | 0.008 | 0.008 | 0.007 |
| 11.62 | 0.016 | 0.007 | 0.007 | 0.007 | 0.007 | 0.007 |
| 11.88 | 0.009 | 0.004 | 0.005 | 0.007 | 0.007 | 0.007 |
| 12.12 | 0.000 | 0.004 | 0.005 | 0.007 | 0.007 | 0.006 |
| 12.38 | 0.002 | 0.006 | 0.006 | 0.008 | 0.007 | 0.006 |
| 12.62 | 0.009 | 0.008 | 0.008 | 0.009 | 0.008 | 0.006 |
| 12.88 | 0.014 | 0.010 | 0.010 | 0.010 | 0.008 | 0.007 |
| 13.12 | 0.017 | 0.011 | 0.011 | 0.009 | 0.007 | 0.006 |
| 13.38 | 0.008 | 0.008 | 0.006 | 0.006 | 0.005 | 0.005 |
| 13.62 | 0.008 | 0.003 | 0.003 | 0.003 | 0.003 | 0.003 |
| 13.88 | 0.003 | 0.001 | 0.001 | 0.002 | 0.002 | 0.002 |
| 14.12 | 0.000 | 0.001 | 0.001 | 0.001 | 0.002 | 0.002 |
| 14.38 | 0.000 | 0.000 | 0.001 | 0.001 | 0.001 | 0.002 |
| 14.62 | 0.000 | 0.000 | 0.001 | 0.001 | 0.001 | 0.001 |
| 14.88 | 0.000 | 0.000 | 0.001 | 0.001 | 0.001 | 0.001 |
| 15.12 | 0.000 | 0.000 | 0.000 | 0.001 | 0.001 | 0.001 |
| 15.38 | 0.000 | 0.000 | 0.000 | 0.001 | 0.001 | 0.001 |
| 15.62 | 0.000 | 0.000 | 0.000 | 0.000 | 0.001 | 0.001 |

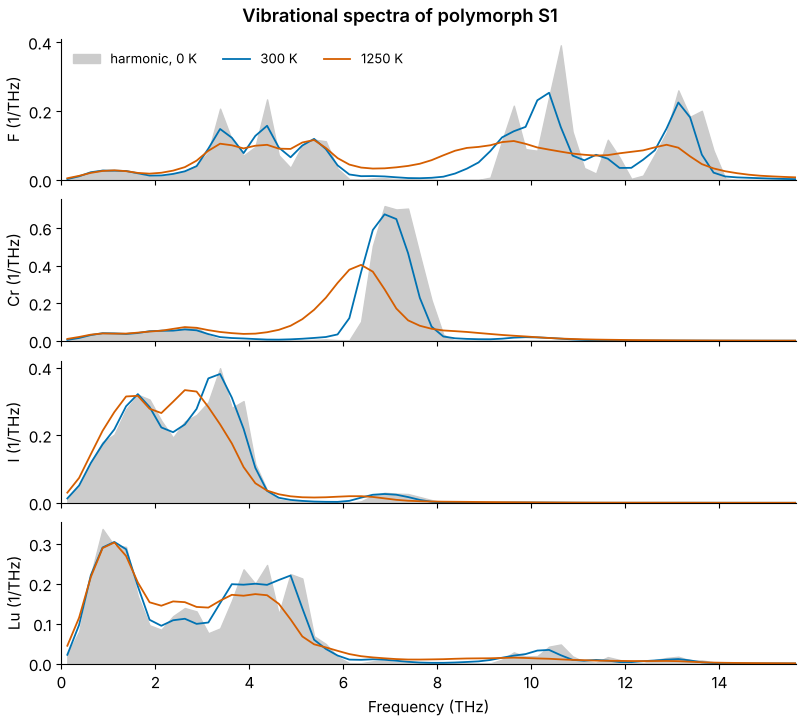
Each element's vibrational spectrum in polymorph S1, from its velocities at 300 and 1250 K, over the harmonic spectrum of the same box at 0 K (grey). Each curve has an area of 1.

Each element's mean frequency is the first moment of its spectrum before smoothing, from 0.2 THz to a quarter above the highest harmonic mode. Broad tails count in it, so it can rise while the peaks fall. The table has it in THz, with the error from the scatter between parts of the run, and its change from the harmonic one.

| Element | Harmonic | 300 K | 550 K | 775 K | 1000 K | 1250 K |
| --- | --- | --- | --- | --- | --- | --- |
| F | 8.65 | 8.44 ± 0.09 (−2.4%) | 8.31 ± 0.02 (−4.0%) | 8.47 ± 0.06 (−2.1%) | 8.18 ± 0.10 (−5.5%) | 8.11 ± 0.08 (−6.3%) |
| Cr | 6.44 | 6.33 ± 0.01 (−1.6%) | 6.23 ± 0.01 (−3.3%) | 6.15 ± 0.03 (−4.5%) | 6.05 ± 0.02 (−6.1%) | 5.85 ± 0.01 (−9.2%) |
| I | 2.62 | 2.62 ± 0.01 (−0.2%) | 2.59 ± 0.01 (−1.4%) | 2.57 ± 0.02 (−2.1%) | 2.53 ± 0.02 (−3.4%) | 2.45 ± 0.01 (−6.6%) |
| Lu | 3.38 | 3.34 ± 0.05 (−1.3%) | 3.23 ± 0.02 (−4.6%) | 3.33 ± 0.03 (−1.4%) | 3.27 ± 0.03 (−3.2%) | 3.15 ± 0.08 (−6.8%) |

In the heating the potential warned, for 8% of the configurations, that its answers are less reliable.

In the runs beside the melt the potential warned, for 66% of the configurations, that its answers are less reliable.

Further known sources of error: the cell's limited size.

## Ion migration in Lu2Cr3I12F3, polymorph S1

Barriers to a vacancy's hops by the climbing-image nudged elastic band, in a learned interatomic potential that is given the cell's charge. It asks whether any ion moves easily enough to conduct. Only single vacancies are followed. Interstitials, the cost of making a vacancy, its trapping by dopants, grain boundaries and electronic conduction are left out, and the nuclei are classical. No run with vacancies was made. No barrier was checked in DFT.

### The cell

The hops below are between the numbered atoms of the cell as the potential relaxed it.

Relaxed again in the learned potential, the cell has 40 atoms, with a = 7.969, b = 11.663 and c = 15.625 Å, α = 111.9°, β = 94.7° and γ = 90.0°. Its volume is 33.551 Å³ per atom, 2.6% less than in r²SCAN+rVV10. This is the smallest cell with its shortest edges, and all directions below refer to it.

(This table is printed above, under “Molecular dynamics of Lu2Cr3I12F3, polymorph S1”.)

### Hops of an F vacancy

Taking out one F ion leaves a cell of charge +1, by the nominal charges, and that was given to the potential. The box was 2×2×1 cells, with 160 sites and a width of 14.4 Å. All energies are differences at one charge. In C2/m the cell's 6 F sites are of 2 kinds, with 5 distinct hops of up to 6.5 Å. All were calculated. A longer hop, or a way through another element's sites, can be easier, so the barriers below are upper bounds in that respect.

For each hop both ends were relaxed, and a band of seven images between them was relaxed with its highest image climbing to the saddle, until no nudged force was over 0.03 eV/Å. Each band follows, with the moving ion's fractional coordinates. Energies are measured from the lowest point of all the bands, which is the vacancy's lowest form and can lie between two sites. A band can settle on a ridge or fail to converge, so those that failed, and those within 0.25 eV of the highest crossing, were tried twice more from other starts. The lowest is kept.

In hop 1 the ends merged: once they were relaxed, no atom differed by 0.5 Å between them. There is then no real hop, since the two sites share one split vacancy, and such a pair counts as joined.

Hop 2 takes the ion from the site of atom 3 in cell [0 0 0] to that of atom 1. At the highest image its neighbours are Lu at 1.95, F at 2.94, I at 3.54, I at 3.58, Lu at 3.76, I at 3.80 Å. The tries that converged had saddles at 1.170, 1.170 and 1.171 eV.

| Path (Å) | x | y | z | Energy (eV) |
| --- | --- | --- | --- | --- |
| 0.00 | 0.575 | 0.995 | 0.546 | 0.413 |
| 0.65 | 0.594 | 0.978 | 0.552 | 0.522 |
| 1.29 | 0.633 | 0.940 | 0.544 | 1.058 |
| 1.92 | 0.669 | 0.900 | 0.531 | 1.170 |
| 2.55 | 0.696 | 0.854 | 0.511 | 1.114 |
| 3.18 | 0.703 | 0.808 | 0.488 | 0.964 |
| 3.80 | 0.692 | 0.764 | 0.468 | 0.558 |
| 4.41 | 0.692 | 0.726 | 0.446 | 0.068 |
| 5.02 | 0.708 | 0.707 | 0.430 | 0.002 |

Hop 3 takes the ion from the site of atom 4 in cell [0 0 0] to that of atom 2. At the highest image its neighbours are Lu at 1.92, F at 2.67, I at 3.23, I at 3.25, Lu at 3.45, I at 3.83 Å.

| Path (Å) | x | y | z | Energy (eV) |
| --- | --- | --- | --- | --- |
| 0.00 | 0.621 | 0.618 | 0.562 | 0.411 |
| 1.44 | 0.595 | 0.597 | 0.541 | 1.214 |
| 2.88 | 0.560 | 0.563 | 0.530 | 1.868 |
| 4.31 | 0.495 | 0.484 | 0.506 | 2.691 |
| 5.75 | 0.416 | 0.399 | 0.517 | 3.856 |
| 6.98 | 0.363 | 0.342 | 0.539 | 3.207 |
| 8.22 | 0.346 | 0.297 | 0.552 | 1.171 |
| 9.46 | 0.303 | 0.275 | 0.563 | 0.176 |
| 10.71 | 0.282 | 0.272 | 0.567 | 0.002 |

Hop 4 takes the ion from the site of atom 4 in cell [0 0 0] to that of atom 3. At the highest image its neighbours are Lu at 1.99, F at 2.59, F at 2.98, Lu at 3.16, I at 3.43, F at 3.84 Å. The tries that converged had saddles at 1.040, 1.041 and 1.040 eV.

| Path (Å) | x | y | z | Energy (eV) |
| --- | --- | --- | --- | --- |
| 0.00 | 0.590 | 0.579 | 0.559 | 0.003 |
| 0.91 | 0.614 | 0.613 | 0.562 | 0.343 |
| 1.81 | 0.656 | 0.660 | 0.554 | 0.898 |
| 2.70 | 0.668 | 0.707 | 0.536 | 1.040 |
| 3.73 | 0.669 | 0.746 | 0.508 | 0.598 |
| 4.75 | 0.659 | 0.797 | 0.524 | 0.884 |
| 5.78 | 0.673 | 0.872 | 0.551 | 0.971 |
| 6.81 | 0.628 | 0.937 | 0.562 | 0.561 |
| 7.85 | 0.591 | 0.981 | 0.560 | 0.001 |

Hop 5 takes the ion from the site of atom 6 in cell [0 0 0] to that of atom 3. At the highest image its neighbours are Lu at 2.12, Lu at 2.16, F at 2.29, I at 3.03, I at 3.05, F at 3.50 Å.

| Path (Å) | x | y | z | Energy (eV) |
| --- | --- | --- | --- | --- |
| 0.00 | 0.408 | 0.413 | 0.440 | 0.000 |
| 1.37 | 0.374 | 0.482 | 0.460 | 0.683 |
| 2.74 | 0.399 | 0.560 | 0.503 | 1.722 |
| 4.51 | 0.522 | 0.602 | 0.556 | 0.413 |
| 6.29 | 0.597 | 0.621 | 0.545 | 0.651 |
| 8.05 | 0.637 | 0.711 | 0.510 | 0.785 |
| 9.83 | 0.676 | 0.762 | 0.509 | 0.594 |
| 11.59 | 0.672 | 0.886 | 0.554 | 0.935 |
| 13.34 | 0.595 | 0.984 | 0.562 | 0.002 |

A hop's forward barrier is its saddle less its start, and its backward one the saddle less its end. The last column is the furthest that any other atom ends from where it began, which is large when the hop rearranges its surroundings.

| Hop | Length (Å) | Start (eV) | Saddle (eV) | End (eV) | Forward (eV) | Back (eV) | Steps | Others move (Å) |
| --- | --- | --- | --- | --- | --- | --- | --- | --- |
| 1 | 2.49 | 0.003 | ends merged | 0.001 |  |  |  | 0.10 |
| 2 | 3.12 | 0.413 | 1.170 | 0.002 | 0.757 | 1.168 | 72 | 1.54 |
| 3 | 4.20 | 0.411 | 3.856 | 0.002 | 3.445 | 3.855 | 221 | 0.95 |
| 4 | 4.65 | 0.003 | 1.040 | 0.001 | 1.037 | 1.039 | 114 | 1.22 |
| 5 | 6.23 | 0.000 | 1.722 | 0.002 | 1.722 | 1.720 | 117 | 1.21 |

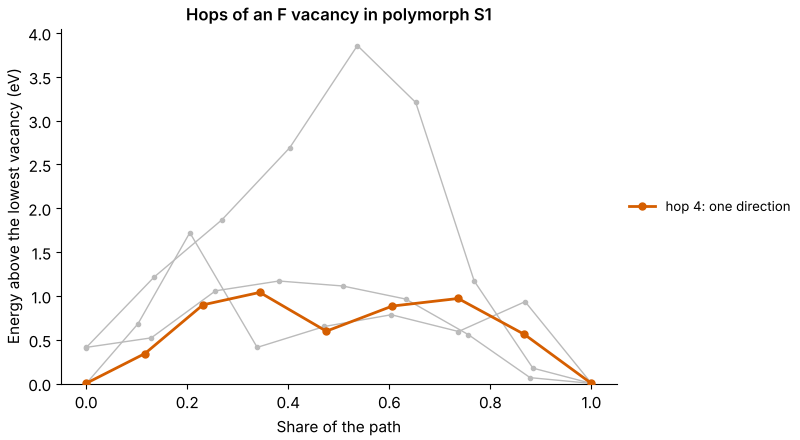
The energy along 4 hops of an F vacancy in polymorph S1, with a point for each image of the band. Those whose ends merged are left out. The coloured ones are those that first open a way across the crystal.

The ends also give a vacancy's energy on each kind of site. Where the lowest and highest differ, the vacancy can relax in more than one way.

| Atoms | Lowest end (eV) | Highest end (eV) |
| --- | --- | --- |
| 3, 4, 5 and 6 | 0.000 | 0.003 |
| 1 and 2 | 0.411 | 0.413 |

An easy hop may only rattle a vacancy between two sites. So the hops and their copies under the symmetry were added in order of their saddles, until they joined a site to its own image in another cell. That saddle, measured from the lowest vacancy, is the barrier to crossing the crystal.

| Crosses | Barrier (eV) | Set by hop |
| --- | --- | --- |
| along [0 1 0] | 1.040 | 4 |

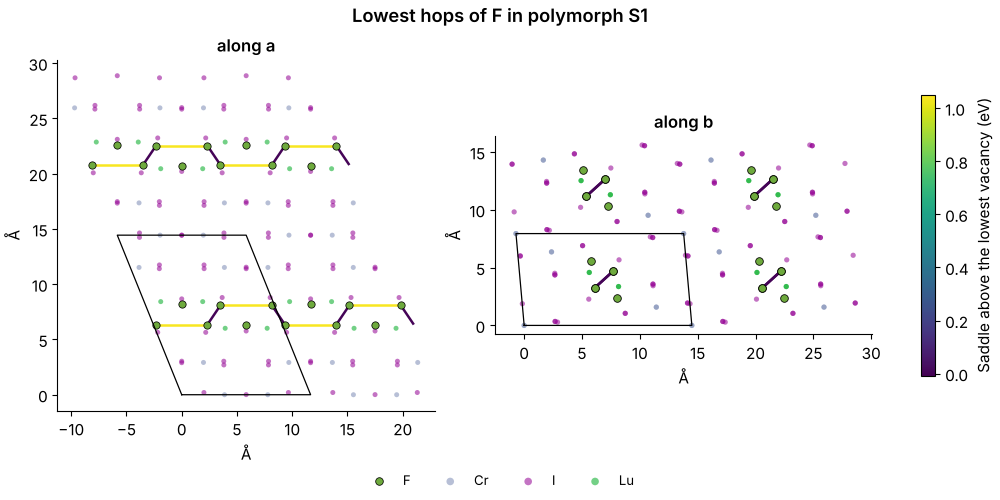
The F sites of polymorph S1 (outlined) and the hops between them whose saddles lie at most 1.04 eV above the lowest vacancy, drawn as straight lines and coloured by that height. They cross the crystal along [0 1 0]. The black outline is the smallest cell (a, b, c = 7.97, 11.66, 15.63 Å; α, β, γ = 112°, 95°, 90°), whose axes needn't be the conventional cell's. Hops that overlap in projection may lie at different depths. Some lines join two sites that share one split vacancy.

A vacancy's strain and charge reach its images, so the limiting hop was found again in 3×2×2 cells (480 sites, 21.6 Å wide). The largest of the changes in a hop's forward barrier, its backward barrier and its saddle's height above the band's lowest point is taken as the error, or 0.01 eV if it's less.

| Hop | The band's energies in the larger box (eV) | Forward and back there (eV) | In the first box (eV) |
| --- | --- | --- | --- |
| 4 | 0.000, 0.282, 0.870, 1.025, 0.591, 0.743, 0.985, 0.605, -0.001 | 1.025, 1.026 | 1.037, 1.039 |

An F vacancy crosses the crystal along [0 1 0] over 1.04 ± 0.01 eV. The error is the change in the limiting hop's own barrier in a larger box,
  though a way in more directions may need an earlier row's hop too, and share its error. It leaves out any change in that hop's height above the lowest vacancy, and the potential's own error. No chain of the hops tried crosses it in another direction.

With no vacancies put in, no diffusion of F through the framework was resolved in 40 ps at up to 1250 K.

### Hops of an Lu vacancy

Taking out one Lu ion leaves a cell of charge -3, by the nominal charges, and that was given to the potential. The box was 2×2×1 cells, with 160 sites and a width of 14.4 Å. All energies are differences at one charge. In C2/m the cell's 4 Lu sites are of 1 kind, with 3 distinct hops of up to 6.5 Å. All were calculated. A longer hop, or a way through another element's sites, can be easier, so the barriers below are upper bounds in that respect.

For each hop both ends were relaxed, and a band of seven images between them was relaxed with its highest image climbing to the saddle, until no nudged force was over 0.03 eV/Å. Each band follows, with the moving ion's fractional coordinates. Energies are measured from the lowest point of all the bands, which is the vacancy's lowest form and can lie between two sites. A band can settle on a ridge or fail to converge, so those that failed, and those within 0.25 eV of the highest crossing, were tried twice more from other starts. The lowest is kept.

Hop 1 takes the ion from the site of atom 40 in cell [0 1 0] to that of atom 37. At the highest image its neighbours are F at 1.98, F at 1.98, I at 3.04, I at 3.08, I at 3.18, I at 3.65 Å. The tries that converged had saddles at 0.685, 0.694 and 0.685 eV.

| Path (Å) | x | y | z | Energy (eV) |
| --- | --- | --- | --- | --- |
| 0.00 | 0.429 | 1.113 | 0.567 | 0.000 |
| 0.93 | 0.428 | 1.103 | 0.560 | 0.024 |
| 1.86 | 0.448 | 1.070 | 0.553 | 0.439 |
| 2.78 | 0.469 | 1.026 | 0.532 | 0.667 |
| 3.69 | 0.500 | 1.005 | 0.505 | 0.655 |
| 4.58 | 0.529 | 0.982 | 0.478 | 0.685 |
| 5.53 | 0.552 | 0.937 | 0.455 | 0.492 |
| 6.47 | 0.573 | 0.901 | 0.444 | 0.035 |
| 7.41 | 0.570 | 0.887 | 0.433 | 0.000 |

Hop 2 takes the ion from the site of atom 38 in cell [0 0 0] to that of atom 37. At the highest image its neighbours are F at 1.95, F at 2.13, I at 2.89, F at 3.02, I at 3.11, I at 3.46 Å. The tries that converged had saddles at 0.663, 0.663 and 0.664 eV.

| Path (Å) | x | y | z | Energy (eV) |
| --- | --- | --- | --- | --- |
| 0.00 | 0.589 | 0.565 | 0.423 | 0.000 |
| 1.13 | 0.587 | 0.586 | 0.422 | 0.128 |
| 2.26 | 0.611 | 0.628 | 0.420 | 0.549 |
| 3.37 | 0.587 | 0.699 | 0.442 | 0.387 |
| 4.49 | 0.581 | 0.723 | 0.436 | 0.213 |
| 5.59 | 0.604 | 0.764 | 0.420 | 0.663 |
| 6.58 | 0.606 | 0.806 | 0.417 | 0.463 |
| 7.55 | 0.585 | 0.842 | 0.420 | 0.089 |
| 8.51 | 0.589 | 0.858 | 0.423 | 0.012 |

A hop's forward barrier is its saddle less its start, and its backward one the saddle less its end. The last column is the furthest that any other atom ends from where it began, which is large when the hop rearranges its surroundings.

| Hop | Length (Å) | Start (eV) | Saddle (eV) | End (eV) | Forward (eV) | Back (eV) | Steps | Others move (Å) |
| --- | --- | --- | --- | --- | --- | --- | --- | --- |
| 1 | 3.47 | 0.000 | 0.685 | 0.000 | 0.685 | 0.685 | 182 | 0.91 |
| 2 | 3.80 | 0.000 | 0.663 | 0.012 | 0.662 | 0.650 | 160 | 1.07 |
| 3 | 6.47 | did not converge |  |  |  |  |  |  |

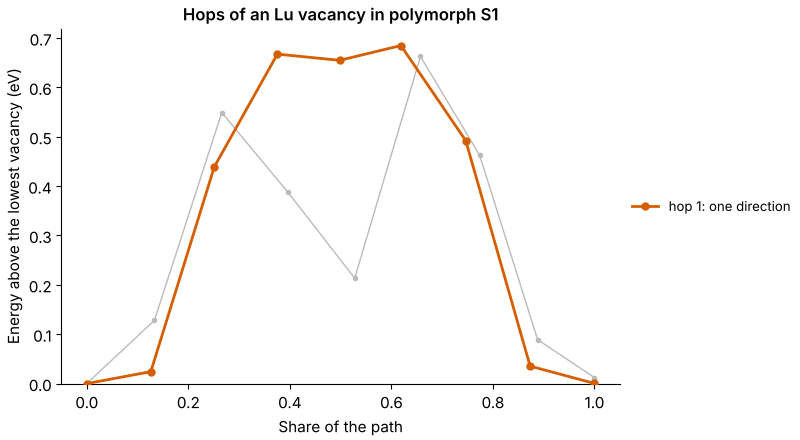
The energy along 2 hops of an Lu vacancy in polymorph S1, with a point for each image of the band. The coloured ones are those that first open a way across the crystal.

The ends also give a vacancy's energy on each kind of site. Where the lowest and highest differ, the vacancy can relax in more than one way.

| Atoms | Lowest end (eV) | Highest end (eV) |
| --- | --- | --- |
| 37, 38, 39 and 40 | 0.000 | 0.012 |

An easy hop may only rattle a vacancy between two sites. So the hops and their copies under the symmetry were added in order of their saddles, until they joined a site to its own image in another cell. That saddle, measured from the lowest vacancy, is the barrier to crossing the crystal.

| Crosses | Barrier (eV) | Set by hop |
| --- | --- | --- |
| along [0 1 0] | 0.685 | 1 |

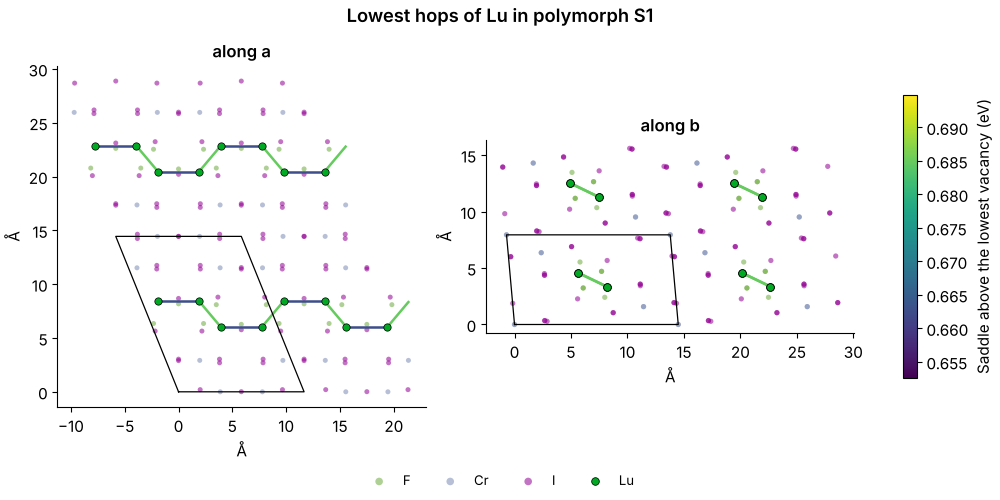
The Lu sites of polymorph S1 (outlined) and the hops between them whose saddles lie at most 0.68 eV above the lowest vacancy, drawn as straight lines and coloured by that height. They cross the crystal along [0 1 0]. The black outline is the smallest cell (a, b, c = 7.97, 11.66, 15.63 Å; α, β, γ = 112°, 95°, 90°), whose axes needn't be the conventional cell's. Hops that overlap in projection may lie at different depths.

A vacancy's strain and charge reach its images, so the limiting hop was found again in 3×2×2 cells (480 sites, 21.6 Å wide). The largest of the changes in a hop's forward barrier, its backward barrier and its saddle's height above the band's lowest point is taken as the error, or 0.01 eV if it's less.

| Hop | The band's energies in the larger box (eV) | Forward and back there (eV) | In the first box (eV) |
| --- | --- | --- | --- |
| 1 | 0.000, 0.021, 0.564, 0.841, 0.793, 0.825, 0.550, 0.032, -0.008 | 0.841, 0.849 | 0.685, 0.685 |

An Lu vacancy crosses the crystal along [0 1 0] over 0.68 ± 0.16 eV. The error is the change in the limiting hop's own barrier in a larger box,
  though a way in more directions may need an earlier row's hop too, and share its error. It leaves out any change in that hop's height above the lowest vacancy, and the potential's own error. No chain of the hops tried crosses it in another direction. Of the 3 bands, 1 did not converge and is left out, so an easier way may exist.

With no vacancies put in, no diffusion of Lu through the framework was resolved in 40 ps at up to 1250 K.

### Hops of a Cr vacancy

Taking out one Cr ion leaves a cell of charge -3, by the nominal charges, and that was given to the potential. The box was 2×2×1 cells, with 160 sites and a width of 14.4 Å. All energies are differences at one charge. In C2/m the cell's 6 Cr sites are of 2 kinds, with 3 distinct hops of up to 6.5 Å. All were calculated. A longer hop, or a way through another element's sites, can be easier, so the barriers below are upper bounds in that respect.

For each hop both ends were relaxed, and a band of seven images between them was relaxed with its highest image climbing to the saddle, until no nudged force was over 0.03 eV/Å. Each band follows, with the moving ion's fractional coordinates. Energies are measured from the lowest point of all the bands, which is the vacancy's lowest form and can lie between two sites. A band can settle on a ridge or fail to converge, so those that failed, and those within 0.25 eV of the highest crossing, were tried twice more from other starts. The lowest is kept.

Hop 1 takes the ion from the site of atom 10 in cell [0 0 0] to that of atom 9. At the highest image its neighbours are I at 2.54, I at 2.54, I at 2.70, I at 2.70, I at 3.69, I at 3.71 Å. The tries that converged had saddles at 1.351, 1.350 and 1.350 eV.

| Path (Å) | x | y | z | Energy (eV) |
| --- | --- | --- | --- | --- |
| 0.00 | -0.001 | 0.340 | 0.000 | 0.068 |
| 0.84 | 0.000 | 0.360 | -0.001 | 0.237 |
| 1.65 | 0.000 | 0.412 | -0.002 | 1.185 |
| 2.47 | 0.001 | 0.466 | -0.005 | 1.148 |
| 3.30 | -0.001 | 0.516 | 0.000 | 0.992 |
| 4.13 | 0.000 | 0.561 | -0.001 | 1.350 |
| 4.76 | 0.000 | 0.603 | 0.000 | 0.915 |
| 5.39 | 0.000 | 0.642 | 0.000 | 0.178 |
| 6.04 | 0.000 | 0.660 | 0.000 | 0.068 |

Hop 2 takes the ion from the site of atom 12 in cell [0 −1 0] to that of atom 11. At the highest image its neighbours are I at 2.54, I at 2.55, I at 2.66, I at 2.72, I at 3.42, I at 4.25 Å. The tries that converged had saddles at 1.427, 1.430 and 1.502 eV.

| Path (Å) | x | y | z | Energy (eV) |
| --- | --- | --- | --- | --- |
| 0.00 | 0.799 | -0.059 | 0.201 | 0.000 |
| 1.28 | 0.813 | -0.012 | 0.187 | 0.770 |
| 2.56 | 0.803 | 0.062 | 0.157 | 1.427 |
| 3.53 | 0.797 | 0.059 | 0.127 | 1.278 |
| 4.49 | 0.801 | 0.075 | 0.137 | 1.328 |
| 5.45 | 0.805 | 0.104 | 0.168 | 1.403 |
| 6.40 | 0.811 | 0.177 | 0.188 | 1.243 |
| 7.34 | 0.801 | 0.238 | 0.195 | 0.171 |
| 8.25 | 0.800 | 0.262 | 0.202 | 0.011 |

A hop's forward barrier is its saddle less its start, and its backward one the saddle less its end. The last column is the furthest that any other atom ends from where it began, which is large when the hop rearranges its surroundings.

| Hop | Length (Å) | Start (eV) | Saddle (eV) | End (eV) | Forward (eV) | Back (eV) | Steps | Others move (Å) |
| --- | --- | --- | --- | --- | --- | --- | --- | --- |
| 1 | 3.91 | 0.068 | 1.350 | 0.068 | 1.282 | 1.282 | 95 | 0.18 |
| 2 | 3.94 | 0.000 | 1.427 | 0.011 | 1.427 | 1.416 | 244 | 0.33 |
| 3 | 3.95 | did not converge |  |  |  |  |  |  |

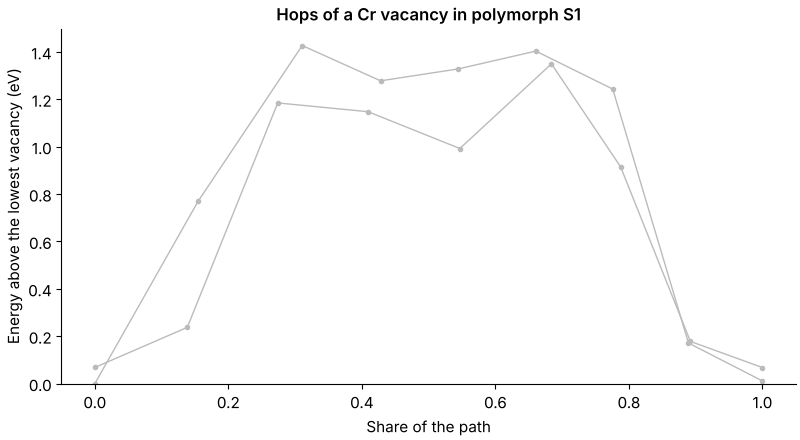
The energy along 2 hops of a Cr vacancy in polymorph S1, with a point for each image of the band.

The ends also give a vacancy's energy on each kind of site. Where the lowest and highest differ, the vacancy can relax in more than one way.

| Atoms | Lowest end (eV) | Highest end (eV) |
| --- | --- | --- |
| 7, 8, 11 and 12 | 0.000 | 0.011 |
| 9 and 10 | 0.068 | 0.068 |

An easy hop may only rattle a vacancy between two sites. So the hops and their copies under the symmetry were added in order of their saddles, until they joined a site to its own image in another cell. That saddle, measured from the lowest vacancy, is the barrier to crossing the crystal.

The bands that converged don't join the Cr sites into any path across the crystal. Of the 3, 1 did not converge, so such a path may exist.

With no vacancies put in, no diffusion of Cr through the framework was resolved in 40 ps at up to 1250 K.

### Hops of an I vacancy

Taking out one I ion leaves a cell of charge +1, by the nominal charges, and that was given to the potential. The box was 2×2×1 cells, with 160 sites and a width of 14.4 Å. All energies are differences at one charge. In C2/m the cell's 24 I sites are of 8 kinds, with 56 distinct hops of up to 6.5 Å. The shortest, and any others needed to join the sites, were calculated, 36 in all. A longer hop, or a way through another element's sites, can be easier, so the barriers below are upper bounds in that respect.

For each hop both ends were relaxed, and a band of seven images between them was relaxed with its highest image climbing to the saddle, until no nudged force was over 0.03 eV/Å. Each band follows, with the moving ion's fractional coordinates. Energies are measured from the lowest point of all the bands, which is the vacancy's lowest form and can lie between two sites. A band can settle on a ridge or fail to converge, so those that failed, and those within 0.25 eV of the highest crossing, were tried twice more from other starts. The lowest is kept.

Hop 1 takes the ion from the site of atom 36 in cell [1 0 0] to that of atom 22. At the highest image its neighbours are Cr at 2.63, Cr at 2.64, I at 3.43, I at 3.55, I at 3.78, I at 3.97 Å. The tries that converged had saddles at 1.018, 1.017 and 1.012 eV.

| Path (Å) | x | y | z | Energy (eV) |
| --- | --- | --- | --- | --- |
| 0.00 | 1.238 | 0.815 | 0.982 | 0.129 |
| 0.70 | 1.234 | 0.804 | 0.972 | 0.198 |
| 1.40 | 1.229 | 0.778 | 0.955 | 0.445 |
| 2.10 | 1.208 | 0.734 | 0.929 | 0.831 |
| 2.82 | 1.172 | 0.682 | 0.897 | 1.012 |
| 3.62 | 1.113 | 0.631 | 0.865 | 0.843 |
| 4.43 | 1.044 | 0.602 | 0.840 | 0.445 |
| 5.22 | 0.994 | 0.591 | 0.826 | 0.210 |
| 6.01 | 0.964 | 0.586 | 0.817 | 0.154 |

Hop 2 takes the ion from the site of atom 34 in cell [1 0 0] to that of atom 33. At the highest image its neighbours are Cr at 2.63, Cr at 2.67, I at 3.52, I at 3.59, I at 3.94, I at 4.08 Å. The tries that converged had saddles at 0.865, 0.861 and 0.860 eV.

| Path (Å) | x | y | z | Energy (eV) |
| --- | --- | --- | --- | --- |
| 0.00 | 1.028 | 0.101 | 0.201 | 0.206 |
| 0.73 | 1.012 | 0.109 | 0.214 | 0.263 |
| 1.45 | 0.982 | 0.122 | 0.232 | 0.459 |
| 2.18 | 0.928 | 0.137 | 0.250 | 0.739 |
| 2.90 | 0.853 | 0.148 | 0.262 | 0.860 |
| 3.76 | 0.757 | 0.143 | 0.265 | 0.730 |
| 4.62 | 0.672 | 0.129 | 0.250 | 0.415 |
| 5.48 | 0.614 | 0.115 | 0.228 | 0.175 |
| 6.34 | 0.577 | 0.104 | 0.208 | 0.096 |

Hop 3 takes the ion from the site of atom 22 in cell [−1 0 0] to that of atom 15. At the highest image its neighbours are Cr at 2.61, I at 3.74, I at 3.77, I at 3.79, Cr at 4.02, F at 4.06 Å. The tries that converged had saddles at 0.758, 0.761 and 0.759 eV.

| Path (Å) | x | y | z | Energy (eV) |
| --- | --- | --- | --- | --- |
| 0.00 | -0.046 | 0.587 | 0.810 | 0.129 |
| 0.65 | -0.027 | 0.583 | 0.800 | 0.180 |
| 1.31 | -0.003 | 0.566 | 0.767 | 0.536 |
| 1.98 | 0.019 | 0.552 | 0.728 | 0.758 |
| 2.56 | 0.050 | 0.543 | 0.698 | 0.606 |
| 3.15 | 0.069 | 0.548 | 0.666 | 0.371 |
| 3.73 | 0.082 | 0.567 | 0.642 | 0.234 |
| 4.29 | 0.100 | 0.590 | 0.625 | 0.148 |
| 4.84 | 0.118 | 0.608 | 0.615 | 0.130 |

Hop 4 takes the ion from the site of atom 28 in cell [1 0 1] to that of atom 27. At the highest image its neighbours are Cr at 2.59, Cr at 2.60, I at 3.56, I at 3.57, I at 3.62, I at 3.62 Å.

| Path (Å) | x | y | z | Energy (eV) |
| --- | --- | --- | --- | --- |
| 0.00 | 1.228 | 0.500 | 1.000 | 0.146 |
| 0.68 | 1.200 | 0.497 | 0.994 | 0.220 |
| 1.36 | 1.151 | 0.494 | 0.989 | 0.495 |
| 2.05 | 1.078 | 0.494 | 0.989 | 1.041 |
| 2.76 | 0.994 | 0.497 | 0.994 | 1.360 |
| 3.42 | 0.916 | 0.499 | 0.997 | 1.066 |
| 4.09 | 0.846 | 0.501 | 1.001 | 0.526 |
| 4.76 | 0.798 | 0.501 | 1.001 | 0.222 |
| 5.42 | 0.770 | 0.500 | 0.999 | 0.145 |

Hop 5 takes the ion from the site of atom 28 in cell [0 0 0] to that of atom 16. At the highest image its neighbours are Cr at 2.56, I at 3.50, Cr at 3.64, I at 3.64, I at 3.65, I at 3.72 Å. The tries that converged had saddles at 1.079, 1.077 and 1.078 eV.

| Path (Å) | x | y | z | Energy (eV) |
| --- | --- | --- | --- | --- |
| 0.00 | 0.234 | 0.499 | 0.007 | 0.130 |
| 0.56 | 0.229 | 0.499 | 0.017 | 0.143 |
| 1.13 | 0.219 | 0.501 | 0.038 | 0.251 |
| 1.71 | 0.200 | 0.502 | 0.068 | 0.513 |
| 2.28 | 0.179 | 0.494 | 0.098 | 0.895 |
| 2.86 | 0.159 | 0.476 | 0.122 | 1.077 |
| 3.69 | 0.108 | 0.447 | 0.151 | 0.727 |
| 4.51 | 0.061 | 0.423 | 0.173 | 0.193 |
| 5.33 | 0.046 | 0.419 | 0.182 | 0.144 |

Hop 6 takes the ion from the site of atom 31 in cell [0 1 0] to that of atom 24. At the highest image its neighbours are Cr at 2.63, F at 3.50, Lu at 3.78, I at 3.78, Cr at 3.83, I at 3.85 Å. The tries that converged had saddles at 0.639, 0.636 and 0.639 eV.

| Path (Å) | x | y | z | Energy (eV) |
| --- | --- | --- | --- | --- |
| 0.00 | 0.460 | 1.204 | 0.790 | 0.206 |
| 0.60 | 0.480 | 1.169 | 0.786 | 0.237 |
| 1.20 | 0.497 | 1.122 | 0.777 | 0.333 |
| 1.80 | 0.500 | 1.073 | 0.768 | 0.423 |
| 2.40 | 0.486 | 1.023 | 0.760 | 0.525 |
| 3.00 | 0.470 | 0.981 | 0.765 | 0.636 |
| 3.62 | 0.446 | 0.943 | 0.775 | 0.425 |
| 4.25 | 0.431 | 0.917 | 0.787 | 0.159 |
| 4.87 | 0.432 | 0.906 | 0.795 | 0.119 |

Hop 7 takes the ion from the site of atom 23 in cell [0 0 0] to that of atom 22. At the highest image its neighbours are Cr at 2.58, I at 3.60, I at 3.63, Cr at 3.75, I at 3.76, F at 3.98 Å. The tries that converged had saddles at 0.840, 0.840 and 0.840 eV.

| Path (Å) | x | y | z | Energy (eV) |
| --- | --- | --- | --- | --- |
| 0.00 | 0.965 | 0.893 | 0.798 | 0.129 |
| 0.58 | 0.956 | 0.875 | 0.794 | 0.159 |
| 1.15 | 0.926 | 0.835 | 0.791 | 0.508 |
| 1.72 | 0.900 | 0.792 | 0.790 | 0.767 |
| 2.31 | 0.886 | 0.746 | 0.793 | 0.840 |
| 2.95 | 0.892 | 0.705 | 0.805 | 0.678 |
| 3.60 | 0.910 | 0.656 | 0.811 | 0.330 |
| 4.25 | 0.936 | 0.611 | 0.811 | 0.134 |
| 4.90 | 0.953 | 0.586 | 0.813 | 0.099 |

Hop 8 takes the ion from the site of atom 35 in cell [0 0 −1] to that of atom 28. At the highest image its neighbours are Cr at 2.56, I at 3.60, I at 3.65, Cr at 3.65, I at 3.68, I at 3.74 Å. The tries that converged had saddles at 1.070, 1.069 and 1.070 eV.

| Path (Å) | x | y | z | Energy (eV) |
| --- | --- | --- | --- | --- |
| 0.00 | 0.244 | 0.173 | -0.013 | 0.145 |
| 0.62 | 0.256 | 0.200 | -0.014 | 0.192 |
| 1.24 | 0.275 | 0.242 | -0.016 | 0.417 |
| 1.86 | 0.290 | 0.293 | -0.015 | 0.829 |
| 2.49 | 0.294 | 0.346 | -0.006 | 1.069 |
| 3.06 | 0.284 | 0.394 | -0.002 | 0.944 |
| 3.64 | 0.263 | 0.439 | 0.000 | 0.600 |
| 4.21 | 0.238 | 0.479 | 0.001 | 0.198 |
| 4.76 | 0.234 | 0.495 | 0.001 | 0.153 |

Hop 9 takes the ion from the site of atom 34 in cell [1 0 0] to that of atom 19. At the highest image its neighbours are Cr at 2.57, F at 3.61, I at 3.63, I at 3.78, I at 3.85, F at 4.00 Å. The tries that converged had saddles at 0.943, 0.943 and 0.942 eV.

| Path (Å) | x | y | z | Energy (eV) |
| --- | --- | --- | --- | --- |
| 0.00 | 1.039 | 0.098 | 0.203 | 0.126 |
| 0.63 | 1.040 | 0.118 | 0.228 | 0.177 |
| 1.27 | 1.038 | 0.153 | 0.267 | 0.434 |
| 1.91 | 1.039 | 0.200 | 0.301 | 0.834 |
| 2.55 | 1.025 | 0.247 | 0.331 | 0.942 |
| 3.18 | 0.985 | 0.289 | 0.356 | 0.876 |
| 3.80 | 0.940 | 0.326 | 0.371 | 0.666 |
| 4.42 | 0.894 | 0.360 | 0.382 | 0.224 |
| 5.04 | 0.865 | 0.378 | 0.386 | 0.095 |

Hop 10 takes the ion from the site of atom 29 in cell [0 0 0] to that of atom 15. At the highest image its neighbours are Cr at 2.74, Lu at 2.86, F at 3.34, I at 3.56, F at 3.77, I at 4.01 Å. The tries that converged had saddles at 0.382, 0.382 and 0.381 eV.

| Path (Å) | x | y | z | Energy (eV) |
| --- | --- | --- | --- | --- |
| 0.00 | 0.423 | 0.564 | 0.771 | 0.126 |
| 0.58 | 0.395 | 0.553 | 0.756 | 0.142 |
| 1.16 | 0.357 | 0.540 | 0.735 | 0.211 |
| 1.75 | 0.311 | 0.530 | 0.709 | 0.319 |
| 2.35 | 0.263 | 0.530 | 0.680 | 0.381 |
| 2.93 | 0.223 | 0.545 | 0.655 | 0.339 |
| 3.52 | 0.195 | 0.568 | 0.637 | 0.226 |
| 4.11 | 0.176 | 0.592 | 0.626 | 0.142 |
| 4.70 | 0.157 | 0.606 | 0.620 | 0.119 |

Hop 11 takes the ion from the site of atom 30 in cell [0 0 0] to that of atom 26. At the highest image its neighbours are Cr at 2.55, I at 3.56, I at 3.64, I at 3.67, I at 3.73, Cr at 3.79 Å. The tries that converged had saddles at 1.132, 1.133 and 1.133 eV.

| Path (Å) | x | y | z | Energy (eV) |
| --- | --- | --- | --- | --- |
| 0.00 | 0.555 | 0.427 | 0.210 | 0.154 |
| 0.65 | 0.559 | 0.415 | 0.200 | 0.233 |
| 1.29 | 0.564 | 0.385 | 0.166 | 0.693 |
| 1.91 | 0.576 | 0.351 | 0.130 | 1.003 |
| 2.54 | 0.602 | 0.314 | 0.097 | 1.132 |
| 3.20 | 0.646 | 0.280 | 0.067 | 0.913 |
| 3.87 | 0.694 | 0.239 | 0.042 | 0.407 |
| 4.55 | 0.733 | 0.200 | 0.023 | 0.162 |
| 5.25 | 0.754 | 0.181 | 0.011 | 0.121 |

Hop 12 takes the ion from the site of atom 35 in cell [0 0 −1] to that of atom 16. At the highest image its neighbours are Cr at 2.57, I at 3.52, I at 3.61, Cr at 3.64, I at 3.71, I at 3.74 Å. The tries that converged had saddles at 1.107, 1.107 and 1.108 eV.

| Path (Å) | x | y | z | Energy (eV) |
| --- | --- | --- | --- | --- |
| 0.00 | 0.241 | 0.168 | -0.013 | 0.130 |
| 0.61 | 0.242 | 0.177 | -0.006 | 0.170 |
| 1.23 | 0.236 | 0.205 | 0.027 | 0.549 |
| 1.87 | 0.225 | 0.237 | 0.064 | 0.945 |
| 2.50 | 0.199 | 0.273 | 0.099 | 1.107 |
| 3.20 | 0.155 | 0.309 | 0.132 | 0.841 |
| 3.90 | 0.113 | 0.356 | 0.159 | 0.406 |
| 4.61 | 0.073 | 0.398 | 0.176 | 0.195 |
| 5.33 | 0.045 | 0.418 | 0.185 | 0.153 |

Hop 13 takes the ion from the site of atom 35 in cell [0 1 0] to that of atom 24. At the highest image its neighbours are Cr at 2.57, I at 3.49, I at 3.62, Cr at 3.64, I at 3.67, I at 3.71 Å. The tries that converged had saddles at 1.096, 1.097 and 1.097 eV.

| Path (Å) | x | y | z | Energy (eV) |
| --- | --- | --- | --- | --- |
| 0.00 | 0.244 | 1.164 | 0.983 | 0.206 |
| 0.81 | 0.258 | 1.151 | 0.974 | 0.258 |
| 1.61 | 0.310 | 1.100 | 0.951 | 0.823 |
| 2.40 | 0.357 | 1.045 | 0.923 | 1.096 |
| 2.97 | 0.377 | 1.004 | 0.898 | 0.921 |
| 3.55 | 0.399 | 0.965 | 0.868 | 0.571 |
| 4.12 | 0.418 | 0.936 | 0.836 | 0.312 |
| 4.70 | 0.428 | 0.913 | 0.808 | 0.182 |
| 5.28 | 0.432 | 0.898 | 0.792 | 0.154 |

Hop 14 takes the ion from the site of atom 34 in cell [1 0 0] to that of atom 26. At the highest image its neighbours are Cr at 2.59, Cr at 3.38, Cr at 3.42, I at 3.56, I at 3.61, I at 3.64 Å. The tries that converged had saddles at 1.158, 1.158 and 1.156 eV.

| Path (Å) | x | y | z | Energy (eV) |
| --- | --- | --- | --- | --- |
| 0.00 | 1.029 | 0.101 | 0.197 | 0.153 |
| 0.63 | 1.009 | 0.095 | 0.176 | 0.197 |
| 1.28 | 0.976 | 0.088 | 0.144 | 0.402 |
| 1.92 | 0.939 | 0.089 | 0.110 | 0.799 |
| 2.56 | 0.911 | 0.105 | 0.080 | 1.156 |
| 3.18 | 0.883 | 0.129 | 0.056 | 0.764 |
| 3.79 | 0.837 | 0.149 | 0.037 | 0.351 |
| 4.41 | 0.791 | 0.167 | 0.024 | 0.138 |
| 5.04 | 0.762 | 0.177 | 0.016 | 0.095 |

Hop 15 takes the ion from the site of atom 27 in cell [−1 0 −1] to that of atom 14. At the highest image its neighbours are Cr at 2.61, Cr at 3.26, Cr at 3.38, I at 3.61, I at 3.67, I at 3.68 Å. The tries that converged had saddles at 1.047, 1.047 and 1.051 eV.

| Path (Å) | x | y | z | Energy (eV) |
| --- | --- | --- | --- | --- |
| 0.00 | -0.231 | 0.505 | 0.004 | 0.129 |
| 0.68 | -0.219 | 0.515 | 0.018 | 0.154 |
| 1.36 | -0.194 | 0.537 | 0.047 | 0.308 |
| 2.04 | -0.163 | 0.572 | 0.083 | 0.656 |
| 2.72 | -0.142 | 0.621 | 0.116 | 1.047 |
| 3.46 | -0.100 | 0.673 | 0.147 | 0.691 |
| 4.20 | -0.042 | 0.713 | 0.168 | 0.356 |
| 4.94 | 0.009 | 0.745 | 0.180 | 0.181 |
| 5.69 | 0.040 | 0.763 | 0.185 | 0.145 |

Hop 16 takes the ion from the site of atom 19 in cell [−1 0 0] to that of atom 15. At the highest image its neighbours are Lu at 3.05, Lu at 3.35, F at 3.53, Cr at 3.59, F at 3.77, F at 3.80 Å. The tries that converged had saddles at 0.466, 0.463 and 0.465 eV.

| Path (Å) | x | y | z | Energy (eV) |
| --- | --- | --- | --- | --- |
| 0.00 | -0.126 | 0.389 | 0.394 | 0.128 |
| 0.89 | -0.102 | 0.399 | 0.402 | 0.175 |
| 1.77 | -0.074 | 0.409 | 0.413 | 0.321 |
| 2.66 | -0.028 | 0.439 | 0.444 | 0.463 |
| 3.66 | -0.001 | 0.495 | 0.496 | 0.446 |
| 4.66 | 0.020 | 0.553 | 0.547 | 0.454 |
| 5.64 | 0.070 | 0.590 | 0.586 | 0.351 |
| 6.62 | 0.100 | 0.602 | 0.598 | 0.184 |
| 7.60 | 0.126 | 0.610 | 0.605 | 0.123 |

Hop 17 takes the ion from the site of atom 36 in cell [1 0 −1] to that of atom 25. At the highest image its neighbours are Cr at 2.56, Cr at 3.56, Cr at 3.60, I at 3.65, I at 3.65, I at 3.65 Å. The tries that converged had saddles at 1.268, 1.268 and 1.268 eV.

| Path (Å) | x | y | z | Energy (eV) |
| --- | --- | --- | --- | --- |
| 0.00 | 1.236 | 0.822 | -0.014 | 0.153 |
| 0.62 | 1.197 | 0.831 | -0.016 | 0.208 |
| 1.25 | 1.136 | 0.847 | -0.018 | 0.448 |
| 1.88 | 1.066 | 0.863 | -0.013 | 0.918 |
| 2.51 | 1.002 | 0.875 | 0.001 | 1.268 |
| 3.14 | 0.937 | 0.877 | 0.015 | 0.906 |
| 3.77 | 0.867 | 0.866 | 0.019 | 0.450 |
| 4.40 | 0.805 | 0.849 | 0.017 | 0.210 |
| 5.04 | 0.764 | 0.836 | 0.014 | 0.154 |

Hop 18 takes the ion from the site of atom 31 in cell [1 0 0] to that of atom 20. At the highest image its neighbours are Cr at 2.61, Cr at 3.51, I at 3.64, I at 3.77, Lu at 3.79, I at 3.79 Å. The tries that converged had saddles at 0.871, 0.870 and 0.876 eV.

| Path (Å) | x | y | z | Energy (eV) |
| --- | --- | --- | --- | --- |
| 0.00 | 1.449 | 0.221 | 0.790 | 0.129 |
| 0.69 | 1.410 | 0.230 | 0.784 | 0.162 |
| 1.38 | 1.349 | 0.245 | 0.776 | 0.285 |
| 2.08 | 1.278 | 0.259 | 0.767 | 0.459 |
| 2.77 | 1.199 | 0.265 | 0.761 | 0.666 |
| 3.47 | 1.128 | 0.268 | 0.776 | 0.870 |
| 4.27 | 1.058 | 0.264 | 0.802 | 0.462 |
| 5.08 | 0.991 | 0.247 | 0.813 | 0.167 |
| 5.90 | 0.960 | 0.238 | 0.818 | 0.116 |

Hop 19 takes the ion from the site of atom 36 in cell [0 −1 0] to that of atom 35. At the highest image its neighbours are Cr at 2.70, Cr at 3.53, I at 3.73, I at 3.76, Cr at 3.95, I at 4.03 Å. The tries that converged had saddles at 1.005, 1.004 and 1.000 eV.

| Path (Å) | x | y | z | Energy (eV) |
| --- | --- | --- | --- | --- |
| 0.00 | 0.244 | -0.178 | 0.987 | 0.156 |
| 0.90 | 0.238 | -0.167 | 0.976 | 0.213 |
| 1.80 | 0.232 | -0.139 | 0.962 | 0.532 |
| 2.72 | 0.254 | -0.088 | 0.943 | 1.000 |
| 3.63 | 0.258 | -0.037 | 0.922 | 0.816 |
| 4.54 | 0.254 | 0.029 | 0.944 | 0.999 |
| 5.44 | 0.232 | 0.098 | 0.962 | 0.535 |
| 6.34 | 0.238 | 0.143 | 0.976 | 0.211 |
| 7.24 | 0.246 | 0.165 | 0.987 | 0.154 |

Hop 20 takes the ion from the site of atom 17 in cell [0 0 0] to that of atom 13. At the highest image its neighbours are Lu at 3.00, F at 3.27, F at 3.32, Lu at 3.37, F at 3.44, Lu at 3.95 Å. The tries that converged had saddles at 0.576, 0.570 and 0.590 eV.

| Path (Å) | x | y | z | Energy (eV) |
| --- | --- | --- | --- | --- |
| 0.00 | 0.141 | 0.983 | 0.605 | 0.000 |
| 0.74 | 0.185 | 0.960 | 0.592 | 0.086 |
| 1.47 | 0.223 | 0.927 | 0.558 | 0.456 |
| 2.21 | 0.251 | 0.897 | 0.520 | 0.464 |
| 2.96 | 0.273 | 0.874 | 0.503 | 0.487 |
| 3.72 | 0.300 | 0.831 | 0.485 | 0.570 |
| 4.43 | 0.312 | 0.780 | 0.463 | 0.368 |
| 5.15 | 0.302 | 0.736 | 0.431 | 0.157 |
| 5.88 | 0.285 | 0.710 | 0.411 | 0.122 |

Hop 21 takes the ion from the site of atom 32 in cell [0 0 0] to that of atom 14. At the highest image its neighbours are Lu at 2.98, Cr at 3.48, F at 3.50, I at 3.65, I at 3.95, I at 3.96 Å. The tries that converged had saddles at 1.068, 1.065 and 1.065 eV.

| Path (Å) | x | y | z | Energy (eV) |
| --- | --- | --- | --- | --- |
| 0.00 | 0.542 | 0.781 | 0.210 | 0.129 |
| 0.82 | 0.510 | 0.787 | 0.206 | 0.180 |
| 1.64 | 0.448 | 0.804 | 0.207 | 0.504 |
| 2.46 | 0.363 | 0.809 | 0.212 | 0.958 |
| 3.27 | 0.280 | 0.811 | 0.214 | 1.065 |
| 4.17 | 0.177 | 0.803 | 0.204 | 0.821 |
| 5.07 | 0.103 | 0.785 | 0.195 | 0.362 |
| 5.98 | 0.070 | 0.774 | 0.190 | 0.170 |
| 6.89 | 0.050 | 0.768 | 0.186 | 0.117 |

Hop 22 takes the ion from the site of atom 24 in cell [0 0 0] to that of atom 17. At the highest image its neighbours are Cr at 2.66, F at 3.39, Lu at 3.44, Cr at 3.55, I at 3.69, I at 3.82 Å. The tries that converged had saddles at 0.759, 0.760 and 0.760 eV.

| Path (Å) | x | y | z | Energy (eV) |
| --- | --- | --- | --- | --- |
| 0.00 | 0.425 | 0.891 | 0.786 | 0.123 |
| 0.60 | 0.414 | 0.888 | 0.771 | 0.152 |
| 1.20 | 0.402 | 0.887 | 0.747 | 0.277 |
| 1.79 | 0.394 | 0.893 | 0.720 | 0.553 |
| 2.37 | 0.395 | 0.911 | 0.696 | 0.759 |
| 3.21 | 0.334 | 0.922 | 0.659 | 0.684 |
| 4.05 | 0.257 | 0.942 | 0.635 | 0.485 |
| 4.89 | 0.185 | 0.970 | 0.620 | 0.274 |
| 5.73 | 0.134 | 0.991 | 0.611 | 0.206 |

Hop 23 takes the ion from the site of atom 14 in cell [0 0 0] to that of atom 13. At the highest image its neighbours are Lu at 2.93, F at 3.55, F at 3.67, I at 3.82, Cr at 3.83, I at 3.88 Å. The tries that converged had saddles at 0.970, 0.968 and 0.968 eV.

| Path (Å) | x | y | z | Energy (eV) |
| --- | --- | --- | --- | --- |
| 0.00 | 0.044 | 0.767 | 0.187 | 0.003 |
| 0.93 | 0.053 | 0.767 | 0.193 | 0.043 |
| 1.87 | 0.073 | 0.772 | 0.211 | 0.278 |
| 2.81 | 0.110 | 0.785 | 0.260 | 0.769 |
| 3.75 | 0.151 | 0.767 | 0.303 | 0.968 |
| 4.60 | 0.182 | 0.744 | 0.334 | 0.853 |
| 5.43 | 0.222 | 0.714 | 0.358 | 0.478 |
| 6.26 | 0.256 | 0.702 | 0.383 | 0.170 |
| 7.08 | 0.283 | 0.700 | 0.396 | 0.129 |

Hop 24 takes the ion from the site of atom 16 in cell [0 0 0] to that of atom 14. At the highest image its neighbours are Cr at 2.87, Cr at 2.88, I at 3.49, I at 3.54, I at 3.93, Cr at 4.46 Å.

| Path (Å) | x | y | z | Energy (eV) |
| --- | --- | --- | --- | --- |
| 0.00 | 0.044 | 0.422 | 0.189 | 0.128 |
| 0.71 | 0.029 | 0.441 | 0.181 | 0.195 |
| 1.43 | 0.019 | 0.480 | 0.174 | 0.634 |
| 2.14 | 0.029 | 0.527 | 0.165 | 1.331 |
| 2.87 | 0.034 | 0.576 | 0.153 | 1.394 |
| 3.60 | 0.029 | 0.637 | 0.165 | 1.335 |
| 4.32 | 0.018 | 0.694 | 0.175 | 0.640 |
| 5.03 | 0.029 | 0.740 | 0.182 | 0.196 |
| 5.76 | 0.044 | 0.767 | 0.188 | 0.130 |

Hop 25 takes the ion from the site of atom 31 in cell [0 0 0] to that of atom 29. At the highest image its neighbours are Lu at 2.98, F at 3.41, Lu at 3.58, Cr at 3.61, I at 3.88, I at 4.02 Å. The tries that converged had saddles at 0.719, 0.722 and 0.716 eV.

| Path (Å) | x | y | z | Energy (eV) |
| --- | --- | --- | --- | --- |
| 0.00 | 0.439 | 0.229 | 0.789 | 0.119 |
| 0.69 | 0.423 | 0.246 | 0.783 | 0.163 |
| 1.38 | 0.398 | 0.278 | 0.771 | 0.400 |
| 2.08 | 0.395 | 0.320 | 0.757 | 0.716 |
| 2.93 | 0.383 | 0.364 | 0.743 | 0.636 |
| 3.80 | 0.391 | 0.398 | 0.747 | 0.668 |
| 4.65 | 0.392 | 0.466 | 0.764 | 0.615 |
| 5.48 | 0.415 | 0.527 | 0.780 | 0.198 |
| 6.31 | 0.439 | 0.560 | 0.789 | 0.117 |

Hop 26 takes the ion from the site of atom 36 in cell [0 0 −1] to that of atom 25. At the highest image its neighbours are Cr at 3.36, Cr at 3.36, I at 3.71, I at 3.72, I at 3.86, I at 3.87 Å.

| Path (Å) | x | y | z | Energy (eV) |
| --- | --- | --- | --- | --- |
| 0.00 | 0.247 | 0.820 | -0.015 | 0.154 |
| 0.69 | 0.278 | 0.816 | -0.012 | 0.221 |
| 1.41 | 0.341 | 0.815 | -0.013 | 0.669 |
| 2.13 | 0.420 | 0.825 | -0.014 | 1.313 |
| 2.85 | 0.501 | 0.834 | 0.000 | 1.839 |
| 3.57 | 0.580 | 0.839 | 0.014 | 1.305 |
| 4.28 | 0.657 | 0.828 | 0.013 | 0.673 |
| 4.99 | 0.720 | 0.828 | 0.012 | 0.222 |
| 5.71 | 0.754 | 0.835 | 0.014 | 0.154 |

Hop 27 takes the ion from the site of atom 32 in cell [0 0 0] to that of atom 13. At the highest image its neighbours are Lu at 2.85, F at 3.29, F at 3.50, Lu at 3.66, I at 3.69, I at 3.88 Å. The tries that converged had saddles at 0.727, 0.726 and 0.732 eV.

| Path (Å) | x | y | z | Energy (eV) |
| --- | --- | --- | --- | --- |
| 0.00 | 0.548 | 0.780 | 0.215 | 0.000 |
| 0.67 | 0.551 | 0.783 | 0.227 | 0.028 |
| 1.33 | 0.551 | 0.785 | 0.243 | 0.134 |
| 1.99 | 0.525 | 0.770 | 0.262 | 0.507 |
| 2.64 | 0.493 | 0.748 | 0.282 | 0.726 |
| 3.51 | 0.435 | 0.732 | 0.316 | 0.560 |
| 4.38 | 0.377 | 0.726 | 0.353 | 0.309 |
| 5.24 | 0.333 | 0.716 | 0.384 | 0.146 |
| 6.09 | 0.300 | 0.702 | 0.392 | 0.117 |

Hop 28 takes the ion from the site of atom 32 in cell [0 0 1] to that of atom 27. At the highest image its neighbours are Cr at 2.72, Cr at 3.37, I at 3.57, I at 3.64, I at 3.96, I at 4.15 Å.

| Path (Å) | x | y | z | Energy (eV) |
| --- | --- | --- | --- | --- |
| 0.00 | 0.547 | 0.779 | 1.210 | 0.145 |
| 0.76 | 0.572 | 0.769 | 1.209 | 0.166 |
| 1.51 | 0.615 | 0.749 | 1.199 | 0.367 |
| 2.26 | 0.650 | 0.722 | 1.167 | 0.994 |
| 3.01 | 0.688 | 0.694 | 1.132 | 1.344 |
| 4.16 | 0.737 | 0.658 | 1.090 | 1.238 |
| 5.32 | 0.775 | 0.574 | 1.048 | 0.778 |
| 6.48 | 0.779 | 0.517 | 1.008 | 0.183 |
| 7.64 | 0.764 | 0.497 | 0.996 | 0.118 |

Hop 29 takes the ion from the site of atom 25 in cell [0 0 1] to that of atom 23. At the highest image its neighbours are Cr at 2.71, Cr at 3.40, I at 3.61, I at 3.63, I at 4.07, I at 4.15 Å.

| Path (Å) | x | y | z | Energy (eV) |
| --- | --- | --- | --- | --- |
| 0.00 | 0.754 | 0.835 | 1.014 | 0.099 |
| 0.90 | 0.784 | 0.836 | 1.004 | 0.197 |
| 1.81 | 0.826 | 0.831 | 0.968 | 0.875 |
| 2.74 | 0.870 | 0.820 | 0.921 | 1.337 |
| 3.54 | 0.915 | 0.811 | 0.884 | 1.244 |
| 4.36 | 0.932 | 0.842 | 0.854 | 1.257 |
| 5.18 | 0.962 | 0.877 | 0.830 | 0.606 |
| 6.01 | 0.969 | 0.892 | 0.809 | 0.218 |
| 6.85 | 0.963 | 0.900 | 0.799 | 0.154 |

Hop 30 takes the ion from the site of atom 28 in cell [0 0 1] to that of atom 27. At the highest image its neighbours are I at 3.69, I at 3.69, I at 3.71, I at 3.71, I at 4.27, I at 4.28 Å.

| Path (Å) | x | y | z | Energy (eV) |
| --- | --- | --- | --- | --- |
| 0.00 | 0.236 | 0.500 | 1.001 | 0.145 |
| 0.61 | 0.295 | 0.501 | 1.002 | 0.432 |
| 1.21 | 0.366 | 0.501 | 1.002 | 1.502 |
| 1.79 | 0.434 | 0.501 | 1.001 | 2.129 |
| 2.37 | 0.503 | 0.500 | 0.999 | 2.222 |
| 2.96 | 0.574 | 0.499 | 0.998 | 2.099 |
| 3.53 | 0.641 | 0.499 | 0.997 | 1.401 |
| 4.12 | 0.710 | 0.498 | 0.997 | 0.374 |
| 4.71 | 0.764 | 0.500 | 0.999 | 0.145 |

Hop 31 takes the ion from the site of atom 24 in cell [0 0 0] to that of atom 23. At the highest image its neighbours are F at 3.91, F at 3.93, I at 4.02, I at 4.02, I at 4.19, I at 4.20 Å.

| Path (Å) | x | y | z | Energy (eV) |
| --- | --- | --- | --- | --- |
| 0.00 | 0.433 | 0.895 | 0.790 | 0.096 |
| 0.62 | 0.481 | 0.893 | 0.786 | 0.259 |
| 1.24 | 0.556 | 0.890 | 0.781 | 1.236 |
| 1.86 | 0.628 | 0.889 | 0.777 | 2.002 |
| 2.48 | 0.700 | 0.888 | 0.775 | 2.184 |
| 3.07 | 0.770 | 0.888 | 0.776 | 2.002 |
| 3.68 | 0.841 | 0.890 | 0.780 | 1.279 |
| 4.30 | 0.916 | 0.894 | 0.788 | 0.356 |
| 4.92 | 0.964 | 0.899 | 0.799 | 0.207 |

Hop 32 takes the ion from the site of atom 30 in cell [0 0 0] to that of atom 28. At the highest image its neighbours are Cr at 3.27, I at 3.48, I at 3.66, I at 3.77, Cr at 3.79, I at 3.85 Å.

| Path (Å) | x | y | z | Energy (eV) |
| --- | --- | --- | --- | --- |
| 0.00 | 0.550 | 0.432 | 0.210 | 0.146 |
| 0.95 | 0.536 | 0.437 | 0.201 | 0.240 |
| 1.93 | 0.496 | 0.437 | 0.173 | 0.942 |
| 2.91 | 0.425 | 0.445 | 0.130 | 2.057 |
| 3.68 | 0.369 | 0.457 | 0.095 | 1.671 |
| 4.44 | 0.323 | 0.478 | 0.064 | 1.139 |
| 5.21 | 0.277 | 0.499 | 0.036 | 0.431 |
| 5.99 | 0.252 | 0.500 | 0.013 | 0.161 |
| 6.78 | 0.236 | 0.500 | 0.001 | 0.121 |

Hop 33 takes the ion from the site of atom 29 in cell [0 0 −1] to that of atom 25. At the highest image its neighbours are Cr at 3.12, Cr at 3.14, I at 3.59, I at 3.60, I at 3.70, I at 3.72 Å.

| Path (Å) | x | y | z | Energy (eV) |
| --- | --- | --- | --- | --- |
| 0.00 | 0.450 | 0.569 | -0.210 | 0.153 |
| 0.88 | 0.477 | 0.585 | -0.203 | 0.222 |
| 1.77 | 0.514 | 0.619 | -0.180 | 0.694 |
| 2.65 | 0.547 | 0.662 | -0.139 | 1.340 |
| 3.52 | 0.608 | 0.705 | -0.098 | 1.801 |
| 4.38 | 0.670 | 0.747 | -0.057 | 1.309 |
| 5.23 | 0.709 | 0.792 | -0.015 | 0.561 |
| 6.09 | 0.741 | 0.823 | 0.007 | 0.176 |
| 6.95 | 0.757 | 0.837 | 0.015 | 0.119 |

Hop 34 takes the ion from the site of atom 17 in cell [0 0 0] to that of atom 15. At the highest image its neighbours are Cr at 2.75, Cr at 3.09, I at 3.53, I at 3.59, I at 3.87, I at 4.23 Å.

| Path (Å) | x | y | z | Energy (eV) |
| --- | --- | --- | --- | --- |
| 0.00 | 0.125 | 0.998 | 0.610 | 0.125 |
| 0.92 | 0.156 | 0.967 | 0.620 | 0.241 |
| 1.82 | 0.171 | 0.919 | 0.632 | 0.871 |
| 2.72 | 0.157 | 0.866 | 0.648 | 1.373 |
| 3.58 | 0.141 | 0.831 | 0.653 | 1.329 |
| 4.42 | 0.146 | 0.764 | 0.640 | 1.355 |
| 5.25 | 0.162 | 0.703 | 0.628 | 0.772 |
| 6.08 | 0.152 | 0.648 | 0.618 | 0.226 |
| 6.91 | 0.126 | 0.612 | 0.610 | 0.127 |

Hop 35 takes the ion from the site of atom 26 in cell [0 1 1] to that of atom 24. At the highest image its neighbours are I at 3.47, Cr at 3.51, I at 3.76, I at 3.76, I at 3.77, Cr at 3.91 Å.

| Path (Å) | x | y | z | Energy (eV) |
| --- | --- | --- | --- | --- |
| 0.00 | 0.758 | 1.180 | 1.015 | 0.206 |
| 0.96 | 0.742 | 1.168 | 1.006 | 0.272 |
| 1.92 | 0.694 | 1.129 | 0.970 | 1.155 |
| 2.87 | 0.624 | 1.075 | 0.927 | 2.209 |
| 3.63 | 0.563 | 1.034 | 0.892 | 1.733 |
| 4.40 | 0.514 | 0.982 | 0.860 | 1.130 |
| 5.16 | 0.469 | 0.934 | 0.829 | 0.421 |
| 5.92 | 0.445 | 0.907 | 0.802 | 0.191 |
| 6.70 | 0.431 | 0.893 | 0.788 | 0.153 |

Hop 36 takes the ion from the site of atom 21 in cell [−1 1 0] to that of atom 13. At the highest image its neighbours are Lu at 3.12, F at 3.36, Lu at 3.40, I at 3.43, I at 3.49, F at 3.50 Å.

| Path (Å) | x | y | z | Energy (eV) |
| --- | --- | --- | --- | --- |
| 0.00 | -0.133 | 1.010 | 0.391 | 0.000 |
| 1.05 | -0.113 | 0.997 | 0.389 | 0.064 |
| 2.11 | -0.072 | 0.960 | 0.384 | 0.383 |
| 3.20 | -0.018 | 0.900 | 0.388 | 1.134 |
| 4.29 | 0.041 | 0.836 | 0.393 | 1.427 |
| 5.44 | 0.122 | 0.785 | 0.391 | 1.285 |
| 6.60 | 0.195 | 0.731 | 0.390 | 0.806 |
| 7.77 | 0.253 | 0.703 | 0.393 | 0.234 |
| 8.96 | 0.287 | 0.699 | 0.399 | 0.125 |

A hop's forward barrier is its saddle less its start, and its backward one the saddle less its end. The last column is the furthest that any other atom ends from where it began, which is large when the hop rearranges its surroundings.

| Hop | Length (Å) | Start (eV) | Saddle (eV) | End (eV) | Forward (eV) | Back (eV) | Steps | Others move (Å) |
| --- | --- | --- | --- | --- | --- | --- | --- | --- |
| 1 | 3.71 | 0.129 | 1.012 | 0.154 | 0.883 | 0.858 | 60 | 0.26 |
| 2 | 3.74 | 0.206 | 0.860 | 0.096 | 0.653 | 0.764 | 85 | 0.26 |
| 3 | 3.76 | 0.129 | 0.758 | 0.130 | 0.628 | 0.628 | 67 | 0.48 |
| 4 | 3.76 | 0.146 | 1.360 | 0.145 | 1.215 | 1.216 | 55 | 0.28 |
| 5 | 3.80 | 0.130 | 1.077 | 0.144 | 0.947 | 0.933 | 67 | 0.30 |
| 6 | 3.81 | 0.206 | 0.636 | 0.119 | 0.431 | 0.517 | 65 | 0.47 |
| 7 | 3.82 | 0.129 | 0.840 | 0.099 | 0.711 | 0.741 | 63 | 0.30 |
| 8 | 3.83 | 0.145 | 1.069 | 0.153 | 0.924 | 0.917 | 59 | 0.32 |
| 9 | 3.84 | 0.126 | 0.942 | 0.095 | 0.816 | 0.847 | 51 | 0.51 |
| 10 | 3.85 | 0.126 | 0.381 | 0.119 | 0.254 | 0.262 | 57 | 0.61 |
| 11 | 3.85 | 0.154 | 1.132 | 0.121 | 0.978 | 1.011 | 59 | 0.46 |
| 12 | 3.88 | 0.130 | 1.107 | 0.153 | 0.978 | 0.955 | 54 | 0.33 |
| 13 | 3.89 | 0.206 | 1.096 | 0.154 | 0.890 | 0.943 | 75 | 0.34 |
| 14 | 3.91 | 0.153 | 1.156 | 0.095 | 1.002 | 1.060 | 69 | 0.39 |
| 15 | 3.92 | 0.129 | 1.047 | 0.145 | 0.918 | 0.902 | 69 | 0.32 |
| 16 | 3.93 | 0.128 | 0.463 | 0.123 | 0.335 | 0.341 | 94 | 0.52 |
| 17 | 3.94 | 0.153 | 1.268 | 0.154 | 1.115 | 1.114 | 56 | 0.35 |
| 18 | 3.97 | 0.129 | 0.870 | 0.116 | 0.741 | 0.754 | 80 | 0.48 |
| 19 | 4.02 | 0.156 | 1.000 | 0.154 | 0.844 | 0.846 | 69 | 0.28 |
| 20 | 4.02 | 0.000 | 0.570 | 0.122 | 0.570 | 0.447 | 96 | 0.82 |
| 21 | 4.02 | 0.129 | 1.065 | 0.117 | 0.936 | 0.948 | 68 | 0.52 |
| 22 | 4.02 | 0.123 | 0.759 | 0.206 | 0.636 | 0.553 | 103 | 0.48 |
| 23 | 4.03 | 0.003 | 0.968 | 0.129 | 0.965 | 0.838 | 70 | 0.75 |
| 24 | 4.04 | 0.128 | 1.394 | 0.130 | 1.265 | 1.264 | 53 | 0.24 |
| 25 | 4.05 | 0.119 | 0.716 | 0.117 | 0.597 | 0.599 | 69 | 0.54 |
| 26 | 4.07 | 0.154 | 1.839 | 0.154 | 1.685 | 1.685 | 57 | 0.25 |
| 27 | 4.13 | 0.000 | 0.726 | 0.117 | 0.726 | 0.609 | 92 | 0.90 |
| 28 | 4.15 | 0.145 | 1.344 | 0.118 | 1.200 | 1.226 | 206 | 0.49 |
| 29 | 4.17 | 0.099 | 1.337 | 0.154 | 1.238 | 1.183 | 90 | 0.25 |
| 30 | 4.21 | 0.145 | 2.222 | 0.145 | 2.077 | 2.077 | 36 | 0.23 |
| 31 | 4.23 | 0.096 | 2.184 | 0.207 | 2.088 | 1.977 | 42 | 0.23 |
| 32 | 4.27 | 0.146 | 2.057 | 0.121 | 1.911 | 1.936 | 96 | 0.49 |
| 33 | 4.28 | 0.153 | 1.801 | 0.119 | 1.648 | 1.682 | 84 | 0.51 |
| 34 | 4.34 | 0.125 | 1.373 | 0.127 | 1.248 | 1.246 | 74 | 0.50 |
| 35 | 4.45 | 0.206 | 2.209 | 0.153 | 2.003 | 2.056 | 98 | 0.25 |
| 36 | 4.94 | 0.000 | 1.427 | 0.125 | 1.427 | 1.302 | 97 | 0.81 |

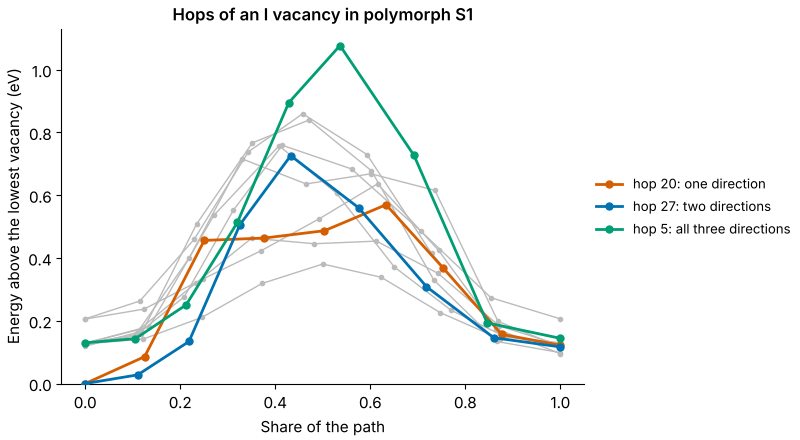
The energy along the ten lowest hops of an I vacancy in polymorph S1, and 1 more that opens a way across, with a point for each image of the band. The coloured ones are those that first open a way across the crystal.

The ends also give a vacancy's energy on each kind of site. Where the lowest and highest differ, the vacancy can relax in more than one way.

| Atoms | Lowest end (eV) | Highest end (eV) |
| --- | --- | --- |
| 13 and 18 | 0.000 | 0.003 |
| 23 and 34 | 0.095 | 0.099 |
| 29, 30, 31 and 32 | 0.116 | 0.121 |
| 15, 17, 19 and 21 | 0.122 | 0.129 |
| 14, 16, 20 and 22 | 0.128 | 0.130 |
| 27 and 28 | 0.144 | 0.146 |
| 25, 26, 35 and 36 | 0.153 | 0.156 |
| 24 and 33 | 0.206 | 0.207 |

An easy hop may only rattle a vacancy between two sites. So the hops and their copies under the symmetry were added in order of their saddles, until they joined a site to its own image in another cell. That saddle, measured from the lowest vacancy, is the barrier to crossing the crystal.

| Crosses | Barrier (eV) | Set by hop |
| --- | --- | --- |
| along [0 1 0] | 0.570 | 20 |
| within the (0 0 1) planes | 0.726 | 27 |
| in all three directions | 1.077 | 5 |

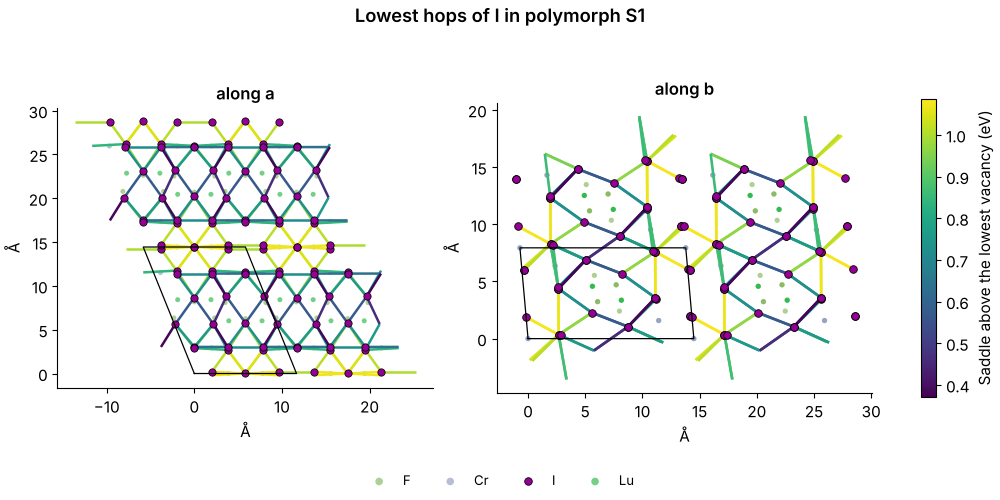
The I sites of polymorph S1 (outlined) and the hops between them whose saddles lie at most 1.08 eV above the lowest vacancy, drawn as straight lines and coloured by that height. They cross the crystal in all three directions. The black outline is the smallest cell (a, b, c = 7.97, 11.66, 15.63 Å; α, β, γ = 112°, 95°, 90°), whose axes needn't be the conventional cell's. Hops that overlap in projection may lie at different depths.

A vacancy's strain and charge reach its images, so the limiting hops were found again in 3×2×2 cells (480 sites, 21.6 Å wide). The largest of the changes in a hop's forward barrier, its backward barrier and its saddle's height above the band's lowest point is taken as the error, or 0.01 eV if it's less.

| Hop | The band's energies in the larger box (eV) | Forward and back there (eV) | In the first box (eV) |
| --- | --- | --- | --- |
| 5 | 0.000, 0.011, 0.121, 0.391, 0.781, 0.962, 0.611, 0.060, 0.024 | 0.962, 0.938 | 0.947, 0.933 |
| 20 | 0.000, 0.072, 0.431, 0.425, 0.449, 0.536, 0.326, 0.117, 0.088 | 0.536, 0.448 | 0.570, 0.447 |
| 27 | 0.000, 0.038, 0.325, 0.693, 0.562, 0.351, 0.167, 0.089, 0.083 | 0.693, 0.609 | 0.726, 0.609 |

An I vacancy crosses the crystal along [0 1 0] over 0.57 ± 0.03 eV, within the (0 0 1) planes over 0.73 ± 0.03 eV and in all three directions over 1.08 ± 0.02 eV. The error is the change in the limiting hop's own barrier in a larger box,
  though a way in more directions may need an earlier row's hop too, and share its error. It leaves out any change in that hop's height above the lowest vacancy, and the potential's own error.

With no vacancies put in, no diffusion of I through the framework was resolved in 40 ps at up to 1250 K.

No run with vacancies was made.

In the bands of Lu, Cr and I taken together the potential warned, for 2% of the configurations, that its answers are less reliable.

## Field gradients and hyperfine fields at the nuclei of Lu2Cr3I12F3, polymorph S1

A nucleus with a spin above 1/2 isn't spherical, so its energy depends on its direction in the gradient of the electric field at its site. That gradient is a traceless tensor, zero at a cubic site, and comes mostly from the atom's own p and d electrons close to the nucleus. It is therefore a sensitive mark of how a site is bonded. Its principal values are ordered so that |Vxx| ≤ |Vyy| ≤ |Vzz|, and it is described by Vzz and the asymmetry η = |Vxx − Vyy|/|Vzz|. The sign of Vzz means little where η is near 1.

VASP finds the tensor from the all-electron density that the PAW method rebuilds inside each atom. The structures are held as they were relaxed in r²SCAN+rVV10, and the dispersion term, which hardly touches the density, is left out here. Each run is made in r²SCAN+U and again in LAK, a meta-GGA of another design, and the difference is the error bar. Each functional has its own zero of total energy, so the two energies can't be compared. The bar shows how far a value hangs on the functional, and leaves out the error of the structure, vibrations and spin–orbit coupling. Like atoms' values are averaged. A gradient under 0.005×10²¹ V/m² is within the numerical noise, and gets no η or coupling.

The coupling C_Q = eQVzz/h sets the levels of H = h C_Q [3Iz² − I(I + 1) + η(Ix² − Iy²)]/(4I(2I − 1)), whose transitions in no magnetic field are the lines of quadrupole resonance. Nuclear constants, which are inputs: ⁵³Cr, spin 3/2, Q = -150 mb; ¹²⁷I, spin 5/2, Q = -688 mb; ¹⁷⁵Lu, spin 7/2, Q = 3490 mb. The usual NMR nuclei of F have no quadrupole moment, so their gradients split no NMR line.

In a magnet, the spin density at and around a nucleus gives it a field. The contact part has a share from the valence electrons and one from the core, which their exchange polarises. VASP estimates the core's share afterwards, and in PBE whatever the valence's functional. The field at an ion with a large moment also hangs strongly on how exchange is treated, so it is far less sure than the change between two meta-GGAs says. The core here is only what the PAW file freezes, so a semicore s shell that the file treats as valence counts in the valence share. The two shares have opposite signs at an ion with a large moment. The dipolar part, from the spin density round the nucleus, is a traceless tensor, of which the principal value of largest size is given. The orbital part is left out.

Polymorph S1 has the space group C2/m and 40 atoms in its cell.

Spins in S1 are parallel (ferromagnetic), the lowest order found in this cell; in CrI3 are parallel (ferromagnetic), as relaxed, which need not be the lowest order. U − J is 2 eV on Cr (set by HSE06's moment), in r²SCAN and LAK alike. The orbitals' filling isn't controlled, so a shell that can be filled in several ways need not be in the lowest, or in the same one in every run.

For reference, CrI3, LuI3 and LuF3 are relaxed in the same way and put through the same calculation. They made up the lowest mixture of competing phases at 0 K in the learned potential of the structure search. DFT may favour another mixture, so a sample that split could hold other phases, with other spectra.

### Lu2Cr3I12F3, polymorph S1

Within 0.02 Å its space group is C2/m, and its cell of 40 atoms has these vectors in Å, which fix x, y and z: a₁ = (0.7113, 0.0000, -8.0559); a₂ = (0.0000, -11.7573, 0.0000); a₃ = (-14.5451, 5.8786, -0.0098). Each atom's number in VASP's tables for this cell (a supercell has its own), its site and its fractional coordinates are:

```
  1 F1    0.19800 0.71795 0.43590
  2 F1    0.80200 0.28205 0.56410
  3 F2    0.09328 0.98109 0.56150
  4 F2    0.09328 0.58040 0.56150
  5 F2    0.90672 0.01891 0.43850
  6 F2    0.90672 0.41960 0.43850
  7 Cr1   0.69852 0.06725 0.79711
  8 Cr1   0.69852 0.72986 0.79711
  9 Cr2   0.50000 0.66785 0.00000
 10 Cr2   0.50000 0.33215 0.00000
 11 Cr1   0.30148 0.27014 0.20289
 12 Cr1   0.30148 0.93274 0.20289
 13 I1    0.79098 0.69954 0.39909
 14 I2    0.54145 0.76734 0.18709
 15 I3    0.63369 0.61714 0.60792
 16 I2    0.54145 0.41974 0.18709
 17 I3    0.63369 0.99078 0.60792
 18 I1    0.20902 0.30046 0.60091
 19 I3    0.36631 0.38286 0.39208
 20 I2    0.45855 0.23266 0.81291
 21 I3    0.36631 0.00922 0.39208
 22 I2    0.45855 0.58026 0.81291
 23 I4    0.46629 0.89885 0.79769
 24 I5    0.92889 0.89406 0.78812
 25 I6    0.25810 0.83439 0.01413
 26 I6    0.25810 0.17974 0.01413
 27 I7    0.26663 0.49945 0.99889
 28 I7    0.73337 0.50055 0.00111
 29 I8    0.94754 0.56901 0.78928
 30 I8    0.05246 0.43099 0.21072
 31 I8    0.94754 0.22028 0.78928
 32 I8    0.05246 0.77972 0.21072
 33 I5    0.07111 0.10594 0.21188
 34 I4    0.53371 0.10115 0.20231
 35 I6    0.74190 0.16561 0.98587
 36 I6    0.74190 0.82026 0.98587
 37 Lu1   0.07793 0.87096 0.41706
 38 Lu1   0.07793 0.54610 0.41706
 39 Lu1   0.92207 0.45390 0.58294
 40 Lu1   0.92207 0.12904 0.58294
```

| Site | Atoms in the cell | Neighbours (within 1.2 times either atom's nearest, as they are or scaled by covalent radii, with no atom but hydrogen between; a cation among anions lists only those) |
| --- | --- | --- |
| F1 | 2 | 2 Lu at 2.15 Å; 1 I at 3.29 Å |
| F2 | 4 | 2 Lu at 2.14–2.17 Å; 1 F at 2.52 Å |
| Cr1 | 4 | 6 I at 2.71–2.76 Å |
| Cr2 | 2 | 6 I at 2.71–2.73 Å |
| I1 | 2 | 2 Lu at 3.00 Å; 1 F at 3.29 Å |
| I2 | 4 | 2 Cr at 2.71–2.71 Å |
| I3 | 4 | 1 Cr at 2.76 Å; 1 Lu at 2.98 Å |
| I4 | 2 | 2 Cr at 2.73 Å |
| I5 | 2 | 2 Cr at 2.73 Å |
| I6 | 4 | 2 Cr at 2.73–2.74 Å |
| I7 | 2 | 2 Cr at 2.73 Å |
| I8 | 4 | 1 Cr at 2.74 Å; 1 Lu at 2.99 Å |
| Lu1 | 4 | 3 F at 2.14–2.17 Å; 3 I at 2.98–3.00 Å |

The main run is in r²SCAN+U, on a 3×2×2 mesh of k-points. Its settings, its last cycles and its gradients are:

```
ENCUT = 600
LASPH = True
EDIFF = 8e-06
ISMEAR = 0
SIGMA = 0.03
ISPIN = 2
LDAU = True
LDAUL = -1 2 -1 -1
LDAUU = 0.0 2.0 0.0 0.0
METAGGA = R2SCAN
LEFG = True
LHYPERFINE = True
NGYROMAG = 1 1 1 1

       N       E                     dE             d eps       ncg     rms          rms(c)
DAV:  20    -0.915361850391E+03   -0.10128E-04   -0.73890E-05  9120   0.409E-02    0.155E-02
DAV:  21    -0.915361834367E+03    0.16024E-04   -0.20940E-05  7350   0.319E-02    0.824E-03
DAV:  22    -0.915361834398E+03   -0.31578E-07   -0.38235E-06  5130   0.171E-02
   1 F= -.91536183E+03 E0= -.91536183E+03  d E =-.784658E-16  mag=    18.0000

Electric field gradients (V/A^2)
---------------------------------------------------------------------
 ion       V_xx      V_yy      V_zz      V_xy      V_xz      V_yz
---------------------------------------------------------------------
   1     -22.495    38.435   -15.940    -0.012     1.877    -0.000
   2     -22.495    38.435   -15.940    -0.012     1.877    -0.000
   3      10.675     1.493   -12.168    21.898   -13.395   -10.012
   4      10.675     1.494   -12.169   -21.915   -13.395    10.011
   5      10.675     1.493   -12.168    21.898   -13.395   -10.012
   6      10.675     1.494   -12.169   -21.915   -13.395    10.011
   7       6.736    -4.200    -2.536    -2.011     1.557     2.224
   8       6.738    -4.198    -2.540     2.012     1.558    -2.225
   9      -4.154     1.267     2.887     0.005     0.304     0.000
  10      -4.154     1.267     2.887     0.005     0.304     0.000
  11       6.738    -4.198    -2.540     2.012     1.558    -2.225
  12       6.736    -4.200    -2.536    -2.011     1.557     2.224
  13    -154.258    73.898    80.359     0.000     9.042    -0.000
  14     195.350  -115.551   -79.799    83.319    -2.756  -290.043
  15     241.516  -161.455   -80.061   101.128    50.818  -121.150
  16     195.350  -115.551   -79.799   -83.319    -2.756   290.043
  17     241.516  -161.455   -80.061  -101.128    50.818   121.150
  18    -154.258    73.898    80.359     0.000     9.042    -0.000
  19     241.516  -161.455   -80.061   101.128    50.818  -121.150
  20     195.350  -115.551   -79.799    83.319    -2.756  -290.043
  21     241.516  -161.455   -80.061  -101.128    50.818   121.150
  22     195.350  -115.551   -79.799   -83.319    -2.756   290.043
  23    -423.004   266.216   156.789     0.000   -47.693     0.000
  24    -359.356   233.222   126.134     0.000   -80.681    -0.000
  25     231.163  -132.340   -98.823    87.085     8.704  -302.724
  26     231.163  -132.340   -98.823   -87.085     8.704   302.724
  27    -394.737   247.465   147.272     0.000   -35.488     0.000
  28    -394.737   247.465   147.272     0.000   -35.488     0.000
  29       0.032   -26.164    26.132    64.449   -42.042  -263.560
  30       0.032   -26.164    26.132    64.449   -42.042  -263.560
  31       0.032   -26.164    26.132   -64.449   -42.042   263.560
  32       0.032   -26.164    26.132   -64.449   -42.042   263.560
  33    -359.356   233.222   126.134     0.000   -80.681    -0.000
  34    -423.004   266.216   156.789     0.000   -47.693     0.000
  35     231.163  -132.340   -98.823    87.085     8.704  -302.724
  36     231.163  -132.340   -98.823   -87.085     8.704   302.724
  37     -24.784   -81.380   106.164   -69.072     9.133   126.983
  38     -24.784   -81.381   106.165    69.076     9.134  -126.982
  39     -24.784   -81.381   106.165    69.076     9.134  -126.982
  40     -24.784   -81.380   106.164   -69.072     9.133   126.983
```

For an error bar it is repeated in LAK+U, on a 3×2×2 mesh of k-points. Its settings, its last cycles and its gradients are:

```
ENCUT = 600
LASPH = True
EDIFF = 8e-06
ISMEAR = 0
SIGMA = 0.03
ISPIN = 2
LDAU = True
LDAUL = -1 2 -1 -1
LDAUU = 0.0 2.0 0.0 0.0
METAGGA = LAK
LEFG = True
LHYPERFINE = True
NGYROMAG = 1 1 1 1

       N       E                     dE             d eps       ncg     rms          rms(c)
DAV:  23     0.947629205999E+03   -0.24667E-04   -0.61802E-05  7890   0.449E-02    0.158E-02
DAV:  24     0.947629214681E+03    0.86815E-05   -0.31078E-05  6915   0.378E-02    0.107E-02
DAV:  25     0.947629216311E+03    0.16306E-05   -0.12788E-05  5625   0.234E-02
   1 F= 0.94762922E+03 E0= 0.94762922E+03  d E =-.148042E-28  mag=    18.0000

Electric field gradients (V/A^2)
---------------------------------------------------------------------
 ion       V_xx      V_yy      V_zz      V_xy      V_xz      V_yz
---------------------------------------------------------------------
   1     -18.222    35.559   -17.337    -0.009     1.006    -0.000
   2     -18.222    35.559   -17.337    -0.009     1.006    -0.000
   3       8.773     2.074   -10.847    21.293   -14.012    -7.932
   4       8.773     2.075   -10.848   -21.305   -14.012     7.931
   5       8.773     2.074   -10.847    21.293   -14.012    -7.932
   6       8.773     2.075   -10.848   -21.305   -14.012     7.931
   7       7.035    -4.080    -2.955    -1.879     1.494     2.467
   8       7.037    -4.077    -2.960     1.880     1.495    -2.468
   9      -4.448     1.640     2.809     0.006     0.102     0.000
  10      -4.448     1.640     2.809     0.006     0.102     0.000
  11       7.037    -4.077    -2.960     1.880     1.495    -2.468
  12       7.035    -4.080    -2.955    -1.879     1.494     2.467
  13    -162.182    80.222    81.960     0.000    15.339    -0.000
  14     192.534  -114.191   -78.343    83.830    -5.710  -279.954
  15     227.354  -151.746   -75.608   104.817    44.152  -124.084
  16     192.534  -114.191   -78.343   -83.830    -5.710   279.954
  17     227.354  -151.746   -75.608  -104.817    44.152   124.084
  18    -162.182    80.222    81.960     0.000    15.339    -0.000
  19     227.354  -151.746   -75.608   104.817    44.152  -124.084
  20     192.534  -114.191   -78.343    83.830    -5.710  -279.954
  21     227.354  -151.746   -75.608  -104.817    44.152   124.084
  22     192.534  -114.191   -78.343   -83.830    -5.710   279.954
  23    -410.386   260.372   150.014    -0.000   -42.793     0.000
  24    -347.636   228.295   119.342     0.000   -78.238    -0.000
  25     226.357  -129.910   -96.447    88.062     5.789  -295.268
  26     226.357  -129.910   -96.447   -88.062     5.789   295.268
  27    -386.663   244.883   141.780    -0.000   -33.115     0.000
  28    -386.663   244.883   141.780    -0.000   -33.115     0.000
  29      11.018   -30.762    19.744    65.043   -41.927  -252.486
  30      11.018   -30.762    19.744    65.043   -41.927  -252.486
  31      11.018   -30.762    19.744   -65.043   -41.927   252.486
  32      11.018   -30.762    19.744   -65.043   -41.927   252.486
  33    -347.636   228.295   119.342     0.000   -78.238    -0.000
  34    -410.386   260.372   150.014    -0.000   -42.793     0.000
  35     226.357  -129.910   -96.447    88.062     5.789  -295.268
  36     226.357  -129.910   -96.447   -88.062     5.789   295.268
  37     -27.777   -79.060   106.836   -71.981    11.589   117.065
  38     -27.777   -79.060   106.837    71.985    11.590  -117.064
  39     -27.777   -79.060   106.837    71.985    11.590  -117.064
  40     -27.777   -79.060   106.836   -71.981    11.589   117.065
```

In r²SCAN, every nucleus was given a gyromagnetic ratio of 1 MHz/T, so a coupling in MHz, times half of the cell's moment of 18.000 μB, is a field in tesla.

```
Fermi contact (isotropic) hyperfine coupling parameter (MHz)
 -------------------------------------------------------------
  ion      A_pw      A_1PS     A_1AE     A_1c      A_tot
 -------------------------------------------------------------
   1       0.001     0.001     0.003    -0.000     0.003
   2       0.001     0.001     0.003    -0.000     0.003
   3       0.001     0.001     0.005    -0.000     0.005
   4       0.001     0.001     0.005    -0.000     0.005
   5       0.001     0.001     0.005    -0.000     0.005
   6       0.001     0.001     0.005    -0.000     0.005
   7       4.146     4.145     5.435    -6.455     5.437
   8       4.146     4.145     5.435    -6.455     5.437
   9       4.129     4.128     5.528    -6.426     5.529
  10       4.129     4.128     5.528    -6.426     5.529
  11       4.146     4.145     5.435    -6.455     5.437
  12       4.146     4.145     5.435    -6.455     5.437
  13       0.002     0.002    -0.094    -0.003    -0.094
  14       0.028     0.026     0.702    -0.028     0.704
  15       0.013     0.013     0.228    -0.014     0.228
  16       0.028     0.026     0.702    -0.028     0.704
  17       0.013     0.013     0.228    -0.014     0.228
  18       0.002     0.002    -0.094    -0.003    -0.094
  19       0.013     0.013     0.228    -0.014     0.228
  20       0.028     0.026     0.702    -0.028     0.704
  21       0.013     0.013     0.228    -0.014     0.228
  22       0.028     0.026     0.702    -0.028     0.704
  23       0.027     0.026     0.717    -0.027     0.719
  24       0.025     0.024     0.521    -0.026     0.522
  25       0.027     0.026     0.777    -0.027     0.778
  26       0.027     0.026     0.777    -0.027     0.778
  27       0.027     0.026     0.657    -0.028     0.658
  28       0.027     0.026     0.657    -0.028     0.658
  29       0.013     0.013     0.364    -0.013     0.365
  30       0.013     0.013     0.364    -0.013     0.365
  31       0.013     0.013     0.364    -0.013     0.365
  32       0.013     0.013     0.364    -0.013     0.365
  33       0.025     0.024     0.521    -0.026     0.522
  34       0.027     0.026     0.717    -0.027     0.719
  35       0.027     0.026     0.777    -0.027     0.778
  36       0.027     0.026     0.777    -0.027     0.778
  37       0.008     0.008     0.650     0.004     0.651
  38       0.008     0.008     0.650     0.004     0.651
  39       0.008     0.008     0.650     0.004     0.651
  40       0.008     0.008     0.650     0.004     0.651

Dipolar hyperfine coupling parameters (MHz)
 ---------------------------------------------------------------------
  ion      A_xx      A_yy      A_zz      A_xy      A_xz      A_yz
 ---------------------------------------------------------------------
   1       0.008    -0.002    -0.006     0.000    -0.000     0.000
   2       0.008    -0.002    -0.006     0.000    -0.000     0.000
   3       0.010    -0.007    -0.003    -0.002    -0.002    -0.000
   4       0.010    -0.007    -0.003     0.002    -0.002     0.000
   5       0.010    -0.007    -0.003    -0.002    -0.002    -0.000
   6       0.010    -0.007    -0.003     0.002    -0.002     0.000
   7       0.002     0.035    -0.037     0.016    -0.018     0.001
   8       0.002     0.035    -0.037    -0.016    -0.018    -0.001
   9       0.003     0.029    -0.033     0.000    -0.026     0.000
  10       0.003     0.029    -0.033     0.000    -0.026     0.000
  11       0.002     0.035    -0.037    -0.016    -0.018    -0.001
  12       0.002     0.035    -0.037     0.016    -0.018     0.001
  13      -0.103     0.046     0.057     0.000     0.024    -0.000
  14      -0.659     0.427     0.232    -0.255    -0.076     1.067
  15      -1.013     0.559     0.454    -0.143    -0.352    -0.036
  16      -0.659     0.427     0.232     0.255    -0.076    -1.067
  17      -1.013     0.559     0.454     0.143    -0.352     0.036
  18      -0.103     0.046     0.057     0.000     0.024    -0.000
  19      -1.013     0.559     0.454    -0.143    -0.352    -0.036
  20      -0.659     0.427     0.232    -0.255    -0.076     1.067
  21      -1.013     0.559     0.454     0.143    -0.352     0.036
  22      -0.659     0.427     0.232     0.255    -0.076    -1.067
  23       1.516    -0.910    -0.606    -0.000     0.150     0.000
  24       1.295    -0.785    -0.510     0.000     0.256    -0.000
  25      -0.820     0.500     0.321    -0.249    -0.115     1.043
  26      -0.820     0.500     0.321     0.249    -0.115    -1.043
  27       1.308    -0.792    -0.516    -0.000     0.083     0.000
  28       1.308    -0.792    -0.516    -0.000     0.083     0.000
  29       0.545    -0.152    -0.394    -0.140     0.152     0.874
  30       0.545    -0.152    -0.394    -0.140     0.152     0.874
  31       0.545    -0.152    -0.394     0.140     0.152    -0.874
  32       0.545    -0.152    -0.394     0.140     0.152    -0.874
  33       1.295    -0.785    -0.510     0.000     0.256    -0.000
  34       1.516    -0.910    -0.606    -0.000     0.150     0.000
  35      -0.820     0.500     0.321    -0.249    -0.115     1.043
  36      -0.820     0.500     0.321     0.249    -0.115    -1.043
  37       0.019    -0.012    -0.007    -0.014    -0.021     0.007
  38       0.019    -0.012    -0.007     0.014    -0.021    -0.007
  39       0.019    -0.012    -0.007     0.014    -0.021    -0.007
  40       0.019    -0.012    -0.007    -0.014    -0.021     0.007
```

In LAK, every nucleus was given a gyromagnetic ratio of 1 MHz/T, so a coupling in MHz, times half of the cell's moment of 18.000 μB, is a field in tesla.

```
Fermi contact (isotropic) hyperfine coupling parameter (MHz)
 -------------------------------------------------------------
  ion      A_pw      A_1PS     A_1AE     A_1c      A_tot
 -------------------------------------------------------------
   1       0.001     0.001     0.006    -0.001     0.006
   2       0.001     0.001     0.006    -0.001     0.006
   3       0.001     0.001     0.008    -0.001     0.008
   4       0.001     0.001     0.008    -0.001     0.008
   5       0.001     0.001     0.008    -0.001     0.008
   6       0.001     0.001     0.008    -0.001     0.008
   7       4.132     4.133     5.575    -6.424     5.574
   8       4.132     4.133     5.575    -6.424     5.574
   9       4.117     4.118     5.681    -6.399     5.680
  10       4.117     4.118     5.681    -6.399     5.680
  11       4.132     4.133     5.575    -6.424     5.574
  12       4.132     4.133     5.575    -6.424     5.574
  13       0.002     0.002    -0.049    -0.003    -0.049
  14       0.029     0.025     1.220    -0.026     1.224
  15       0.014     0.012     0.509    -0.013     0.511
  16       0.029     0.025     1.220    -0.026     1.224
  17       0.014     0.012     0.509    -0.013     0.511
  18       0.002     0.002    -0.049    -0.003    -0.049
  19       0.014     0.012     0.509    -0.013     0.511
  20       0.029     0.025     1.220    -0.026     1.224
  21       0.014     0.012     0.509    -0.013     0.511
  22       0.029     0.025     1.220    -0.026     1.224
  23       0.028     0.024     1.224    -0.025     1.228
  24       0.027     0.023     0.986    -0.025     0.990
  25       0.029     0.024     1.289    -0.025     1.294
  26       0.029     0.024     1.289    -0.025     1.294
  27       0.029     0.024     1.154    -0.026     1.159
  28       0.029     0.024     1.154    -0.026     1.159
  29       0.014     0.012     0.641    -0.012     0.643
  30       0.014     0.012     0.641    -0.012     0.643
  31       0.014     0.012     0.641    -0.012     0.643
  32       0.014     0.012     0.641    -0.012     0.643
  33       0.027     0.023     0.986    -0.025     0.990
  34       0.028     0.024     1.224    -0.025     1.228
  35       0.029     0.024     1.289    -0.025     1.294
  36       0.029     0.024     1.289    -0.025     1.294
  37       0.009     0.008     0.713     0.004     0.713
  38       0.009     0.008     0.713     0.004     0.713
  39       0.009     0.008     0.713     0.004     0.713
  40       0.009     0.008     0.713     0.004     0.713

Dipolar hyperfine coupling parameters (MHz)
 ---------------------------------------------------------------------
  ion      A_xx      A_yy      A_zz      A_xy      A_xz      A_yz
 ---------------------------------------------------------------------
   1       0.008    -0.002    -0.006     0.000    -0.000     0.000
   2       0.008    -0.002    -0.006     0.000    -0.000     0.000
   3       0.010    -0.007    -0.003    -0.002    -0.002    -0.000
   4       0.010    -0.007    -0.003     0.002    -0.002     0.000
   5       0.010    -0.007    -0.003    -0.002    -0.002    -0.000
   6       0.010    -0.007    -0.003     0.002    -0.002     0.000
   7       0.003     0.032    -0.035     0.015    -0.017     0.001
   8       0.003     0.032    -0.035    -0.015    -0.017    -0.001
   9       0.004     0.028    -0.032     0.000    -0.025     0.000
  10       0.004     0.028    -0.032     0.000    -0.025     0.000
  11       0.003     0.032    -0.035    -0.015    -0.017    -0.001
  12       0.003     0.032    -0.035     0.015    -0.017     0.001
  13      -0.090     0.040     0.050     0.000     0.022    -0.000
  14      -0.599     0.391     0.208    -0.241    -0.062     0.970
  15      -0.890     0.493     0.397    -0.131    -0.309    -0.027
  16      -0.599     0.391     0.208     0.241    -0.062    -0.970
  17      -0.890     0.493     0.397     0.131    -0.309     0.027
  18      -0.090     0.040     0.050     0.000     0.022    -0.000
  19      -0.890     0.493     0.397    -0.131    -0.309    -0.027
  20      -0.599     0.391     0.208    -0.241    -0.062     0.970
  21      -0.890     0.493     0.397     0.131    -0.309     0.027
  22      -0.599     0.391     0.208     0.241    -0.062    -0.970
  23       1.364    -0.832    -0.531    -0.000     0.130     0.000
  24       1.164    -0.717    -0.447     0.000     0.224     0.000
  25      -0.742     0.451     0.291    -0.237    -0.094     0.942
  26      -0.742     0.451     0.291     0.237    -0.094    -0.942
  27       1.179    -0.725    -0.454    -0.000     0.068    -0.000
  28       1.179    -0.725    -0.454    -0.000     0.068    -0.000
  29       0.470    -0.127    -0.343    -0.130     0.137     0.780
  30       0.470    -0.127    -0.343    -0.130     0.137     0.780
  31       0.470    -0.127    -0.343     0.130     0.137    -0.780
  32       0.470    -0.127    -0.343     0.130     0.137    -0.780
  33       1.164    -0.717    -0.447     0.000     0.224     0.000
  34       1.364    -0.832    -0.531    -0.000     0.130     0.000
  35      -0.742     0.451     0.291    -0.237    -0.094     0.942
  36      -0.742     0.451     0.291     0.237    -0.094    -0.942
  37       0.022    -0.014    -0.008    -0.015    -0.021     0.009
  38       0.022    -0.014    -0.008     0.015    -0.021    -0.009
  39       0.022    -0.014    -0.008     0.015    -0.021    -0.009
  40       0.022    -0.014    -0.008    -0.015    -0.021     0.009
```

At Lu1, atom 37 of the table, the tensor's principal values are 1.53, 173.11 and -174.64 V/Å². As 1 V/Å² is 10²⁰ V/m², Vzz = -17.464×10²¹ V/m², and η = |0.153 − (17.311)|/17.464 = 0.98. Its coupling is C_Q = eQVzz/h = 0.02418 × (3490) × (-17.464) = -1473.716 MHz.

| Site | Atoms | Vzz (10²¹ V/m²) | η |
| --- | --- | --- | --- |
| F1 | 2 | +3.844 ± 0.288 | 0.20 ± 0.13 |
| F2 | 4 | +3.446 ± 0.172 | 0.07 ± 0.11 |
| Cr1 | 4 | +0.724 ± 0.023 | 0.72 ± 0.01 |
| Cr2 | 2 | -0.417 ± 0.028 | 0.39 ± 0.13 |
| I1 | 2 | -15.461 ± 0.854 | 0.04 ± 0.03 |
| I2 | 4 | -39.420 ± 1.164 | 0.30 ± 0.02 |
| I3 | 4 | -27.290 ± 0.465 | 0.96 ± 0.06 |
| I4 | 2 | -42.690 ± 1.327 | 0.25 ± 0.01 |
| I5 | 2 | -37.241 ± 1.202 | 0.25 ± 0.01 |
| I6 | 4 | -42.612 ± 0.994 | 0.28 ± 0.02 |
| I7 | 2 | -39.705 ± 0.832 | 0.25 ± 0.01 |
| I8 | 4 | +28.437 ± 1.449 | 0.87 ± 0.06 |
| Lu1 | 4 | -17.464 ± 0.446 | 0.98 ± 0.03 |

| Site | Nucleus | C_Q (MHz) | Lines with no applied or hyperfine field (MHz) |
| --- | --- | --- | --- |
| Cr1 | ⁵³Cr | -2.62 ± 0.08 | 1.42 |
| Cr2 | ⁵³Cr | +1.51 ± 0.10 | 0.77 |
| I1 | ¹²⁷I | +257.2 ± 14.2 | 38.7, 77.1 |
| I2 | ¹²⁷I | +655.8 ± 19.4 | 107.5, 193.4 |
| I3 | ¹²⁷I | +454.0 ± 7.7 | 116.7, 120.9 |
| I4 | ¹²⁷I | +710.2 ± 22.1 | 113.4, 210.5 |
| I5 | ¹²⁷I | +619.5 ± 20.0 | 99.2, 183.6 |
| I6 | ¹²⁷I | +708.9 ± 16.5 | 114.9, 209.5 |
| I7 | ¹²⁷I | +660.5 ± 13.8 | 105.4, 195.8 |
| I8 | ¹²⁷I | -473.1 ± 24.1 | 114.9, 127.7 |
| Lu1 | ¹⁷⁵Lu | -1473.7 ± 37.6 | 278.2, 197.8, 283.0 |

A contact field is the valence coupling A_tot and the core's A_1c together. The table's values are r²SCAN's, but for its last column. At Cr1 the field is (5.437 + (-6.455)) × 9.000 = -9.16 T. A negative field opposes the cell's net magnetic moment. Moments are those inside a sphere round each atom.

| Site | Moment (μB) | Valence part (T) | Core part (T) | Contact field (T) | Largest dipolar part (T) | Contact field in LAK (T) |
| --- | --- | --- | --- | --- | --- | --- |
| F1 | +0.000 | +0.03 | +0.00 | +0.03 ± 0.02 | +0.07 | +0.04 |
| F2 | +0.000 | +0.04 | +0.00 | +0.04 ± 0.02 | +0.09 | +0.06 |
| Cr1 | +3.152 | +48.93 | -58.09 | -9.16 ± 1.51 | -0.40 | -7.65 |
| Cr2 | +3.143 | +49.76 | -57.83 | -8.07 ± 1.60 | -0.42 | -6.47 |
| I1 | -0.007 | -0.85 | -0.03 | -0.87 ± 0.40 | -0.96 | -0.47 |
| I2 | -0.087 | +6.34 | -0.25 | +6.08 ± 4.70 | +12.86 | +10.78 |
| I3 | -0.043 | +2.05 | -0.13 | +1.93 ± 2.56 | -9.96 | +4.48 |
| I4 | -0.086 | +6.47 | -0.24 | +6.23 ± 4.60 | +13.74 | +10.83 |
| I5 | -0.081 | +4.70 | -0.23 | +4.46 ± 4.22 | +11.98 | +8.69 |
| I6 | -0.086 | +7.00 | -0.24 | +6.76 ± 4.66 | +13.38 | +11.42 |
| I7 | -0.086 | +5.92 | -0.25 | +5.67 ± 4.53 | +11.81 | +10.20 |
| I8 | -0.042 | +3.29 | -0.12 | +3.17 ± 2.51 | -10.62 | +5.68 |
| Lu1 | +0.001 | +5.86 | +0.04 | +5.90 ± 0.56 | +0.32 | +6.45 |

### CrI3, a competing phase

Within 0.02 Å its space group is R-3, and its cell of 8 atoms has these vectors in Å, which fix x, y and z: a₁ = (-6.9061, 0.0000, 0.0000); a₂ = (3.4531, -5.9809, 0.0000); a₃ = (3.4531, 1.9936, 6.6522). Each atom's number in VASP's tables for this cell (a supercell has its own), its site and its fractional coordinates are:

```
  1 Cr1   0.66754 0.83377 0.50130
  2 Cr1   0.33247 0.16623 0.49870
  3 I1    0.50781 0.93085 0.73520
  4 I1    0.15824 0.22739 0.73520
  5 I1    0.80435 0.57696 0.73520
  6 I1    0.84176 0.77261 0.26481
  7 I1    0.19566 0.42304 0.26481
  8 I1    0.49219 0.06915 0.26481
```

| Site | Atoms in the cell | Neighbours (within 1.2 times either atom's nearest, as they are or scaled by covalent radii, with no atom but hydrogen between; a cation among anions lists only those) |
| --- | --- | --- |
| Cr1 | 2 | 6 I at 2.73 Å |
| I1 | 6 | 2 Cr at 2.73 Å |

The main run is in r²SCAN+U, on a 5×4×4 mesh of k-points. Its settings, its last cycles and its gradients are:

```
ENCUT = 600
LASPH = True
EDIFF = 1.6e-06
ISMEAR = 0
SIGMA = 0.03
ISPIN = 2
LDAU = True
LDAUL = 2 -1
LDAUU = 2.0 0.0
METAGGA = R2SCAN
LEFG = True
LHYPERFINE = True
NGYROMAG = 1 1

       N       E                     dE             d eps       ncg     rms          rms(c)
DAV:  19    -0.183948519842E+03   -0.31664E-05   -0.50544E-06  7560   0.275E-02    0.554E-03
DAV:  20    -0.183948517843E+03    0.19993E-05   -0.69613E-07  5328   0.202E-02    0.257E-03
DAV:  21    -0.183948517309E+03    0.53431E-06   -0.35954E-07  5304   0.156E-02
   1 F= -.18394852E+03 E0= -.18394852E+03  d E =-.843799E-16  mag=     6.0000

Electric field gradients (V/A^2)
---------------------------------------------------------------------
 ion       V_xx      V_yy      V_zz      V_xy      V_xz      V_yz
---------------------------------------------------------------------
   1      -0.841    -0.828     1.669     0.005    -0.010    -0.012
   2      -0.841    -0.829     1.669     0.005    -0.010    -0.012
   3     132.395  -115.192   -17.203  -212.493   117.922   213.602
   4     130.729  -113.527   -17.203   213.455   126.024  -208.924
   5    -237.320   254.523   -17.203    -0.961  -243.946    -4.678
   6     130.729  -113.526   -17.203   213.455   126.024  -208.924
   7    -237.320   254.522   -17.202    -0.961  -243.946    -4.678
   8     132.394  -115.192   -17.203  -212.493   117.922   213.602
```

For an error bar it is repeated in LAK+U, on a 5×4×4 mesh of k-points. Its settings, its last cycles and its gradients are:

```
ENCUT = 600
LASPH = True
EDIFF = 1.6e-06
ISMEAR = 0
SIGMA = 0.03
ISPIN = 2
LDAU = True
LDAUL = 2 -1
LDAUU = 2.0 0.0
METAGGA = LAK
LEFG = True
LHYPERFINE = True
NGYROMAG = 1 1

       N       E                     dE             d eps       ncg     rms          rms(c)
DAV:  18     0.194118008553E+03   -0.68742E-05   -0.15074E-05 11340   0.412E-02    0.272E-02
DAV:  19     0.194118015530E+03    0.69774E-05   -0.38194E-06  6988   0.334E-02    0.198E-02
DAV:  20     0.194118014849E+03   -0.68094E-06   -0.52109E-06  6552   0.371E-02
   1 F= 0.19411801E+03 E0= 0.19411801E+03  d E =-.537989E-16  mag=     6.0000

Electric field gradients (V/A^2)
---------------------------------------------------------------------
 ion       V_xx      V_yy      V_zz      V_xy      V_xz      V_yz
---------------------------------------------------------------------
   1      -0.759    -0.743     1.502     0.007    -0.012    -0.013
   2      -0.759    -0.743     1.502     0.007    -0.012    -0.013
   3     132.532  -112.977   -19.555  -210.723   114.574   207.079
   4     130.892  -111.336   -19.555   211.670   122.049  -202.764
   5    -234.091   253.646   -19.555    -0.947  -236.623    -4.316
   6     130.891  -111.336   -19.555   211.670   122.048  -202.763
   7    -234.091   253.646   -19.555    -0.947  -236.623    -4.316
   8     132.532  -112.977   -19.555  -210.723   114.574   207.079
```

In r²SCAN, every nucleus was given a gyromagnetic ratio of 1 MHz/T, so a coupling in MHz, times half of the cell's moment of 6.000 μB, is a field in tesla.

```
Fermi contact (isotropic) hyperfine coupling parameter (MHz)
 -------------------------------------------------------------
  ion      A_pw      A_1PS     A_1AE     A_1c      A_tot
 -------------------------------------------------------------
   1      12.452    12.449    16.701   -19.379    16.704
   2      12.452    12.449    16.701   -19.379    16.704
   3       0.083     0.080     2.384    -0.083     2.387
   4       0.083     0.080     2.384    -0.083     2.387
   5       0.083     0.080     2.384    -0.083     2.387
   6       0.083     0.080     2.384    -0.083     2.387
   7       0.083     0.080     2.384    -0.083     2.387
   8       0.083     0.080     2.384    -0.083     2.387

Dipolar hyperfine coupling parameters (MHz)
 ---------------------------------------------------------------------
  ion      A_xx      A_yy      A_zz      A_xy      A_xz      A_yz
 ---------------------------------------------------------------------
   1       0.063     0.064    -0.127     0.000    -0.000    -0.000
   2       0.063     0.064    -0.127     0.000    -0.000    -0.000
   3      -1.137     1.241    -0.104     2.104    -1.221    -2.303
   4      -1.176     1.280    -0.104    -2.082    -1.384     2.209
   5       2.469    -2.365    -0.104    -0.022     2.605     0.094
   6      -1.176     1.280    -0.104    -2.082    -1.384     2.209
   7       2.469    -2.365    -0.104    -0.022     2.605     0.094
   8      -1.137     1.241    -0.104     2.104    -1.221    -2.303
```

In LAK, every nucleus was given a gyromagnetic ratio of 1 MHz/T, so a coupling in MHz, times half of the cell's moment of 6.000 μB, is a field in tesla.

```
Fermi contact (isotropic) hyperfine coupling parameter (MHz)
 -------------------------------------------------------------
  ion      A_pw      A_1PS     A_1AE     A_1c      A_tot
 -------------------------------------------------------------
   1      12.404    12.407    17.143   -19.281    17.140
   2      12.404    12.407    17.143   -19.281    17.140
   3       0.087     0.073     3.974    -0.076     3.988
   4       0.087     0.073     3.974    -0.076     3.988
   5       0.087     0.073     3.974    -0.076     3.988
   6       0.087     0.073     3.974    -0.076     3.988
   7       0.087     0.073     3.974    -0.076     3.988
   8       0.087     0.073     3.974    -0.076     3.988

Dipolar hyperfine coupling parameters (MHz)
 ---------------------------------------------------------------------
  ion      A_xx      A_yy      A_zz      A_xy      A_xz      A_yz
 ---------------------------------------------------------------------
   1       0.061     0.061    -0.123     0.000    -0.000    -0.000
   2       0.061     0.061    -0.123     0.000    -0.000    -0.000
   3      -1.047     1.124    -0.077     1.933    -1.089    -2.068
   4      -1.093     1.170    -0.077    -1.907    -1.247     1.977
   5       2.256    -2.179    -0.077    -0.026     2.335     0.091
   6      -1.093     1.170    -0.077    -1.907    -1.247     1.977
   7       2.256    -2.179    -0.077    -0.026     2.335     0.091
   8      -1.047     1.124    -0.077     1.933    -1.089    -2.068
```

At I1, atom 3 of the table, the tensor's principal values are 140.26, 254.64 and -394.90 V/Å². As 1 V/Å² is 10²⁰ V/m², Vzz = -39.490×10²¹ V/m², and η = |14.026 − (25.464)|/39.490 = 0.29. Its coupling is C_Q = eQVzz/h = 0.02418 × (-688) × (-39.490) = 656.950 MHz.

| Site | Atoms | Vzz (10²¹ V/m²) | η |
| --- | --- | --- | --- |
| Cr1 | 2 | +0.167 ± 0.017 | 0.01 ± <0.01 |
| I1 | 6 | -39.490 ± 0.826 | 0.29 ± 0.02 |

| Site | Nucleus | C_Q (MHz) | Lines with no applied or hyperfine field (MHz) |
| --- | --- | --- | --- |
| Cr1 | ⁵³Cr | -0.605 ± 0.061 | 0.303 |
| I1 | ¹²⁷I | +657.0 ± 13.7 | 107.2, 193.9 |

A contact field is the valence coupling A_tot and the core's A_1c together. The table's values are r²SCAN's, but for its last column. At Cr1 the field is (16.704 + (-19.379)) × 3.000 = -8.02 T. A negative field opposes the cell's net magnetic moment. Moments are those inside a sphere round each atom.

| Site | Moment (μB) | Valence part (T) | Core part (T) | Contact field (T) | Largest dipolar part (T) | Contact field in LAK (T) |
| --- | --- | --- | --- | --- | --- | --- |
| Cr1 | +3.171 | +50.11 | -58.14 | -8.02 ± 1.60 | -0.38 | -6.42 |
| I1 | -0.089 | +7.16 | -0.25 | +6.91 ± 4.82 | +12.26 | +11.74 |

### LuI3, a competing phase

Within 0.02 Å its space group is R-3, and its cell of 8 atoms has these vectors in Å, which fix x, y and z: a₁ = (-3.6902, 6.3916, 0.0000); a₂ = (3.6902, 6.3916, 0.0000); a₃ = (0.0000, 4.2611, -6.9300). Each atom's number in VASP's tables for this cell (a supercell has its own), its site and its fractional coordinates are:

```
  1 I1    0.41781 0.07346 0.74898
  2 I1    0.24025 0.58219 0.25102
  3 I1    0.92654 0.24025 0.25102
  4 I1    0.58219 0.92654 0.25102
  5 I1    0.07346 0.75975 0.74898
  6 I1    0.75975 0.41781 0.74898
  7 Lu1   0.83365 0.83365 0.49904
  8 Lu1   0.16635 0.16635 0.50096
```

| Site | Atoms in the cell | Neighbours (within 1.2 times either atom's nearest, as they are or scaled by covalent radii, with no atom but hydrogen between; a cation among anions lists only those) |
| --- | --- | --- |
| I1 | 6 | 2 Lu at 2.98 Å |
| Lu1 | 2 | 6 I at 2.98 Å |

The main run is in r²SCAN, on a 4×4×4 mesh of k-points. Its settings, its last cycles and its gradients are:

```
ENCUT = 600
LASPH = True
EDIFF = 1.6e-06
ISMEAR = 0
SIGMA = 0.03
METAGGA = R2SCAN
LEFG = True

       N       E                     dE             d eps       ncg     rms          rms(c)
DAV:   8    -0.235962377855E+03    0.82656E-05   -0.32011E-06  1384   0.123E-02    0.830E-03
DAV:   9    -0.235962375637E+03    0.22183E-05   -0.11842E-06  1120   0.966E-03    0.510E-03
DAV:  10    -0.235962375222E+03    0.41457E-06   -0.57533E-07  1120   0.111E-02
   1 F= -.23596238E+03 E0= -.23596238E+03  d E =-.269871E-11

Electric field gradients (V/A^2)
---------------------------------------------------------------------
 ion       V_xx      V_yy      V_zz      V_xy      V_xz      V_yz
---------------------------------------------------------------------
   1      52.253   -45.219    -7.034   -86.829   -60.453  -104.918
   2      54.346   -47.311    -7.034    85.621   -60.635   104.813
   3     -96.047   103.081    -7.034     1.208   121.088     0.106
   4      52.253   -45.219    -7.034   -86.829   -60.453  -104.918
   5     -96.047   103.081    -7.034     1.208   121.088     0.105
   6      54.346   -47.311    -7.034    85.621   -60.636   104.813
   7       4.337     4.337    -8.674     0.000    -0.000    -0.000
   8       4.337     4.337    -8.674     0.000    -0.000    -0.000
```

For an error bar it is repeated in LAK, on a 4×4×4 mesh of k-points. Its settings, its last cycles and its gradients are:

```
ENCUT = 600
LASPH = True
EDIFF = 1.6e-06
ISMEAR = 0
SIGMA = 0.03
METAGGA = LAK
LEFG = True

       N       E                     dE             d eps       ncg     rms          rms(c)
DAV:  10     0.298261611631E+03    0.33398E-05   -0.27193E-07  1120   0.349E-03    0.116E-03
DAV:  11     0.298261613611E+03    0.19796E-05   -0.14969E-07  1104   0.306E-03    0.599E-04
DAV:  12     0.298261612956E+03   -0.65521E-06   -0.75077E-08  1120   0.147E-03
   1 F= 0.29826161E+03 E0= 0.29826161E+03  d E =-.214164E-25

Electric field gradients (V/A^2)
---------------------------------------------------------------------
 ion       V_xx      V_yy      V_zz      V_xy      V_xz      V_yz
---------------------------------------------------------------------
   1      53.486   -45.927    -7.559   -88.665   -60.796  -106.156
   2      55.712   -48.153    -7.559    87.379   -61.535   105.728
   3     -97.860   105.419    -7.559     1.285   122.331     0.427
   4      53.486   -45.927    -7.559   -88.665   -60.796  -106.155
   5     -97.860   105.419    -7.559     1.285   122.331     0.427
   6      55.712   -48.153    -7.559    87.380   -61.535   105.728
   7       4.851     4.852    -9.703     0.000    -0.000    -0.000
   8       4.851     4.852    -9.703     0.000    -0.000    -0.000
```

At Lu1, atom 7 of the table, the tensor's principal values are 4.34, 4.34 and -8.67 V/Å². As 1 V/Å² is 10²⁰ V/m², Vzz = -0.867×10²¹ V/m², and η = |0.434 − (0.434)|/0.867 = 0.00. Its coupling is C_Q = eQVzz/h = 0.02418 × (3490) × (-0.867) = -73.198 MHz.

| Site | Atoms | Vzz (10²¹ V/m²) | η |
| --- | --- | --- | --- |
| I1 | 6 | -18.055 ± 0.256 | 0.14 ± 0.01 |
| Lu1 | 2 | -0.867 ± 0.103 | 0.00 ± <0.01 |

| Site | Nucleus | C_Q (MHz) | Lines with no applied or hyperfine field (MHz) |
| --- | --- | --- | --- |
| I1 | ¹²⁷I | +300.4 ± 4.3 | 46.0, 89.7 |
| Lu1 | ¹⁷⁵Lu | -73.2 ± 8.7 | 5.2, 10.5, 15.7 |

### LuF3, a competing phase

Within 0.02 Å its space group is Pnma, and its cell of 16 atoms has these vectors in Å, which fix x, y and z: a₁ = (0.0000, 0.0000, 4.3387); a₂ = (6.2077, 0.0000, 0.0000); a₃ = (0.0000, 6.7435, 0.0000). Each atom's number in VASP's tables for this cell (a supercell has its own), its site and its fractional coordinates are:

```
  1 F1    0.37537 0.66633 0.43792
  2 F1    0.87537 0.83367 0.56208
  3 F1    0.12463 0.16633 0.06208
  4 F1    0.62463 0.33367 0.93792
  5 F2    0.59255 0.02355 0.25000
  6 F2    0.09255 0.47645 0.75000
  7 F2    0.90745 0.52355 0.25000
  8 F2    0.40745 0.97645 0.75000
  9 F1    0.37537 0.66633 0.06208
 10 F1    0.87537 0.83367 0.93792
 11 F1    0.12463 0.16633 0.43792
 12 F1    0.62463 0.33367 0.56208
 13 Lu1   0.93939 0.13017 0.75000
 14 Lu1   0.43939 0.36983 0.25000
 15 Lu1   0.56061 0.63017 0.75000
 16 Lu1   0.06061 0.86983 0.25000
```

| Site | Atoms in the cell | Neighbours (within 1.2 times either atom's nearest, as they are or scaled by covalent radii, with no atom but hydrogen between; a cation among anions lists only those) |
| --- | --- | --- |
| F1 | 8 | 3 Lu at 2.25–2.26 Å; 5 F at 2.48–2.55 Å |
| F2 | 4 | 3 Lu at 2.24–2.50 Å; 2 F at 2.55 Å |
| Lu1 | 4 | 9 F at 2.24–2.50 Å |

The main run is in r²SCAN, on a 5×4×4 mesh of k-points. Its settings, its last cycles and its gradients are:

```
ENCUT = 600
LASPH = True
EDIFF = 3.2e-06
ISMEAR = 0
SIGMA = 0.03
METAGGA = R2SCAN
LEFG = True

       N       E                     dE             d eps       ncg     rms          rms(c)
DAV:  11    -0.259687391083E+03    0.14433E-03   -0.33664E-04  9760   0.181E-01    0.218E-02
DAV:  12    -0.259687409175E+03   -0.18092E-04   -0.62098E-05  8848   0.882E-02    0.148E-02
DAV:  13    -0.259687408596E+03    0.57898E-06   -0.67113E-06  4584   0.256E-02
   1 F= -.25968741E+03 E0= -.25968741E+03  d E =-.113014E-42

Electric field gradients (V/A^2)
---------------------------------------------------------------------
 ion       V_xx      V_yy      V_zz      V_xy      V_xz      V_yz
---------------------------------------------------------------------
   1       5.390    29.517   -34.907     5.906   -26.751    30.708
   2       5.390    29.517   -34.907     5.906    26.751   -30.708
   3       5.390    29.517   -34.907    -5.906    26.751    30.708
   4       5.390    29.517   -34.907    -5.906   -26.751   -30.708
   5      25.524   -61.982    36.458    -0.000   -12.103     0.000
   6      25.524   -61.982    36.458    -0.000    12.103    -0.000
   7      25.524   -61.982    36.458    -0.000    12.103     0.000
   8      25.524   -61.982    36.458     0.000   -12.103     0.000
   9       5.390    29.517   -34.907    -5.906   -26.751   -30.708
  10       5.390    29.517   -34.907    -5.906    26.751    30.708
  11       5.390    29.517   -34.907     5.906    26.751   -30.708
  12       5.390    29.517   -34.907     5.906   -26.751    30.708
  13     -83.562   -37.127   120.689     0.000    98.270     0.000
  14     -83.562   -37.127   120.689    -0.000   -98.270    -0.000
  15     -83.562   -37.127   120.689     0.000   -98.270    -0.000
  16     -83.562   -37.127   120.689    -0.000    98.270    -0.000
```

For an error bar it is repeated in LAK, on a 5×4×4 mesh of k-points. Its settings, its last cycles and its gradients are:

```
ENCUT = 600
LASPH = True
EDIFF = 3.2e-06
ISMEAR = 0
SIGMA = 0.03
METAGGA = LAK
LEFG = True

       N       E                     dE             d eps       ncg     rms          rms(c)
DAV:  12     0.128905971273E+03    0.11841E-04   -0.43678E-06  4576   0.222E-02    0.138E-03
DAV:  13     0.128905976829E+03    0.55558E-05   -0.73107E-07  4112   0.155E-02    0.617E-04
DAV:  14     0.128905973785E+03   -0.30443E-05   -0.24483E-06  4056   0.860E-03
   1 F= 0.12890597E+03 E0= 0.12890597E+03  d E =-.682643E-29

Electric field gradients (V/A^2)
---------------------------------------------------------------------
 ion       V_xx      V_yy      V_zz      V_xy      V_xz      V_yz
---------------------------------------------------------------------
   1       5.793    27.610   -33.403     5.687   -24.721    28.285
   2       5.793    27.610   -33.403     5.687    24.721   -28.285
   3       5.793    27.610   -33.403    -5.687    24.721    28.285
   4       5.793    27.610   -33.403    -5.687   -24.721   -28.285
   5      24.955   -58.493    33.537    -0.000   -10.189     0.000
   6      24.955   -58.493    33.537     0.000    10.189    -0.000
   7      24.955   -58.493    33.537     0.000    10.189     0.000
   8      24.955   -58.493    33.537     0.000   -10.189     0.000
   9       5.793    27.610   -33.403    -5.687   -24.721   -28.285
  10       5.793    27.610   -33.403    -5.687    24.721    28.285
  11       5.793    27.610   -33.403     5.687    24.721   -28.285
  12       5.793    27.610   -33.403     5.687   -24.721    28.285
  13     -90.203   -40.653   130.856     0.000   105.919     0.000
  14     -90.203   -40.653   130.856    -0.000  -105.919    -0.000
  15     -90.203   -40.653   130.856     0.000  -105.919    -0.000
  16     -90.203   -40.653   130.856    -0.000   105.919    -0.000
```

At Lu1, atom 13 of the table, the tensor's principal values are -37.13, -123.16 and 160.29 V/Å². As 1 V/Å² is 10²⁰ V/m², Vzz = 16.029×10²¹ V/m², and η = |-3.713 − (-12.316)|/16.029 = 0.54. Its coupling is C_Q = eQVzz/h = 0.02418 × (3490) × (16.029) = 1352.659 MHz.

| Site | Atoms | Vzz (10²¹ V/m²) | η |
| --- | --- | --- | --- |
| F1 | 8 | -5.864 ± 0.375 | 0.45 ± 0.02 |
| F2 | 4 | -6.198 ± 0.349 | 0.43 ± 0.05 |
| Lu1 | 4 | +16.029 ± 1.312 | 0.54 ± 0.01 |

| Site | Nucleus | C_Q (MHz) | Lines with no applied or hyperfine field (MHz) |
| --- | --- | --- | --- |
| Lu1 | ¹⁷⁵Lu | +1352.7 ± 110.7 | 167.0, 177.6, 281.2 |

### Mössbauer parameters from our DFT code

A Mössbauer spectrum senses three things at a nucleus. The electrons' density there moves the centre of the lines, which is the isomer shift. An electric field gradient splits them through the nucleus's quadrupole moment, and a magnetic field splits them through its magnetic moment.

The VASP runs don't give the electrons' total density at a nucleus, so a second plane-wave program, our DFT code, was given the same cell and atomic positions for S1, CrI3 and LuI3. It was set to use r²SCAN and HSE06, a cutoff of 500 eV, Gaussian smearing and no spin–orbit coupling, with the atoms held still. Its PAW datasets are its own defaults, not VASP's. It was given no Hubbard U, since a value found for VASP doesn't carry over to it, so for S1 and CrI3 the two programs also differ in that. Spins in S1 and CrI3 were collinear and started from the same moments as in VASP's runs for the field gradients.

Our DFT code returns values at every nucleus. Those at I, which this study treats as a Mössbauer element, are listed below, rounded and with the atoms numbered as in VASP's tables. The column 'density' is the electrons' density at the nucleus in e/Å³. The column 'spin' is the density of spin-up minus spin-down electrons there, inner shells included, in the same unit, and 'moment' is the atom's spin moment in μB. The last six columns are the Cartesian components of the electric field gradient in 10²¹ V/m².

```
S1, r²SCAN, 2×2×2 k-points, smearing of 0.03 eV
warnings on these values: gradients_without_spin_orbit, stability_check_not_made
atom site       density      spin  moment       xx       yy       zz       xy       xz       yz
  13 I1     1602951.202   -0.0839  -0.007  -16.189    7.630    8.559    0.000    0.959    0.000
  14 I2     1602960.466    0.4359  -0.072   20.500  -11.836   -8.664    8.638   -0.144  -30.594
  15 I3     1602954.582    0.1058  -0.037   25.761  -17.180   -8.581   10.446    5.418  -12.660
  16 I2     1602960.466    0.4359  -0.072   20.500  -11.836   -8.664   -8.638   -0.144   30.594
  17 I3     1602954.582    0.1058  -0.037   25.761  -17.180   -8.581  -10.446    5.418   12.660
  18 I1     1602951.202   -0.0839  -0.007  -16.189    7.630    8.559    0.000    0.959    0.000
  19 I3     1602954.582    0.1058  -0.037   25.761  -17.180   -8.581   10.446    5.418  -12.660
  20 I2     1602960.466    0.4359  -0.072   20.500  -11.836   -8.664    8.638   -0.144  -30.594
  21 I3     1602954.582    0.1058  -0.037   25.761  -17.180   -8.581  -10.446    5.418   12.660
  22 I2     1602960.466    0.4359  -0.072   20.500  -11.836   -8.664   -8.638   -0.144   30.594
  23 I4     1602959.337    0.4535  -0.072  -44.310   27.864   16.446    0.000   -5.122    0.000
  24 I5     1602958.501    0.2526  -0.067  -37.514   24.323   13.190    0.000   -8.531    0.000
  25 I6     1602959.838    0.5374  -0.073   24.309  -13.739  -10.570    8.872    1.161  -31.833
  26 I6     1602959.838    0.5374  -0.073   24.309  -13.739  -10.570   -8.872    1.161   31.833
  27 I7     1602959.925    0.3928  -0.072  -41.174   25.832   15.342    0.000   -3.880    0.000
  28 I7     1602959.925    0.3928  -0.072  -41.174   25.832   15.342    0.000   -3.880    0.000
  29 I8     1602954.687    0.2744  -0.035   -0.131   -2.457    2.588    6.724   -4.356  -27.931
  30 I8     1602954.687    0.2744  -0.035   -0.131   -2.457    2.588    6.724   -4.356  -27.931
  31 I8     1602954.687    0.2744  -0.035   -0.131   -2.457    2.588   -6.724   -4.356   27.931
  32 I8     1602954.687    0.2744  -0.035   -0.131   -2.457    2.588   -6.724   -4.356   27.931
  33 I5     1602958.501    0.2526  -0.067  -37.514   24.323   13.190    0.000   -8.531    0.000
  34 I4     1602959.337    0.4535  -0.072  -44.310   27.864   16.446    0.000   -5.122    0.000
  35 I6     1602959.838    0.5374  -0.073   24.309  -13.739  -10.570    8.872    1.161  -31.833
  36 I6     1602959.838    0.5374  -0.073   24.309  -13.739  -10.570   -8.872    1.161   31.833

S1, HSE06, 2×1×1 k-points, smearing of 0.03 eV
warnings on these values: gradients_without_spin_orbit, stability_check_not_made
atom site       density      spin  moment       xx       yy       zz       xy       xz       yz
  13 I1     1601358.006   -0.1464  -0.006  -17.509    7.702    9.807    0.000    0.444    0.000
  14 I2     1601367.295    0.3044  -0.094   21.871  -12.793   -9.078    9.463   -0.428  -32.581
  15 I3     1601361.663    0.0102  -0.046   27.456  -18.374   -9.082   11.026    5.729  -13.681
  16 I2     1601367.295    0.3044  -0.094   21.871  -12.793   -9.078   -9.463   -0.428   32.581
  17 I3     1601361.663    0.0102  -0.046   27.456  -18.374   -9.082  -11.026    5.729   13.681
  18 I1     1601358.006   -0.1464  -0.006  -17.509    7.702    9.807    0.000    0.444    0.000
  19 I3     1601361.663    0.0102  -0.046   27.456  -18.374   -9.082   11.026    5.729  -13.681
  20 I2     1601367.295    0.3044  -0.094   21.871  -12.793   -9.078    9.463   -0.428  -32.581
  21 I3     1601361.663    0.0102  -0.046   27.456  -18.374   -9.082  -11.026    5.729   13.681
  22 I2     1601367.295    0.3044  -0.094   21.871  -12.793   -9.078   -9.463   -0.428   32.581
  23 I4     1601366.317    0.2916  -0.097  -46.339   28.116   18.223    0.000   -5.702    0.000
  24 I5     1601365.231    0.1298  -0.090  -39.744   24.734   15.010    0.000   -9.157    0.000
  25 I6     1601366.864    0.4112  -0.097   25.680  -14.552  -11.128    9.675    0.947  -33.518
  26 I6     1601366.864    0.4112  -0.097   25.680  -14.552  -11.128   -9.675    0.947   33.518
  27 I7     1601366.732    0.2525  -0.096  -43.385   25.978   17.407    0.000   -4.294    0.000
  28 I7     1601366.732    0.2525  -0.096  -43.385   25.978   17.407    0.000   -4.294    0.000
  29 I8     1601361.377    0.2006  -0.048    0.630   -3.292    2.662    7.285   -4.554  -30.018
  30 I8     1601361.377    0.2006  -0.048    0.630   -3.292    2.662    7.285   -4.554  -30.018
  31 I8     1601361.377    0.2006  -0.048    0.630   -3.292    2.662   -7.285   -4.554   30.018
  32 I8     1601361.377    0.2006  -0.048    0.630   -3.292    2.662   -7.285   -4.554   30.018
  33 I5     1601365.231    0.1298  -0.090  -39.744   24.734   15.010    0.000   -9.157    0.000
  34 I4     1601366.317    0.2916  -0.097  -46.339   28.116   18.223    0.000   -5.702    0.000
  35 I6     1601366.864    0.4112  -0.097   25.680  -14.552  -11.128    9.675    0.947  -33.518
  36 I6     1601366.864    0.4112  -0.097   25.680  -14.552  -11.128   -9.675    0.947   33.518
```

```
CrI3, r²SCAN, 4×3×3 k-points, smearing of 0.03 eV
warnings on these values: symmetry_narrowed_by_mesh, gradients_without_spin_orbit, stability_check_not_made
atom site       density      spin  moment       xx       yy       zz       xy       xz       yz
   3 I1     1602960.266    0.5770  -0.074   13.690  -12.010   -1.680  -22.134   12.409   22.534
   4 I1     1602960.261    0.5727  -0.074   13.581  -11.886   -1.695   22.169   13.293  -22.013
   5 I1     1602960.266    0.5764  -0.074  -24.726   26.432   -1.706   -0.061  -25.724   -0.502
   6 I1     1602960.261    0.5727  -0.074   13.581  -11.886   -1.695   22.169   13.293  -22.013
   7 I1     1602960.266    0.5764  -0.074  -24.726   26.432   -1.706   -0.061  -25.724   -0.502
   8 I1     1602960.266    0.5770  -0.074   13.690  -12.010   -1.680  -22.134   12.409   22.534

CrI3, HSE06, 4×3×3 k-points, smearing of 0.03 eV
warnings on these values: symmetry_narrowed_by_mesh, gradients_without_spin_orbit, stability_check_not_made
atom site       density      spin  moment       xx       yy       zz       xy       xz       yz
   3 I1     1601367.875    0.4230  -0.095   14.740  -12.746   -1.994  -23.683   13.129   23.829
   4 I1     1601367.870    0.4190  -0.095   14.633  -12.626   -2.007   23.719   14.061  -23.288
   5 I1     1601367.874    0.4223  -0.095  -26.362   28.379   -2.017   -0.063  -27.205   -0.533
   6 I1     1601367.870    0.4190  -0.095   14.633  -12.626   -2.007   23.719   14.061  -23.288
   7 I1     1601367.874    0.4223  -0.095  -26.362   28.379   -2.017   -0.063  -27.205   -0.533
   8 I1     1601367.875    0.4230  -0.095   14.740  -12.746   -1.994  -23.683   13.129   23.829
```

```
LuI3, r²SCAN, 3×3×3 k-points, smearing of 0.03 eV
warnings on these values: gradients_without_spin_orbit
atom site       density       xx       yy       zz       xy       xz       yz
   1 I1     1602951.377    5.548   -4.803   -0.744   -9.214   -6.385  -11.089
   2 I1     1602951.377    5.764   -5.020   -0.744    9.089   -6.411   11.074
   3 I1     1602951.377  -10.195   10.939   -0.744    0.125   12.796    0.015
   4 I1     1602951.377    5.548   -4.803   -0.744   -9.214   -6.385  -11.089
   5 I1     1602951.377  -10.195   10.939   -0.744    0.125   12.796    0.015
   6 I1     1602951.377    5.764   -5.020   -0.744    9.089   -6.411   11.074

LuI3, HSE06, 3×3×3 k-points, smearing of 0.03 eV
warnings on these values: gradients_without_spin_orbit
atom site       density       xx       yy       zz       xy       xz       yz
   1 I1     1601359.109    5.928   -5.129   -0.800   -9.800   -6.748  -11.688
   2 I1     1601359.109    6.122   -5.323   -0.800    9.688   -6.748   11.688
   3 I1     1601359.109  -10.851   11.651   -0.800    0.112   13.496    0.000
   4 I1     1601359.109    5.928   -5.129   -0.800   -9.800   -6.748  -11.688
   5 I1     1601359.109  -10.851   11.651   -0.800    0.112   13.496    0.000
   6 I1     1601359.109    6.122   -5.323   -0.800    9.688   -6.748   11.688
```

The warning gradients_without_spin_orbit means that spin–orbit coupling, which was left out, can change the field gradients at and near heavy atoms. The warning stability_check_not_made means that the run didn't test whether a lower electronic state lies close to the one that it found. The warning symmetry_narrowed_by_mesh means that the k-mesh has less symmetry than the crystal and the electrons take the mesh's, so like atoms can differ and a gradient can gain parts that the crystal's symmetry forbids.

Where a site has several atoms, its value is their mean. Where r²SCAN gives a and HSE06 gives b, the result is (a + b)/2 ± |a − b|/2. That ± shows how much the choice of functional matters, together with the k-mesh where the two runs' meshes differ. It leaves out any error that both runs share, such as from the structure or from the atoms' vibrations.

The isomer shift between two sites of one isotope is δ = α Δρ, where Δρ is the difference between the electrons' densities at their nuclei. The factor α depends on how the nucleus's size changes when it is excited, and can have either sign. These runs don't give α, so no shift is stated in mm/s, and whether a spectrometer would resolve two sites is left open. The ratios between one element's differences in density are still those between its differences in isomer shift. A measured line also moves with the atoms' vibrations (the second-order Doppler shift), which isn't included.

Nearly all of the density at a nucleus comes from the innermost shells, which bonding hardly changes, and its total depends on the functional. So a difference is only taken within one functional, from a calculated site that serves as the element's zero. The zero for I is I1 of CrI3. There r²SCAN's total minus HSE06's is 1602960.264 − 1601367.873 = +1592.391 e/Å³.

| Phase | Site | Atoms | r²SCAN | HSE06 | Density difference Δρ (e/Å³) |
| --- | --- | --- | --- | --- | --- |
| S1 | I1 | 2 | 1602951.202 − 1602960.264 = -9.062 | 1601358.006 − 1601367.873 = -9.867 | -9.46 ± 0.40 |
| S1 | I2 | 4 | 1602960.466 − 1602960.264 = +0.202 | 1601367.295 − 1601367.873 = -0.578 | -0.19 ± 0.39 |
| S1 | I3 | 4 | 1602954.582 − 1602960.264 = -5.682 | 1601361.663 − 1601367.873 = -6.210 | -5.95 ± 0.26 |
| S1 | I4 | 2 | 1602959.337 − 1602960.264 = -0.927 | 1601366.317 − 1601367.873 = -1.556 | -1.24 ± 0.31 |
| S1 | I5 | 2 | 1602958.501 − 1602960.264 = -1.763 | 1601365.231 − 1601367.873 = -2.642 | -2.20 ± 0.44 |
| S1 | I6 | 4 | 1602959.838 − 1602960.264 = -0.426 | 1601366.864 − 1601367.873 = -1.009 | -0.72 ± 0.29 |
| S1 | I7 | 2 | 1602959.925 − 1602960.264 = -0.339 | 1601366.732 − 1601367.873 = -1.141 | -0.74 ± 0.40 |
| S1 | I8 | 4 | 1602954.687 − 1602960.264 = -5.577 | 1601361.377 − 1601367.873 = -6.496 | -6.04 ± 0.46 |
| CrI3 | I1 | 6 | 1602960.264 − 1602960.264 = +0.000 | 1601367.873 − 1601367.873 = +0.000 | 0 (by definition) |
| LuI3 | I1 | 6 | 1602951.377 − 1602960.264 = -8.887 | 1601359.109 − 1601367.873 = -8.764 | -8.83 ± 0.06 |

Among the sites of I in S1, I1 and I2 lie farthest apart in density, and so in isomer shift. Their difference is 1602951.202 − 1602960.466 = -9.264 e/Å³ in r²SCAN and 1601358.006 − 1601367.295 = -9.289 e/Å³ in HSE06, or -9.28 ± 0.01 e/Å³. Between S1 and a competing phase, the two sites of I in the table that an isomer shift would separate least are I2 of S1 and I1 of CrI3. Their difference is 1602960.466 − 1602960.264 = +0.202 e/Å³ in r²SCAN and 1601367.295 − 1601367.873 = -0.578 e/Å³ in HSE06, or -0.19 ± 0.39 e/Å³, so the runs disagree about which is the higher.

The field gradient sets the quadrupole splitting, and our DFT code's is a second program's value to set beside VASP's. Each atom's tensor above is diagonalised by itself, and the site's eigenvalues are named so that |Vzz| ≥ |Vyy| ≥ |Vxx|. The asymmetry is η = (Vxx − Vyy)/Vzz. The eigenvalues are in 10²¹ V/m².

| Phase | Site | Functional | Vxx | Vyy | Vzz | η |
| --- | --- | --- | --- | --- | --- | --- |
| S1 | I1 | r²SCAN | +7.630 | +8.596 | -16.226 | (7.630 − 8.596)/(-16.226) = 0.060 |
| S1 | I1 | HSE06 | +7.702 | +9.814 | -17.516 | (7.702 − 9.814)/(-17.516) = 0.121 |
| S1 | I2 | r²SCAN | +14.719 | +26.785 | -41.504 | (14.719 − 26.785)/(-41.504) = 0.291 |
| S1 | I2 | HSE06 | +15.328 | +28.904 | -44.232 | (15.328 − 28.904)/(-44.232) = 0.307 |
| S1 | I3 | r²SCAN | +0.397 | +28.347 | -28.744 | (0.397 − 28.347)/(-28.744) = 0.972 |
| S1 | I3 | HSE06 | +0.623 | +30.155 | -30.779 | (0.623 − 30.155)/(-30.779) = 0.959 |
| S1 | I4 | r²SCAN | +16.875 | +27.864 | -44.739 | (16.875 − 27.864)/(-44.739) = 0.246 |
| S1 | I4 | HSE06 | +18.723 | +28.116 | -46.839 | (18.723 − 28.116)/(-46.839) = 0.201 |
| S1 | I5 | r²SCAN | +14.587 | +24.323 | -38.911 | (14.587 − 24.323)/(-38.911) = 0.250 |
| S1 | I5 | HSE06 | +16.501 | +24.734 | -41.235 | (16.501 − 24.734)/(-41.235) = 0.200 |
| S1 | I6 | r²SCAN | +16.507 | +28.280 | -44.788 | (16.507 − 28.280)/(-44.788) = 0.263 |
| S1 | I6 | HSE06 | +17.001 | +30.212 | -47.214 | (17.001 − 30.212)/(-47.214) = 0.280 |
| S1 | I7 | r²SCAN | +15.607 | +25.832 | -41.439 | (15.607 − 25.832)/(-41.439) = 0.247 |
| S1 | I7 | HSE06 | +17.709 | +25.978 | -43.687 | (17.709 − 25.978)/(-43.687) = 0.189 |
| S1 | I8 | r²SCAN | -1.971 | -28.131 | +30.102 | (-1.971 − (-28.131))/30.102 = 0.869 |
| S1 | I8 | HSE06 | -1.370 | -30.662 | +32.032 | (-1.370 − (-30.662))/32.032 = 0.914 |
| CrI3 | I1 | r²SCAN | +14.953 | +26.441 | -41.395 | (14.953 − 26.441)/(-41.395) = 0.278 |
| CrI3 | I1 | HSE06 | +15.604 | +28.388 | -43.992 | (15.604 − 28.388)/(-43.992) = 0.291 |
| LuI3 | I1 | r²SCAN | +8.169 | +10.942 | -19.110 | (8.169 − 10.942)/(-19.110) = 0.145 |
| LuI3 | I1 | HSE06 | +8.574 | +11.652 | -20.227 | (8.574 − 11.652)/(-20.227) = 0.152 |

Taken together, the runs give these gradients.

| Phase | Site | Atoms | Vzz (10²¹ V/m²) | η |
| --- | --- | --- | --- | --- |
| S1 | I1 | 2 | -16.87 ± 0.64 | 0.09 ± 0.03 |
| S1 | I2 | 4 | -42.87 ± 1.36 | 0.30 ± 0.01 |
| S1 | I3 | 4 | -29.76 ± 1.02 | 0.97 ± 0.01 |
| S1 | I4 | 2 | -45.79 ± 1.05 | 0.22 ± 0.02 |
| S1 | I5 | 2 | -40.07 ± 1.16 | 0.23 ± 0.02 |
| S1 | I6 | 4 | -46.00 ± 1.21 | 0.27 ± 0.01 |
| S1 | I7 | 2 | -42.56 ± 1.12 | 0.22 ± 0.03 |
| S1 | I8 | 4 | +31.07 ± 0.96 | 0.89 ± 0.02 |
| CrI3 | I1 | 6 | -42.69 ± 1.30 | 0.28 ± 0.01 |
| LuI3 | I1 | 6 | -19.67 ± 0.56 | 0.15 ± <0.01 |

A spin density s at the nucleus makes the Fermi contact field B = (2/3) μ₀ μB s, which splits the lines magnetically while the spins are ordered. With SciPy's physical constants, 1 e/Å³ gives (2/3) × 1.25664×10⁻⁶ T m/A × 9.27401×10⁻²⁴ A m² × 10³⁰ m⁻³ = 7.769 T. No site here shows a moment of at least 0.5 μB on each atom in every run to give its field a direction, so only the size of s is used, and the field is written with no sign.

| Phase | Site | Atoms | Cell's starting spins | r²SCAN | HSE06 | Contact field (T) |
| --- | --- | --- | --- | --- | --- | --- |
| S1 | I1 | 2 | parallel | 7.769 × 0.0839 = 0.65 | 7.769 × 0.1464 = 1.14 | 0.9 ± 0.2 |
| S1 | I2 | 4 | parallel | 7.769 × 0.4359 = 3.39 | 7.769 × 0.3044 = 2.36 | 2.9 ± 0.5 |
| S1 | I3 | 4 | parallel | 7.769 × 0.1058 = 0.82 | 7.769 × 0.0102 = 0.08 | 0.4 ± 0.4 |
| S1 | I4 | 2 | parallel | 7.769 × 0.4535 = 3.52 | 7.769 × 0.2916 = 2.27 | 2.9 ± 0.6 |
| S1 | I5 | 2 | parallel | 7.769 × 0.2526 = 1.96 | 7.769 × 0.1298 = 1.01 | 1.5 ± 0.5 |
| S1 | I6 | 4 | parallel | 7.769 × 0.5374 = 4.18 | 7.769 × 0.4112 = 3.19 | 3.7 ± 0.5 |
| S1 | I7 | 2 | parallel | 7.769 × 0.3928 = 3.05 | 7.769 × 0.2525 = 1.96 | 2.5 ± 0.5 |
| S1 | I8 | 4 | parallel | 7.769 × 0.2744 = 2.13 | 7.769 × 0.2006 = 1.56 | 1.8 ± 0.3 |
| CrI3 | I1 | 6 | parallel | 7.769 × 0.5754 = 4.47 | 7.769 × 0.4214 = 3.27 | 3.9 ± 0.6 |

This is only the contact part of the hyperfine field. A measured splitting also holds the orbital and dipolar parts, which aren't included here. There is no row for LuI3, which ran without spin.

### Pictures

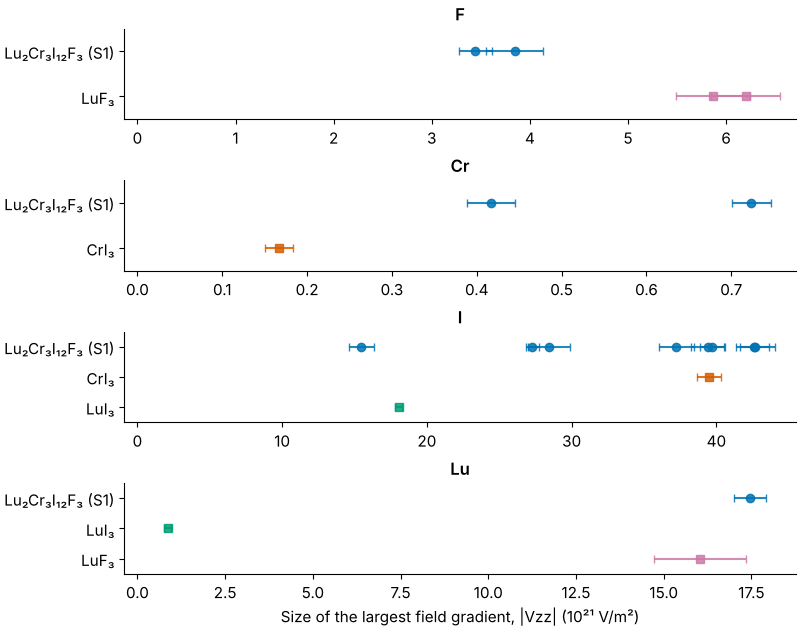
The size of the largest principal field gradient, |Vzz|, at each site of Lu2Cr3I12F3 (S1), as circles, and of its competing phases, as squares, in VASP's r²SCAN+U. A bar is the change to LAK. Each element has its own scale.


Each is the whole time from the start to the converged result. Like runs can differ several times over from one machine to another.

```
Our DFT code, r²SCAN, densities at the nuclei, Lu2Cr3I12F3 (S1), 40 atoms, 500 eV, 2×2×2 k-points: 2.2 min on 16 virtual CPU cores (Intel(R) Xeon(R) Processor)
Our DFT code, HSE06, densities at the nuclei, Lu2Cr3I12F3 (S1), 40 atoms, 500 eV, 2×1×1 k-points: 14.0 min on 16 virtual CPU cores (Intel(R) Xeon(R) Processor)
Our DFT code, r²SCAN, densities at the nuclei, CrI3, 8 atoms, 500 eV, 4×3×3 k-points: 0.25 min on 16 virtual CPU cores (Intel(R) Xeon(R) Processor @ 2.30GHz)
Our DFT code, HSE06, densities at the nuclei, CrI3, 8 atoms, 500 eV, 4×3×3 k-points: 2.0 min on 16 virtual CPU cores (Intel(R) Xeon(R) Processor)
Our DFT code, r²SCAN, densities at the nuclei, LuI3, 8 atoms, 500 eV, 3×3×3 k-points: 0.05 min on 16 virtual CPU cores (Intel(R) Xeon(R) Processor)
Our DFT code, HSE06, densities at the nuclei, LuI3, 8 atoms, 500 eV, 3×3×3 k-points: 0.78 min on 16 virtual CPU cores (Intel(R) Xeon(R) Processor @ 2.30GHz)
```

Further known sources of error: the PAW files or their frozen cores.

## Valence photoemission of Lu2Cr3I12F3, polymorph S1

An X-ray ejects a valence electron from close to a nucleus, where its orbital is much as in the free atom. So the spectrum is the density of filled states, with each element's s, p, d and f parts weighted by that atomic shell's cross-section: I(E) = Σ (σ/s) × D(E), with s the share that is explained below. The weights fall at different rates as the photons harden, so two photon energies tell the orbitals apart.

The states are from r²SCAN+U, at a cutoff of 500 eV, on the structure that r²SCAN+rVV10 relaxed, and are repeated in LAK, a meta-GGA of another design, for an error bar. Their energies are Kohn–Sham levels, which put localised bands at too small a binding energy. Spin–orbit splitting, satellites, lifetimes and the angle of emission are left out. Spectra are broadened to 0.6 eV at half height.

A cross-section is for a whole electron, while D(E) counts only the part of each state that lies inside the atoms' spheres. So each cross-section is divided by the share of the free atom's orbital that lies inside the same sphere. That is rough where the share is small, as for a cation's empty outer shells.

Nothing bound by more than 34 eV is shown.

Polymorph S1 has the space group C2/m and 40 atoms in its cell.

Spins in S1 are parallel (ferromagnetic), the lowest order found in this cell; in CrI3 are parallel (ferromagnetic), as relaxed, which need not be the lowest order. U − J is 2 eV on Cr (set by HSE06's moment), in r²SCAN and LAK alike. The orbitals' filling isn't controlled, so a shell that can be filled in several ways need not be in the lowest, or in the same one in every run.

For reference, CrI3, LuI3 and LuF3 are relaxed in the same way and put through the same calculation. They made up the lowest mixture of competing phases at 0 K in the learned potential of the structure search. DFT may favour another mixture, so a sample that split could hold other phases, with other spectra.

The cross-sections are calculated for free atoms in their ground configurations, in the Hartree–Fock–Slater model, without relativity. For each electron of a shell l they are σ = (4π²αω/3)[l R(l − 1)² + (l + 1) R(l + 1)²]/(2l + 1), with R the radial dipole integral to the continuum. Each orbital is given the cross-section of the element's outermost shell of that kind. Where the filled s or p shell beneath is in the valence too, states within 6 eV of that deep band's peak are given the deep shell's cross-section instead. A d or f part with no such shell in the valence is mostly the neighbours' tails, and gets no weight.

| Shell | Level in the free atom (eV) | Barns per electron at 1.5 keV | Barns per electron at 6 keV | Radius set for the sphere (Å) | Share inside it |
| --- | --- | --- | --- | --- | --- |
| F 2s | -35.9 | 1400 | 29.8 | 0.85 | 0.908 |
| F 2p | -17.0 | 126 | 0.679 | 0.85 | 0.846 |
| Cr 4s | -5.9 | 211 | 9.93 | 1.39 | 0.279 |
| Cr 4p | -3.2 | 46.3 | 0.737 | 1.39 | 0.0743 |
| Cr 3d | -6.5 | 173 | 0.605 | 1.39 | 0.927 |
| I 5s | -19.5 | 979 | 67.7 | 1.39 | 0.841 |
| I 5p | -10.0 | 768 | 36.1 | 1.39 | 0.669 |
| Lu 6s | -5.7 | 204 | 15.5 | 1.45 | 0.202 |
| Lu 6p | -3.1 | 86.6 | 5.57 | 1.45 | 0.0512 |
| Lu 5p | -34.9 | 2190 | 141 | 1.45 | 0.984 |
| Lu 5d | -5.3 | 940 | 26.9 | 1.45 | 0.724 |
| Lu 4f | -24.7 | 6690 | 36.2 | 1.45 | 0.999 |

### Lu2Cr3I12F3, polymorph S1

In r²SCAN+U, on a 4×3×2 mesh, the highest filled level is at 1.9351 eV. The settings and the last cycles are below, and then, as a sample of VASP's projections, those of the highest filled band of spin up at the first k-point. The atoms are 6 F, 6 Cr, 24 I, 4 Lu, in that order.

```
ENCUT = 500
ISMEAR = 0
SIGMA = 0.03
ISPIN = 2
LDAU = True
LDAUL = -1 2 -1 -1
LDAUU = 0.0 2.0 0.0 0.0
METAGGA = R2SCAN
LORBIT = 1
RWIGS = 0.85 1.39 1.39 1.45

       N       E                     dE             d eps       ncg     rms          rms(c)
DAV:  22    -0.915271752532E+03   -0.88547E-04   -0.10729E-03 14896   0.133E-01    0.670E-02
DAV:  23    -0.915271771045E+03   -0.18513E-04   -0.38268E-04 13248   0.110E-01
   1 F= -.91527177E+03 E0= -.91527177E+03  d E =-.859241E-73  mag=    18.0000

band   206 # energy    1.93390921 # occ.  1.00000000
ion      s     py     pz     px    dxy    dyz    dz2    dxz  x2-y2  fy3x2   fxyz   fyz2    fz3   fxz2   fzx2    fx3    tot
    1  0.000  0.000  0.000  0.000  0.000  0.000  0.000  0.000  0.000  0.000  0.000  0.000  0.000  0.000  0.000  0.000  0.000
    2  0.000  0.000  0.000  0.000  0.000  0.000  0.000  0.000  0.000  0.000  0.000  0.000  0.000  0.000  0.000  0.000  0.000
    3  0.000  0.000  0.000  0.000  0.000  0.000  0.000  0.000  0.000  0.000  0.000  0.000  0.000  0.000  0.000  0.000  0.000
    4  0.000  0.000  0.000  0.000  0.000  0.000  0.000  0.000  0.000  0.000  0.000  0.000  0.000  0.000  0.000  0.000  0.000
    5  0.000  0.000  0.000  0.000  0.000  0.000  0.000  0.000  0.000  0.000  0.000  0.000  0.000  0.000  0.000  0.000  0.000
    6  0.000  0.000  0.000  0.000  0.000  0.000  0.000  0.000  0.000  0.000  0.000  0.000  0.000  0.000  0.000  0.000  0.000
    7  0.000  0.000  0.000  0.000  0.002  0.000  0.000  0.004  0.000  0.000  0.000  0.000  0.000  0.000  0.000  0.000  0.007
    8  0.000  0.000  0.000  0.000  0.002  0.000  0.000  0.004  0.000  0.000  0.000  0.000  0.000  0.000  0.000  0.000  0.007
    9  0.000  0.000  0.001  0.000  0.006  0.000  0.000  0.000  0.000  0.000  0.000  0.000  0.000  0.000  0.001  0.000  0.008
   10  0.000  0.000  0.001  0.000  0.006  0.000  0.000  0.000  0.000  0.000  0.000  0.000  0.000  0.000  0.001  0.000  0.008
   11  0.000  0.000  0.000  0.000  0.002  0.000  0.000  0.004  0.000  0.000  0.000  0.000  0.000  0.000  0.000  0.000  0.007
   12  0.000  0.000  0.000  0.000  0.002  0.000  0.000  0.004  0.000  0.000  0.000  0.000  0.000  0.000  0.000  0.000  0.007
   13  0.000  0.001  0.000  0.000  0.000  0.000  0.000  0.000  0.000  0.000  0.000  0.000  0.000  0.000  0.000  0.000  0.001
   14  0.000  0.014  0.021  0.000  0.000  0.000  0.000  0.000  0.000  0.000  0.000  0.000  0.000  0.000  0.000  0.000  0.035
   15  0.000  0.000  0.000  0.000  0.000  0.000  0.000  0.000  0.000  0.000  0.000  0.000  0.000  0.000  0.000  0.000  0.000
   16  0.000  0.014  0.021  0.000  0.000  0.000  0.000  0.000  0.000  0.000  0.000  0.000  0.000  0.000  0.000  0.000  0.035
   17  0.000  0.000  0.000  0.000  0.000  0.000  0.000  0.000  0.000  0.000  0.000  0.000  0.000  0.000  0.000  0.000  0.000
   18  0.000  0.001  0.000  0.000  0.000  0.000  0.000  0.000  0.000  0.000  0.000  0.000  0.000  0.000  0.000  0.000  0.001
   19  0.000  0.000  0.000  0.000  0.000  0.000  0.000  0.000  0.000  0.000  0.000  0.000  0.000  0.000  0.000  0.000  0.000
   20  0.000  0.014  0.021  0.000  0.000  0.000  0.000  0.000  0.000  0.000  0.000  0.000  0.000  0.000  0.000  0.000  0.035
   21  0.000  0.000  0.000  0.000  0.000  0.000  0.000  0.000  0.000  0.000  0.000  0.000  0.000  0.000  0.000  0.000  0.000
   22  0.000  0.014  0.021  0.000  0.000  0.000  0.000  0.000  0.000  0.000  0.000  0.000  0.000  0.000  0.000  0.000  0.035
   23  0.000  0.014  0.000  0.000  0.000  0.000  0.000  0.000  0.000  0.000  0.000  0.000  0.000  0.000  0.000  0.000  0.014
   24  0.000  0.002  0.000  0.000  0.000  0.000  0.000  0.000  0.000  0.000  0.000  0.000  0.000  0.000  0.000  0.000  0.002
   25  0.000  0.021  0.067  0.001  0.000  0.000  0.000  0.000  0.000  0.000  0.000  0.000  0.000  0.000  0.000  0.000  0.089
   26  0.000  0.021  0.067  0.001  0.000  0.000  0.000  0.000  0.000  0.000  0.000  0.000  0.000  0.000  0.000  0.000  0.089
   27  0.000  0.015  0.000  0.000  0.000  0.000  0.000  0.000  0.000  0.000  0.000  0.000  0.000  0.000  0.000  0.000  0.016
   28  0.000  0.015  0.000  0.000  0.000  0.000  0.000  0.000  0.000  0.000  0.000  0.000  0.000  0.000  0.000  0.000  0.016
   29  0.000  0.001  0.019  0.001  0.000  0.000  0.000  0.000  0.000  0.000  0.000  0.000  0.000  0.000  0.000  0.000  0.020
   30  0.000  0.001  0.019  0.001  0.000  0.000  0.000  0.000  0.000  0.000  0.000  0.000  0.000  0.000  0.000  0.000  0.020
   31  0.000  0.001  0.019  0.001  0.000  0.000  0.000  0.000  0.000  0.000  0.000  0.000  0.000  0.000  0.000  0.000  0.020
   32  0.000  0.001  0.019  0.001  0.000  0.000  0.000  0.000  0.000  0.000  0.000  0.000  0.000  0.000  0.000  0.000  0.020
   33  0.000  0.002  0.000  0.000  0.000  0.000  0.000  0.000  0.000  0.000  0.000  0.000  0.000  0.000  0.000  0.000  0.002
   34  0.000  0.014  0.000  0.000  0.000  0.000  0.000  0.000  0.000  0.000  0.000  0.000  0.000  0.000  0.000  0.000  0.014
   35  0.000  0.021  0.067  0.001  0.000  0.000  0.000  0.000  0.000  0.000  0.000  0.000  0.000  0.000  0.000  0.000  0.089
   36  0.000  0.021  0.067  0.001  0.000  0.000  0.000  0.000  0.000  0.000  0.000  0.000  0.000  0.000  0.000  0.000  0.089
   37  0.000  0.000  0.000  0.000  0.000  0.000  0.000  0.000  0.000  0.000  0.000  0.000  0.000  0.000  0.000  0.000  0.001
   38  0.000  0.000  0.000  0.000  0.000  0.000  0.000  0.000  0.000  0.000  0.000  0.000  0.000  0.000  0.000  0.000  0.001
   39  0.000  0.000  0.000  0.000  0.000  0.000  0.000  0.000  0.000  0.000  0.000  0.000  0.000  0.000  0.000  0.000  0.001
   40  0.000  0.000  0.000  0.000  0.000  0.000  0.000  0.000  0.000  0.000  0.000  0.000  0.000  0.000  0.000  0.000  0.001
tot    0.000  0.204  0.431  0.009  0.019  0.001  0.000  0.017  0.001  0.000  0.000  0.000  0.000  0.000  0.003  0.000  0.686
```

In LAK+U, on a 4×3×2 mesh, the highest filled level is at 2.0844 eV. The settings and the last cycles are below, and then, as a sample of VASP's projections, those of the highest filled band of spin up at the first k-point. The atoms are 6 F, 6 Cr, 24 I, 4 Lu, in that order.

```
ENCUT = 500
ISMEAR = 0
SIGMA = 0.03
ISPIN = 2
LDAU = True
LDAUL = -1 2 -1 -1
LDAUU = 0.0 2.0 0.0 0.0
METAGGA = LAK
LORBIT = 1
RWIGS = 0.85 1.39 1.39 1.45

       N       E                     dE             d eps       ncg     rms          rms(c)
DAV:  22     0.947694843019E+03    0.68717E-04   -0.56541E-04 16400   0.103E-01    0.443E-02
DAV:  23     0.947694841917E+03   -0.11024E-05   -0.12663E-04 13432   0.834E-02
   1 F= 0.94769484E+03 E0= 0.94769484E+03  d E =-.591829E-25  mag=    18.0000

band   206 # energy    2.08332699 # occ.  1.00000000
ion      s     py     pz     px    dxy    dyz    dz2    dxz  x2-y2  fy3x2   fxyz   fyz2    fz3   fxz2   fzx2    fx3    tot
    1  0.000  0.000  0.000  0.000  0.000  0.000  0.000  0.000  0.000  0.000  0.000  0.000  0.000  0.000  0.000  0.000  0.000
    2  0.000  0.000  0.000  0.000  0.000  0.000  0.000  0.000  0.000  0.000  0.000  0.000  0.000  0.000  0.000  0.000  0.000
    3  0.000  0.000  0.000  0.000  0.000  0.000  0.000  0.000  0.000  0.000  0.000  0.000  0.000  0.000  0.000  0.000  0.000
    4  0.000  0.000  0.000  0.000  0.000  0.000  0.000  0.000  0.000  0.000  0.000  0.000  0.000  0.000  0.000  0.000  0.000
    5  0.000  0.000  0.000  0.000  0.000  0.000  0.000  0.000  0.000  0.000  0.000  0.000  0.000  0.000  0.000  0.000  0.000
    6  0.000  0.000  0.000  0.000  0.000  0.000  0.000  0.000  0.000  0.000  0.000  0.000  0.000  0.000  0.000  0.000  0.000
    7  0.000  0.000  0.000  0.000  0.001  0.000  0.000  0.003  0.000  0.000  0.000  0.000  0.000  0.000  0.000  0.000  0.006
    8  0.000  0.000  0.000  0.000  0.001  0.000  0.000  0.003  0.000  0.000  0.000  0.000  0.000  0.000  0.000  0.000  0.006
    9  0.000  0.000  0.001  0.000  0.005  0.000  0.000  0.000  0.000  0.000  0.000  0.000  0.000  0.000  0.001  0.000  0.007
   10  0.000  0.000  0.001  0.000  0.005  0.000  0.000  0.000  0.000  0.000  0.000  0.000  0.000  0.000  0.001  0.000  0.007
   11  0.000  0.000  0.000  0.000  0.001  0.000  0.000  0.003  0.000  0.000  0.000  0.000  0.000  0.000  0.000  0.000  0.006
   12  0.000  0.000  0.000  0.000  0.001  0.000  0.000  0.003  0.000  0.000  0.000  0.000  0.000  0.000  0.000  0.000  0.006
   13  0.000  0.001  0.000  0.000  0.000  0.000  0.000  0.000  0.000  0.000  0.000  0.000  0.000  0.000  0.000  0.000  0.001
   14  0.000  0.014  0.022  0.000  0.000  0.000  0.000  0.000  0.000  0.000  0.000  0.000  0.000  0.000  0.000  0.000  0.036
   15  0.000  0.000  0.000  0.000  0.000  0.000  0.000  0.000  0.000  0.000  0.000  0.000  0.000  0.000  0.000  0.000  0.000
   16  0.000  0.014  0.022  0.000  0.000  0.000  0.000  0.000  0.000  0.000  0.000  0.000  0.000  0.000  0.000  0.000  0.036
   17  0.000  0.000  0.000  0.000  0.000  0.000  0.000  0.000  0.000  0.000  0.000  0.000  0.000  0.000  0.000  0.000  0.000
   18  0.000  0.001  0.000  0.000  0.000  0.000  0.000  0.000  0.000  0.000  0.000  0.000  0.000  0.000  0.000  0.000  0.001
   19  0.000  0.000  0.000  0.000  0.000  0.000  0.000  0.000  0.000  0.000  0.000  0.000  0.000  0.000  0.000  0.000  0.000
   20  0.000  0.014  0.022  0.000  0.000  0.000  0.000  0.000  0.000  0.000  0.000  0.000  0.000  0.000  0.000  0.000  0.036
   21  0.000  0.000  0.000  0.000  0.000  0.000  0.000  0.000  0.000  0.000  0.000  0.000  0.000  0.000  0.000  0.000  0.000
   22  0.000  0.014  0.022  0.000  0.000  0.000  0.000  0.000  0.000  0.000  0.000  0.000  0.000  0.000  0.000  0.000  0.036
   23  0.000  0.014  0.000  0.000  0.000  0.000  0.000  0.000  0.000  0.000  0.000  0.000  0.000  0.000  0.000  0.000  0.014
   24  0.000  0.002  0.000  0.000  0.000  0.000  0.000  0.000  0.000  0.000  0.000  0.000  0.000  0.000  0.000  0.000  0.002
   25  0.000  0.020  0.065  0.001  0.000  0.000  0.000  0.000  0.000  0.000  0.000  0.000  0.000  0.000  0.000  0.000  0.087
   26  0.000  0.020  0.065  0.001  0.000  0.000  0.000  0.000  0.000  0.000  0.000  0.000  0.000  0.000  0.000  0.000  0.087
   27  0.000  0.016  0.000  0.000  0.000  0.000  0.000  0.000  0.000  0.000  0.000  0.000  0.000  0.000  0.000  0.000  0.016
   28  0.000  0.016  0.000  0.000  0.000  0.000  0.000  0.000  0.000  0.000  0.000  0.000  0.000  0.000  0.000  0.000  0.016
   29  0.000  0.001  0.020  0.001  0.000  0.000  0.000  0.000  0.000  0.000  0.000  0.000  0.000  0.000  0.000  0.000  0.021
   30  0.000  0.001  0.020  0.001  0.000  0.000  0.000  0.000  0.000  0.000  0.000  0.000  0.000  0.000  0.000  0.000  0.021
   31  0.000  0.001  0.020  0.001  0.000  0.000  0.000  0.000  0.000  0.000  0.000  0.000  0.000  0.000  0.000  0.000  0.021
   32  0.000  0.001  0.020  0.001  0.000  0.000  0.000  0.000  0.000  0.000  0.000  0.000  0.000  0.000  0.000  0.000  0.021
   33  0.000  0.002  0.000  0.000  0.000  0.000  0.000  0.000  0.000  0.000  0.000  0.000  0.000  0.000  0.000  0.000  0.002
   34  0.000  0.014  0.000  0.000  0.000  0.000  0.000  0.000  0.000  0.000  0.000  0.000  0.000  0.000  0.000  0.000  0.014
   35  0.000  0.020  0.065  0.001  0.000  0.000  0.000  0.000  0.000  0.000  0.000  0.000  0.000  0.000  0.000  0.000  0.087
   36  0.000  0.020  0.065  0.001  0.000  0.000  0.000  0.000  0.000  0.000  0.000  0.000  0.000  0.000  0.000  0.000  0.087
   37  0.000  0.000  0.000  0.000  0.000  0.000  0.000  0.000  0.000  0.000  0.000  0.000  0.000  0.000  0.000  0.000  0.001
   38  0.000  0.000  0.000  0.000  0.000  0.000  0.000  0.000  0.000  0.000  0.000  0.000  0.000  0.000  0.000  0.000  0.001
   39  0.000  0.000  0.000  0.000  0.000  0.000  0.000  0.000  0.000  0.000  0.000  0.000  0.000  0.000  0.000  0.000  0.001
   40  0.000  0.000  0.000  0.000  0.000  0.000  0.000  0.000  0.000  0.000  0.000  0.000  0.000  0.000  0.000  0.000  0.001
tot    0.000  0.203  0.431  0.009  0.015  0.001  0.000  0.014  0.001  0.000  0.000  0.000  0.000  0.000  0.003  0.000  0.679
```

The filled states of r²SCAN+U, per eV and atom, summed from VASP's projections with a Gaussian of standard deviation 0.15 eV, and the two spectra in barns per eV and atom, are below. Rows with next to no filled states are left out.

| Binding energy (eV) | F s | F p | Cr s | Cr p | Cr d | I s | I p | Lu s | Lu p | Lu d | Lu f | At 1.5 keV | At 6 keV |
| --- | --- | --- | --- | --- | --- | --- | --- | --- | --- | --- | --- | --- | --- |
| -0.2 | 0.000 | 0.000 | 0.000 | 0.000 | 0.000 | 0.000 | 0.006 | 0.000 | 0.000 | 0.000 | 0.000 | 35.3 | 1.63 |
| 0.0 | 0.000 | 0.000 | 0.000 | 0.001 | 0.003 | 0.000 | 0.052 | 0.000 | 0.000 | 0.000 | 0.000 | 120 | 5.52 |
| 0.2 | 0.000 | 0.000 | 0.000 | 0.003 | 0.012 | 0.000 | 0.210 | 0.000 | 0.000 | 0.001 | 0.000 | 280 | 12.9 |
| 0.4 | 0.000 | 0.001 | 0.000 | 0.005 | 0.027 | 0.001 | 0.430 | 0.000 | 0.000 | 0.002 | 0.000 | 479 | 22 |
| 0.6 | 0.000 | 0.001 | 0.000 | 0.007 | 0.042 | 0.002 | 0.579 | 0.000 | 0.001 | 0.004 | 0.001 | 639 | 29.3 |
| 0.8 | 0.000 | 0.002 | 0.001 | 0.008 | 0.057 | 0.003 | 0.640 | 0.000 | 0.001 | 0.006 | 0.001 | 714 | 32.6 |
| 1.0 | 0.000 | 0.002 | 0.001 | 0.008 | 0.062 | 0.004 | 0.581 | 0.000 | 0.001 | 0.005 | 0.002 | 718 | 32.5 |
| 1.2 | 0.000 | 0.003 | 0.001 | 0.011 | 0.069 | 0.004 | 0.543 | 0.000 | 0.002 | 0.005 | 0.002 | 717 | 32.1 |
| 1.4 | 0.000 | 0.005 | 0.001 | 0.013 | 0.102 | 0.005 | 0.598 | 0.001 | 0.004 | 0.007 | 0.004 | 739 | 32.7 |
| 1.6 | 0.000 | 0.006 | 0.001 | 0.014 | 0.146 | 0.005 | 0.604 | 0.001 | 0.004 | 0.008 | 0.004 | 742 | 32.4 |
| 1.8 | 0.000 | 0.006 | 0.001 | 0.013 | 0.176 | 0.005 | 0.524 | 0.001 | 0.004 | 0.008 | 0.004 | 709 | 30.6 |
| 2.0 | 0.000 | 0.006 | 0.002 | 0.013 | 0.229 | 0.005 | 0.498 | 0.001 | 0.003 | 0.008 | 0.003 | 668 | 28.5 |
| 2.2 | 0.000 | 0.007 | 0.003 | 0.011 | 0.264 | 0.006 | 0.467 | 0.003 | 0.002 | 0.011 | 0.003 | 629 | 26.5 |
| 2.4 | 0.000 | 0.008 | 0.004 | 0.008 | 0.284 | 0.006 | 0.408 | 0.004 | 0.002 | 0.012 | 0.003 | 587 | 24.4 |
| 2.6 | 0.000 | 0.008 | 0.005 | 0.009 | 0.309 | 0.005 | 0.375 | 0.003 | 0.002 | 0.009 | 0.003 | 551 | 22.7 |
| 2.8 | 0.000 | 0.007 | 0.005 | 0.012 | 0.246 | 0.006 | 0.367 | 0.003 | 0.002 | 0.007 | 0.003 | 533 | 22 |
| 3.0 | 0.000 | 0.007 | 0.005 | 0.016 | 0.172 | 0.007 | 0.382 | 0.003 | 0.002 | 0.006 | 0.004 | 528 | 22 |
| 3.2 | 0.000 | 0.007 | 0.004 | 0.020 | 0.150 | 0.007 | 0.375 | 0.003 | 0.002 | 0.005 | 0.004 | 528 | 21.7 |
| 3.4 | 0.000 | 0.006 | 0.005 | 0.023 | 0.185 | 0.007 | 0.366 | 0.002 | 0.001 | 0.004 | 0.005 | 554 | 20.7 |
| 3.6 | 0.000 | 0.010 | 0.010 | 0.019 | 0.180 | 0.008 | 0.313 | 0.001 | 0.001 | 0.002 | 0.013 | 738 | 19.3 |
| 3.8 | 0.000 | 0.050 | 0.018 | 0.008 | 0.124 | 0.008 | 0.209 | 0.001 | 0.001 | 0.002 | 0.085 | 1470 | 20.3 |
| 4.0 | 0.000 | 0.113 | 0.026 | 0.002 | 0.059 | 0.009 | 0.157 | 0.001 | 0.002 | 0.003 | 0.287 | 3570 | 29.4 |
| 4.2 | 0.000 | 0.138 | 0.031 | 0.000 | 0.031 | 0.009 | 0.148 | 0.001 | 0.003 | 0.006 | 0.886 | 7590 | 49.7 |
| 4.4 | 0.000 | 0.116 | 0.027 | 0.000 | 0.020 | 0.006 | 0.113 | 0.002 | 0.002 | 0.007 | 2.269 | 11400 | 68.7 |
| 4.6 | 0.000 | 0.047 | 0.018 | 0.000 | 0.012 | 0.003 | 0.068 | 0.001 | 0.001 | 0.003 | 2.228 | 10900 | 63.3 |
| 4.8 | 0.000 | 0.081 | 0.005 | 0.000 | 0.003 | 0.001 | 0.018 | 0.000 | 0.000 | 0.002 | 0.557 | 6380 | 36.6 |
| 5.0 | 0.000 | 0.230 | 0.000 | 0.000 | 0.000 | 0.000 | 0.002 | 0.000 | 0.000 | 0.006 | 0.177 | 2600 | 15 |
| 5.2 | 0.000 | 0.257 | 0.000 | 0.000 | 0.000 | 0.000 | 0.002 | 0.000 | 0.001 | 0.006 | 0.117 | 1130 | 6.75 |
| 5.4 | 0.000 | 0.371 | 0.000 | 0.000 | 0.000 | 0.000 | 0.003 | 0.000 | 0.004 | 0.010 | 0.089 | 742 | 4.96 |
| 5.6 | 0.001 | 0.409 | 0.000 | 0.000 | 0.000 | 0.001 | 0.003 | 0.001 | 0.008 | 0.016 | 0.077 | 618 | 4.78 |
| 5.8 | 0.001 | 0.326 | 0.000 | 0.000 | 0.000 | 0.000 | 0.002 | 0.003 | 0.011 | 0.015 | 0.067 | 530 | 4.69 |
| 6.0 | 0.001 | 0.342 | 0.000 | 0.000 | 0.000 | 0.001 | 0.001 | 0.007 | 0.009 | 0.024 | 0.051 | 420 | 4.2 |
| 6.2 | 0.002 | 0.267 | 0.000 | 0.000 | 0.000 | 0.000 | 0.001 | 0.006 | 0.005 | 0.022 | 0.028 | 283 | 3.18 |
| 6.4 | 0.001 | 0.121 | 0.000 | 0.000 | 0.000 | 0.000 | 0.000 | 0.004 | 0.002 | 0.012 | 0.008 | 166 | 2.17 |
| 6.6 | 0.000 | 0.177 | 0.000 | 0.000 | 0.000 | 0.000 | 0.000 | 0.008 | 0.002 | 0.020 | 0.009 | 103 | 1.56 |
| 6.8 | 0.000 | 0.080 | 0.000 | 0.000 | 0.000 | 0.000 | 0.000 | 0.004 | 0.001 | 0.009 | 0.004 | 59.3 | 0.965 |
| 11.4 | 0.000 | 0.000 | 0.000 | 0.000 | 0.000 | 0.002 | 0.000 | 0.000 | 0.000 | 0.000 | 0.000 | 59.8 | 4.11 |
| 11.6 | 0.000 | 0.000 | 0.000 | 0.000 | 0.001 | 0.058 | 0.000 | 0.000 | 0.000 | 0.000 | 0.000 | 260 | 17.8 |
| 11.8 | 0.000 | 0.000 | 0.000 | 0.002 | 0.006 | 0.498 | 0.001 | 0.000 | 0.001 | 0.001 | 0.000 | 673 | 46.2 |
| 12.0 | 0.000 | 0.000 | 0.001 | 0.007 | 0.012 | 1.204 | 0.002 | 0.001 | 0.002 | 0.002 | 0.000 | 1080 | 74.2 |
| 12.2 | 0.000 | 0.000 | 0.001 | 0.011 | 0.007 | 1.187 | 0.003 | 0.001 | 0.002 | 0.001 | 0.000 | 1130 | 77.6 |
| 12.4 | 0.000 | 0.000 | 0.003 | 0.007 | 0.002 | 0.654 | 0.002 | 0.001 | 0.001 | 0.001 | 0.000 | 830 | 57 |
| 12.6 | 0.000 | 0.000 | 0.005 | 0.003 | 0.000 | 0.305 | 0.002 | 0.000 | 0.000 | 0.000 | 0.000 | 498 | 34.1 |
| 12.8 | 0.000 | 0.000 | 0.007 | 0.001 | 0.000 | 0.230 | 0.002 | 0.000 | 0.000 | 0.000 | 0.000 | 305 | 20.9 |
| 13.0 | 0.000 | 0.000 | 0.007 | 0.001 | 0.000 | 0.176 | 0.002 | 0.000 | 0.000 | 0.000 | 0.000 | 196 | 13.4 |
| 13.2 | 0.000 | 0.000 | 0.003 | 0.000 | 0.000 | 0.070 | 0.001 | 0.000 | 0.000 | 0.000 | 0.000 | 105 | 7.2 |
| 13.4 | 0.000 | 0.000 | 0.000 | 0.000 | 0.000 | 0.009 | 0.000 | 0.000 | 0.000 | 0.000 | 0.000 | 39.1 | 2.67 |
| 23.6 | 0.000 | 0.000 | 0.000 | 0.000 | 0.000 | 0.000 | 0.000 | 0.000 | 0.000 | 0.000 | 0.000 | 28.9 | 0.992 |
| 23.8 | 0.017 | 0.000 | 0.000 | 0.000 | 0.000 | 0.000 | 0.000 | 0.000 | 0.005 | 0.000 | 0.000 | 114 | 3.87 |
| 24.0 | 0.120 | 0.000 | 0.000 | 0.000 | 0.000 | 0.000 | 0.000 | 0.000 | 0.038 | 0.001 | 0.001 | 265 | 8.88 |
| 24.2 | 0.221 | 0.000 | 0.000 | 0.000 | 0.000 | 0.000 | 0.000 | 0.001 | 0.063 | 0.001 | 0.001 | 388 | 12.7 |
| 24.4 | 0.222 | 0.000 | 0.000 | 0.000 | 0.000 | 0.000 | 0.000 | 0.001 | 0.049 | 0.002 | 0.001 | 392 | 12.4 |
| 24.6 | 0.120 | 0.000 | 0.000 | 0.000 | 0.000 | 0.000 | 0.000 | 0.000 | 0.021 | 0.002 | 0.001 | 324 | 9.69 |
| 24.8 | 0.155 | 0.000 | 0.000 | 0.000 | 0.000 | 0.000 | 0.000 | 0.001 | 0.018 | 0.003 | 0.001 | 281 | 7.92 |
| 25.0 | 0.175 | 0.000 | 0.000 | 0.000 | 0.000 | 0.000 | 0.000 | 0.001 | 0.020 | 0.003 | 0.001 | 228 | 6.23 |
| 25.2 | 0.036 | 0.000 | 0.000 | 0.000 | 0.000 | 0.000 | 0.000 | 0.000 | 0.004 | 0.001 | 0.000 | 123 | 3.34 |
| 25.4 | 0.001 | 0.000 | 0.000 | 0.000 | 0.000 | 0.000 | 0.000 | 0.000 | 0.000 | 0.000 | 0.000 | 37.6 | 1.02 |
| 27.2 | 0.000 | 0.000 | 0.000 | 0.000 | 0.000 | 0.000 | 0.000 | 0.000 | 0.030 | 0.000 | 0.000 | 343 | 22.1 |
| 27.4 | 0.001 | 0.001 | 0.000 | 0.000 | 0.000 | 0.000 | 0.000 | 0.000 | 0.359 | 0.000 | 0.000 | 886 | 56.9 |
| 27.6 | 0.009 | 0.002 | 0.000 | 0.000 | 0.000 | 0.000 | 0.000 | 0.000 | 0.880 | 0.000 | 0.000 | 1330 | 84.8 |
| 27.8 | 0.023 | 0.001 | 0.000 | 0.000 | 0.000 | 0.000 | 0.000 | 0.000 | 0.584 | 0.000 | 0.000 | 1240 | 78.9 |
| 28.0 | 0.033 | 0.001 | 0.000 | 0.000 | 0.000 | 0.000 | 0.000 | 0.000 | 0.283 | 0.000 | 0.000 | 888 | 55.1 |
| 28.2 | 0.045 | 0.001 | 0.000 | 0.000 | 0.000 | 0.000 | 0.000 | 0.000 | 0.245 | 0.000 | 0.000 | 631 | 38.1 |
| 28.4 | 0.045 | 0.001 | 0.000 | 0.000 | 0.000 | 0.000 | 0.000 | 0.000 | 0.209 | 0.000 | 0.000 | 444 | 26.3 |
| 28.6 | 0.014 | 0.000 | 0.000 | 0.000 | 0.000 | 0.000 | 0.000 | 0.000 | 0.065 | 0.000 | 0.000 | 236 | 13.9 |
| 28.8 | 0.001 | 0.000 | 0.000 | 0.000 | 0.000 | 0.000 | 0.000 | 0.000 | 0.004 | 0.000 | 0.000 | 79.6 | 4.67 |

The peaks at 1.5 keV are below. A peak's place in LAK is the energy that has the same share of the electrons above it.

| Phase | Binding energy (eV) | In LAK (eV) | Height (b/eV per atom) | Made of |
| --- | --- | --- | --- | --- |
| S1 | 1.5 ± <0.1 | 1.5 | 746 | I p 89% |
| S1 | 4.5 ± 0.1 | 4.6 | 11900 | Lu f 99% |
| S1 | 12.1 ± <0.1 | 12.1 | 1160 | I s 99% |
| S1 | 24.3 ± 0.5 | 24.8 | 406 | F s 72%, Lu p 26% |
| S1 | 27.7 ± 0.1 | 27.6 | 1350 | Lu p 98% |

### CrI3, a competing phase

In r²SCAN+U, on a 5×5×4 mesh, the highest filled level is at 3.1723 eV. The settings and the last cycles are below, and then, as a sample of VASP's projections, those of the highest filled band of spin up at the first k-point. The atoms are 2 Cr, 6 I, in that order.

```
ENCUT = 500
ISMEAR = 0
SIGMA = 0.03
ISPIN = 2
LDAU = True
LDAUL = 2 -1
LDAUU = 2.0 0.0
METAGGA = R2SCAN
LORBIT = 1
RWIGS = 1.39 1.39

       N       E                     dE             d eps       ncg     rms          rms(c)
DAV:  16    -0.183911719113E+03    0.91213E-05   -0.63490E-05  8340   0.170E-01    0.320E-02
DAV:  17    -0.183911721888E+03   -0.27751E-05   -0.64905E-05  8524   0.720E-02
   1 F= -.18391172E+03 E0= -.18391172E+03  d E =-.951270E-18  mag=     6.0000

band    38 # energy    3.17230618 # occ.  1.00000000
ion      s     py     pz     px    dxy    dyz    dz2    dxz  x2-y2  fy3x2   fxyz   fyz2    fz3   fxz2   fzx2    fx3    tot
    1 -0.000  0.006  0.000  0.003  0.000  0.004  0.000  0.002  0.002  0.000  0.002  0.000  0.000  0.000  0.001  0.000  0.022
    2  0.000  0.006  0.000  0.003  0.000  0.004  0.000  0.002  0.002  0.000  0.002  0.000  0.000  0.000  0.001  0.000  0.022
    3  0.000  0.067  0.000  0.028  0.000  0.000  0.000  0.000  0.000  0.000  0.000  0.000  0.000  0.000  0.000  0.000  0.096
    4  0.000  0.086  0.000  0.043  0.000  0.000  0.000  0.000  0.000  0.000  0.000  0.000  0.000  0.000  0.000  0.000  0.128
    5  0.000  0.059  0.000  0.047  0.000  0.000  0.000  0.000  0.000  0.000  0.000  0.000  0.000  0.000  0.000  0.000  0.106
    6  0.000  0.086  0.000  0.043  0.000  0.000  0.000  0.000  0.000  0.000  0.000  0.000  0.000  0.000  0.000  0.000  0.128
    7  0.000  0.059  0.000  0.047  0.000  0.000  0.000  0.000  0.000  0.000  0.000  0.000  0.000  0.000  0.000  0.000  0.106
    8  0.000  0.067  0.000  0.028  0.000  0.000  0.000  0.000  0.000  0.000  0.000  0.000  0.000  0.000  0.000  0.000  0.096
tot    0.000  0.434  0.000  0.242  0.002  0.009  0.000  0.005  0.004  0.000  0.005  0.001  0.000  0.000  0.003  0.000  0.704
```

In LAK+U, on a 5×5×4 mesh, the highest filled level is at 3.3872 eV. The settings and the last cycles are below, and then, as a sample of VASP's projections, those of the highest filled band of spin up at the first k-point. The atoms are 2 Cr, 6 I, in that order.

```
ENCUT = 500
ISMEAR = 0
SIGMA = 0.03
ISPIN = 2
LDAU = True
LDAUL = 2 -1
LDAUU = 2.0 0.0
METAGGA = LAK
LORBIT = 1
RWIGS = 1.39 1.39

       N       E                     dE             d eps       ncg     rms          rms(c)
DAV:  17     0.194175600513E+03   -0.20762E-04   -0.15556E-04 12204   0.188E-01    0.484E-02
DAV:  18     0.194175595168E+03   -0.53450E-05   -0.74274E-06  5500   0.378E-02
   1 F= 0.19417560E+03 E0= 0.19417560E+03  d E =-.117721E-16  mag=     6.0000

band    38 # energy    3.38717360 # occ.  1.00000000
ion      s     py     pz     px    dxy    dyz    dz2    dxz  x2-y2  fy3x2   fxyz   fyz2    fz3   fxz2   fzx2    fx3    tot
    1  0.000  0.000  0.000  0.010  0.002  0.005  0.000  0.000  0.000  0.000  0.000  0.000  0.000  0.001  0.004  0.000  0.021
    2  0.000  0.000  0.000  0.010  0.002  0.005  0.000  0.000  0.000  0.000  0.000  0.000  0.000  0.001  0.004  0.000  0.021
    3  0.000  0.000  0.000  0.098  0.000  0.000  0.000  0.000  0.000  0.000  0.000  0.000  0.000  0.000  0.000  0.000  0.099
    4  0.000  0.003  0.000  0.099  0.000  0.000  0.000  0.000  0.000  0.000  0.000  0.000  0.000  0.000  0.000  0.000  0.102
    5  0.000  0.001  0.000  0.126  0.000  0.000  0.000  0.000  0.000  0.000  0.000  0.000  0.000  0.000  0.000  0.000  0.127
    6  0.000  0.003  0.000  0.099  0.000  0.000  0.000  0.000  0.000  0.000  0.000  0.000  0.000  0.000  0.000  0.000  0.102
    7  0.000  0.001  0.000  0.126  0.000  0.000  0.000  0.000  0.000  0.000  0.000  0.000  0.000  0.000  0.000  0.000  0.127
    8  0.000  0.000  0.000  0.098  0.000  0.000  0.000  0.000  0.000  0.000  0.000  0.000  0.000  0.000  0.000  0.000  0.099
tot    0.000  0.007  0.001  0.665  0.003  0.010  0.000  0.001  0.001  0.000  0.000  0.000  0.000  0.001  0.007  0.000  0.699
```

The filled states of r²SCAN+U, per eV and atom, summed from VASP's projections with a Gaussian of standard deviation 0.15 eV, and the two spectra in barns per eV and atom, are below. Rows with next to no filled states are left out.

| Binding energy (eV) | Cr s | Cr p | Cr d | Cr f | I s | I p | I d | At 1.5 keV | At 6 keV |
| --- | --- | --- | --- | --- | --- | --- | --- | --- | --- |
| -0.2 | 0.000 | 0.000 | 0.001 | 0.000 | 0.000 | 0.014 | 0.000 | 80.5 | 3.72 |
| 0.0 | 0.000 | 0.003 | 0.009 | 0.001 | 0.000 | 0.140 | 0.000 | 240 | 11.1 |
| 0.2 | 0.000 | 0.007 | 0.034 | 0.003 | 0.001 | 0.437 | 0.001 | 473 | 21.9 |
| 0.4 | 0.000 | 0.009 | 0.054 | 0.004 | 0.002 | 0.621 | 0.002 | 690 | 31.9 |
| 0.6 | 0.001 | 0.010 | 0.084 | 0.004 | 0.004 | 0.748 | 0.004 | 824 | 38 |
| 0.8 | 0.002 | 0.011 | 0.101 | 0.003 | 0.006 | 0.789 | 0.004 | 842 | 38.7 |
| 1.0 | 0.002 | 0.012 | 0.084 | 0.003 | 0.005 | 0.595 | 0.003 | 781 | 35.7 |
| 1.2 | 0.001 | 0.017 | 0.112 | 0.003 | 0.005 | 0.577 | 0.004 | 748 | 33.9 |
| 1.4 | 0.001 | 0.024 | 0.178 | 0.003 | 0.006 | 0.646 | 0.004 | 768 | 34.4 |
| 1.6 | 0.001 | 0.026 | 0.213 | 0.003 | 0.006 | 0.639 | 0.004 | 786 | 34.8 |
| 1.8 | 0.002 | 0.025 | 0.265 | 0.003 | 0.006 | 0.608 | 0.005 | 787 | 34.3 |
| 2.0 | 0.003 | 0.024 | 0.382 | 0.002 | 0.006 | 0.635 | 0.006 | 769 | 32.9 |
| 2.2 | 0.003 | 0.017 | 0.444 | 0.001 | 0.006 | 0.530 | 0.005 | 714 | 29.7 |
| 2.4 | 0.007 | 0.014 | 0.517 | 0.001 | 0.006 | 0.432 | 0.006 | 653 | 26.5 |
| 2.6 | 0.013 | 0.016 | 0.587 | 0.001 | 0.007 | 0.432 | 0.007 | 616 | 24.7 |
| 2.8 | 0.012 | 0.018 | 0.448 | 0.001 | 0.007 | 0.405 | 0.006 | 589 | 24 |
| 3.0 | 0.008 | 0.023 | 0.298 | 0.001 | 0.008 | 0.416 | 0.005 | 573 | 24 |
| 3.2 | 0.005 | 0.027 | 0.207 | 0.000 | 0.008 | 0.424 | 0.005 | 583 | 25 |
| 3.4 | 0.008 | 0.033 | 0.252 | 0.000 | 0.010 | 0.477 | 0.006 | 609 | 26.4 |
| 3.6 | 0.018 | 0.032 | 0.252 | 0.000 | 0.014 | 0.496 | 0.005 | 595 | 25.9 |
| 3.8 | 0.026 | 0.019 | 0.195 | 0.000 | 0.015 | 0.376 | 0.004 | 510 | 22.5 |
| 4.0 | 0.037 | 0.006 | 0.109 | 0.000 | 0.014 | 0.255 | 0.003 | 404 | 18.2 |
| 4.2 | 0.049 | 0.001 | 0.050 | 0.000 | 0.013 | 0.233 | 0.003 | 323 | 14.8 |
| 4.4 | 0.046 | 0.000 | 0.035 | 0.000 | 0.009 | 0.183 | 0.002 | 249 | 11.6 |
| 4.6 | 0.034 | 0.000 | 0.026 | 0.000 | 0.005 | 0.115 | 0.002 | 162 | 7.54 |
| 4.8 | 0.010 | 0.000 | 0.007 | 0.000 | 0.001 | 0.032 | 0.001 | 77.2 | 3.59 |
| 5.0 | 0.001 | 0.000 | 0.000 | 0.000 | 0.000 | 0.002 | 0.000 | 24.1 | 1.12 |
| 11.4 | 0.000 | 0.000 | 0.000 | 0.000 | 0.001 | 0.000 | 0.000 | 59 | 4.06 |
| 11.6 | 0.000 | 0.000 | 0.001 | 0.000 | 0.051 | 0.000 | 0.000 | 272 | 18.7 |
| 11.8 | 0.000 | 0.003 | 0.010 | 0.000 | 0.503 | 0.001 | 0.000 | 746 | 51.3 |
| 12.0 | 0.001 | 0.011 | 0.020 | 0.001 | 1.390 | 0.003 | 0.000 | 1260 | 86.8 |
| 12.2 | 0.003 | 0.018 | 0.013 | 0.002 | 1.485 | 0.004 | 0.000 | 1380 | 95 |
| 12.4 | 0.005 | 0.012 | 0.003 | 0.001 | 0.857 | 0.004 | 0.000 | 1060 | 72.9 |
| 12.6 | 0.008 | 0.005 | 0.001 | 0.000 | 0.424 | 0.003 | 0.000 | 673 | 46.1 |
| 12.8 | 0.012 | 0.002 | 0.000 | 0.000 | 0.340 | 0.003 | 0.000 | 442 | 30.2 |
| 13.0 | 0.011 | 0.001 | 0.000 | 0.000 | 0.282 | 0.003 | 0.000 | 306 | 20.9 |
| 13.2 | 0.005 | 0.000 | 0.000 | 0.000 | 0.129 | 0.001 | 0.000 | 176 | 12.1 |
| 13.4 | 0.001 | 0.000 | 0.000 | 0.000 | 0.024 | 0.000 | 0.000 | 71.4 | 4.88 |
| 13.6 | 0.000 | 0.000 | 0.000 | 0.000 | 0.001 | 0.000 | 0.000 | 18.6 | 1.27 |

The peaks at 1.5 keV are below. A peak's place in LAK is the energy that has the same share of the electrons above it.

| Phase | Binding energy (eV) | In LAK (eV) | Height (b/eV per atom) | Made of |
| --- | --- | --- | --- | --- |
| CrI3 | 0.7 ± <0.1 | 0.7 | 848 | I p 97% |
| CrI3 | 12.1 ± <0.1 | 12.1 | 1390 | I s 99% |

### LuI3, a competing phase

In r²SCAN, on a 5×5×4 mesh, the highest filled level is at 1.2749 eV. The settings and the last cycles are below, and then, as a sample of VASP's projections, those of the highest filled band at the first k-point. The atoms are 6 I, 2 Lu, in that order.

```
ENCUT = 500
ISMEAR = 0
SIGMA = 0.03
METAGGA = R2SCAN
LORBIT = 1
RWIGS = 1.39 1.45

       N       E                     dE             d eps       ncg     rms          rms(c)
DAV:   7    -0.235950873779E+03   -0.44915E-04   -0.28739E-05  4600   0.733E-02    0.116E-02
DAV:   8    -0.235950866833E+03    0.69456E-05   -0.84081E-06  3168   0.173E-02
   1 F= -.23595087E+03 E0= -.23595087E+03  d E =-.123804E-52

band    46 # energy    1.27489356 # occ.  2.00000000
ion      s     py     pz     px    dxy    dyz    dz2    dxz  x2-y2  fy3x2   fxyz   fyz2    fz3   fxz2   fzx2    fx3    tot
    1  0.000  0.001  0.106  0.000  0.000  0.000  0.000  0.000  0.000  0.000  0.000  0.000  0.000  0.000  0.000  0.000  0.107
    2  0.000  0.000  0.106  0.000  0.000  0.000  0.000  0.000  0.000  0.000  0.000  0.000  0.000  0.000  0.000  0.000  0.107
    3  0.000  0.000  0.106  0.001  0.000  0.000  0.000  0.000  0.000  0.000  0.000  0.000  0.000  0.000  0.000  0.000  0.107
    4  0.000  0.001  0.106  0.000  0.000  0.000  0.000  0.000  0.000  0.000  0.000  0.000  0.000  0.000  0.000  0.000  0.107
    5  0.000  0.000  0.106  0.001  0.000  0.000  0.000  0.000  0.000  0.000  0.000  0.000  0.000  0.000  0.000  0.000  0.107
    6  0.000  0.000  0.106  0.000  0.000  0.000  0.000  0.000  0.000  0.000  0.000  0.000  0.000  0.000  0.000  0.000  0.107
    7  0.000  0.000  0.002  0.000  0.000  0.000  0.000  0.000  0.000  0.000  0.000  0.000  0.003  0.000  0.000  0.004  0.009
    8  0.000  0.000  0.002  0.000  0.000  0.000  0.000  0.000  0.000  0.000  0.000  0.000  0.003  0.000  0.000  0.004  0.009
tot    0.001  0.002  0.643  0.002  0.000  0.000  0.000  0.000  0.000  0.000  0.000  0.000  0.006  0.000  0.000  0.008  0.663
```

In LAK, on a 5×5×4 mesh, the highest filled level is at 1.4323 eV. The settings and the last cycles are below, and then, as a sample of VASP's projections, those of the highest filled band at the first k-point. The atoms are 6 I, 2 Lu, in that order.

```
ENCUT = 500
ISMEAR = 0
SIGMA = 0.03
METAGGA = LAK
LORBIT = 1
RWIGS = 1.39 1.45

       N       E                     dE             d eps       ncg     rms          rms(c)
DAV:   9     0.298268905397E+03    0.26472E-04   -0.37794E-06  3104   0.107E-02    0.458E-03
DAV:  10     0.298268911593E+03    0.61965E-05   -0.96411E-07  3096   0.624E-03
   1 F= 0.29826891E+03 E0= 0.29826891E+03  d E =-.168246E-28

band    46 # energy    1.43226575 # occ.  2.00000000
ion      s     py     pz     px    dxy    dyz    dz2    dxz  x2-y2  fy3x2   fxyz   fyz2    fz3   fxz2   fzx2    fx3    tot
    1  0.000  0.001  0.105  0.000  0.000  0.000  0.000  0.000  0.000  0.000  0.000  0.000  0.000  0.000  0.000  0.000  0.106
    2  0.000  0.001  0.105  0.000  0.000  0.000  0.000  0.000  0.000  0.000  0.000  0.000  0.000  0.000  0.000  0.000  0.106
    3  0.000  0.000  0.105  0.001  0.000  0.000  0.000  0.000  0.000  0.000  0.000  0.000  0.000  0.000  0.000  0.000  0.106
    4  0.000  0.001  0.105  0.000  0.000  0.000  0.000  0.000  0.000  0.000  0.000  0.000  0.000  0.000  0.000  0.000  0.106
    5  0.000  0.000  0.105  0.001  0.000  0.000  0.000  0.000  0.000  0.000  0.000  0.000  0.000  0.000  0.000  0.000  0.106
    6  0.000  0.001  0.105  0.000  0.000  0.000  0.000  0.000  0.000  0.000  0.000  0.000  0.000  0.000  0.000  0.000  0.106
    7  0.000  0.000  0.002  0.000  0.000  0.000  0.000  0.000  0.000  0.000  0.000  0.000  0.003  0.000  0.000  0.004  0.009
    8  0.000  0.000  0.002  0.000  0.000  0.000  0.000  0.000  0.000  0.000  0.000  0.000  0.003  0.000  0.000  0.004  0.009
tot    0.001  0.002  0.637  0.002  0.000  0.000  0.000  0.000  0.000  0.000  0.000  0.000  0.006  0.000  0.000  0.008  0.657
```

The filled states of r²SCAN, per eV and atom, summed from VASP's projections with a Gaussian of standard deviation 0.15 eV, and the two spectra in barns per eV and atom, are below. Rows with next to no filled states are left out.

| Binding energy (eV) | I s | I p | I d | Lu s | Lu p | Lu d | Lu f | At 1.5 keV | At 6 keV |
| --- | --- | --- | --- | --- | --- | --- | --- | --- | --- |
| -0.2 | 0.000 | 0.019 | 0.000 | 0.000 | 0.000 | 0.000 | 0.000 | 123 | 5.37 |
| 0.0 | 0.000 | 0.187 | 0.000 | 0.000 | 0.001 | 0.002 | 0.003 | 378 | 16.6 |
| 0.2 | 0.001 | 0.641 | 0.001 | 0.000 | 0.004 | 0.010 | 0.009 | 759 | 33.5 |
| 0.4 | 0.003 | 1.001 | 0.003 | 0.001 | 0.007 | 0.020 | 0.011 | 1060 | 47.2 |
| 0.6 | 0.004 | 0.964 | 0.003 | 0.002 | 0.008 | 0.023 | 0.010 | 1150 | 51.2 |
| 0.8 | 0.004 | 0.814 | 0.003 | 0.001 | 0.011 | 0.027 | 0.010 | 1110 | 49 |
| 1.0 | 0.005 | 0.790 | 0.003 | 0.001 | 0.014 | 0.033 | 0.010 | 1070 | 47.3 |
| 1.2 | 0.007 | 0.781 | 0.003 | 0.002 | 0.015 | 0.047 | 0.011 | 1100 | 48.2 |
| 1.4 | 0.008 | 0.846 | 0.004 | 0.003 | 0.014 | 0.078 | 0.010 | 1160 | 50.8 |
| 1.6 | 0.007 | 0.905 | 0.006 | 0.003 | 0.014 | 0.115 | 0.008 | 1200 | 52.4 |
| 1.8 | 0.007 | 0.865 | 0.006 | 0.002 | 0.017 | 0.112 | 0.006 | 1120 | 49.5 |
| 2.0 | 0.006 | 0.648 | 0.004 | 0.003 | 0.017 | 0.066 | 0.005 | 974 | 43.3 |
| 2.2 | 0.005 | 0.579 | 0.003 | 0.002 | 0.018 | 0.046 | 0.005 | 870 | 39 |
| 2.4 | 0.005 | 0.682 | 0.003 | 0.002 | 0.021 | 0.051 | 0.005 | 803 | 36.3 |
| 2.6 | 0.005 | 0.522 | 0.002 | 0.004 | 0.017 | 0.034 | 0.003 | 662 | 30.2 |
| 2.8 | 0.010 | 0.259 | 0.001 | 0.017 | 0.006 | 0.011 | 0.003 | 497 | 23.1 |
| 3.0 | 0.016 | 0.262 | 0.002 | 0.036 | 0.001 | 0.007 | 0.004 | 427 | 20.2 |
| 3.2 | 0.014 | 0.334 | 0.003 | 0.050 | 0.000 | 0.009 | 0.005 | 399 | 18.9 |
| 3.4 | 0.007 | 0.233 | 0.002 | 0.036 | 0.000 | 0.006 | 0.003 | 300 | 13.9 |
| 3.6 | 0.001 | 0.043 | 0.000 | 0.006 | 0.000 | 0.001 | 0.001 | 288 | 7.4 |
| 3.8 | 0.000 | 0.002 | 0.000 | 0.000 | 0.000 | 0.000 | 0.001 | 1530 | 9.94 |
| 4.0 | 0.000 | 0.000 | 0.000 | 0.000 | 0.000 | 0.000 | 0.116 | 7960 | 43.5 |
| 4.2 | 0.000 | 0.005 | 0.000 | 0.000 | 0.000 | 0.000 | 2.456 | 22900 | 125 |
| 4.4 | 0.001 | 0.021 | 0.000 | 0.000 | 0.000 | 0.000 | 8.809 | 35800 | 194 |
| 4.6 | 0.001 | 0.014 | 0.000 | 0.000 | 0.000 | 0.000 | 5.377 | 30100 | 164 |
| 4.8 | 0.000 | 0.002 | 0.000 | 0.000 | 0.000 | 0.000 | 0.559 | 13700 | 74.5 |
| 5.0 | 0.000 | 0.000 | 0.000 | 0.000 | 0.000 | 0.000 | 0.010 | 3370 | 18.3 |
| 11.0 | 0.002 | 0.000 | 0.000 | 0.000 | 0.000 | 0.000 | 0.000 | 122 | 8.32 |
| 11.2 | 0.107 | 0.000 | 0.000 | 0.000 | 0.001 | 0.001 | 0.000 | 522 | 35.7 |
| 11.4 | 1.067 | 0.002 | 0.000 | 0.000 | 0.007 | 0.008 | 0.001 | 1260 | 85.9 |
| 11.6 | 2.210 | 0.005 | 0.000 | 0.002 | 0.014 | 0.015 | 0.003 | 1740 | 119 |
| 11.8 | 1.271 | 0.003 | 0.000 | 0.005 | 0.008 | 0.006 | 0.002 | 1480 | 101 |
| 12.0 | 0.540 | 0.002 | 0.000 | 0.006 | 0.002 | 0.001 | 0.000 | 856 | 58.7 |
| 12.2 | 0.255 | 0.001 | 0.000 | 0.004 | 0.001 | 0.000 | 0.000 | 393 | 27.1 |
| 12.4 | 0.053 | 0.000 | 0.000 | 0.001 | 0.000 | 0.000 | 0.000 | 146 | 10.1 |
| 26.8 | 0.000 | 0.000 | 0.000 | 0.000 | 0.008 | 0.000 | 0.000 | 583 | 37.6 |
| 27.0 | 0.000 | 0.000 | 0.000 | 0.000 | 0.350 | 0.000 | 0.000 | 2180 | 141 |
| 27.2 | 0.001 | 0.001 | 0.000 | 0.000 | 2.642 | 0.000 | 0.000 | 4400 | 284 |
| 27.4 | 0.002 | 0.001 | 0.000 | 0.000 | 3.401 | 0.000 | 0.000 | 4800 | 310 |
| 27.6 | 0.000 | 0.000 | 0.000 | 0.000 | 0.746 | 0.000 | 0.000 | 2830 | 183 |
| 27.8 | 0.000 | 0.000 | 0.000 | 0.000 | 0.028 | 0.000 | 0.000 | 904 | 58.3 |

The peaks at 1.5 keV are below. A peak's place in LAK is the energy that has the same share of the electrons above it.

| Phase | Binding energy (eV) | In LAK (eV) | Height (b/eV per atom) | Made of |
| --- | --- | --- | --- | --- |
| LuI3 | 0.6 ± <0.1 | 0.6 | 1150 | I p 90% |
| LuI3 | 1.6 ± <0.1 | 1.6 | 1200 | I p 82%, Lu d 11% |
| LuI3 | 4.4 ± 0.1 | 4.5 | 35800 | Lu f 100% |
| LuI3 | 11.6 ± <0.1 | 11.6 | 1740 | I s 97% |
| LuI3 | 27.3 ± 0.1 | 27.2 | 4960 | Lu p 100% |

### LuF3, a competing phase

In r²SCAN, on a 6×5×4 mesh, the highest filled level is at -0.5499 eV. The settings and the last cycles are below, and then, as a sample of VASP's projections, those of the highest filled band at the first k-point. The atoms are 12 F, 4 Lu, in that order.

```
ENCUT = 500
ISMEAR = 0
SIGMA = 0.03
METAGGA = R2SCAN
LORBIT = 1
RWIGS = 0.85 1.45

       N       E                     dE             d eps       ncg     rms          rms(c)
DAV:   9    -0.259723491448E+03   -0.12975E-03   -0.18962E-04 10352   0.774E-02    0.879E-03
DAV:  10    -0.259723498164E+03   -0.67157E-05   -0.48976E-06  5400   0.335E-02
   1 F= -.25972350E+03 E0= -.25972350E+03  d E =-.536965E-37

band    92 # energy   -0.54989577 # occ.  2.00000000
ion      s     py     pz     px    dxy    dyz    dz2    dxz  x2-y2  fy3x2   fxyz   fyz2    fz3   fxz2   fzx2    fx3    tot
    1  0.000  0.001  0.029  0.001  0.000  0.000  0.000  0.000  0.000  0.000  0.000  0.000  0.000  0.000  0.000  0.000  0.031
    2  0.000  0.001  0.029  0.001  0.000  0.000  0.000  0.000  0.000  0.000  0.000  0.000  0.000  0.000  0.000  0.000  0.031
    3  0.000  0.001  0.029  0.001  0.000  0.000  0.000  0.000  0.000  0.000  0.000  0.000  0.000  0.000  0.000  0.000  0.031
    4  0.000  0.001  0.029  0.001  0.000  0.000  0.000  0.000  0.000  0.000  0.000  0.000  0.000  0.000  0.000  0.000  0.031
    5  0.000  0.003  0.000  0.000  0.000  0.000  0.000  0.000  0.000  0.000  0.000  0.000  0.000  0.000  0.000  0.000  0.003
    6  0.000  0.003  0.000  0.000  0.000  0.000  0.000  0.000  0.000  0.000  0.000  0.000  0.000  0.000  0.000  0.000  0.003
    7  0.000  0.003  0.000  0.000  0.000  0.000  0.000  0.000  0.000  0.000  0.000  0.000  0.000  0.000  0.000  0.000  0.003
    8  0.000  0.003  0.000  0.000  0.000  0.000  0.000  0.000  0.000  0.000  0.000  0.000  0.000  0.000  0.000  0.000  0.003
    9  0.000  0.001  0.029  0.001  0.000  0.000  0.000  0.000  0.000  0.000  0.000  0.000  0.000  0.000  0.000  0.000  0.031
   10  0.000  0.001  0.029  0.001  0.000  0.000  0.000  0.000  0.000  0.000  0.000  0.000  0.000  0.000  0.000  0.000  0.031
   11  0.000  0.001  0.029  0.001  0.000  0.000  0.000  0.000  0.000  0.000  0.000  0.000  0.000  0.000  0.000  0.000  0.031
   12  0.000  0.001  0.029  0.001  0.000  0.000  0.000  0.000  0.000  0.000  0.000  0.000  0.000  0.000  0.000  0.000  0.031
   13  0.000  0.000  0.000  0.000  0.000  0.001  0.000  0.000  0.000  0.075  0.082  0.014  0.000  0.000  0.000  0.000  0.173
   14  0.000  0.000  0.000  0.000  0.000  0.001  0.000  0.000  0.000  0.075  0.082  0.014  0.000  0.000  0.000  0.000  0.173
   15  0.000  0.000  0.000  0.000  0.000  0.001  0.000  0.000  0.000  0.075  0.082  0.014  0.000  0.000  0.000  0.000  0.173
   16  0.000  0.000  0.000  0.000  0.000  0.001  0.000  0.000  0.000  0.075  0.082  0.014  0.000  0.000  0.000  0.000  0.173
tot    0.000  0.022  0.231  0.011  0.001  0.004  0.000  0.000  0.000  0.298  0.330  0.057  0.000  0.000  0.000  0.000  0.954
```

In LAK, on a 6×5×4 mesh, the highest filled level is at -0.5511 eV. The settings and the last cycles are below, and then, as a sample of VASP's projections, those of the highest filled band at the first k-point. The atoms are 12 F, 4 Lu, in that order.

```
ENCUT = 500
ISMEAR = 0
SIGMA = 0.03
METAGGA = LAK
LORBIT = 1
RWIGS = 0.85 1.45

       N       E                     dE             d eps       ncg     rms          rms(c)
DAV:  12     0.128697325051E+03   -0.43950E-04   -0.19381E-05  5136   0.612E-02    0.262E-02
DAV:  13     0.128697330752E+03    0.57006E-05   -0.64901E-06  5048   0.178E-01
   1 F= 0.12869733E+03 E0= 0.12869733E+03  d E =-.301363E-19

band    92 # energy   -0.55108809 # occ.  2.00000000
ion      s     py     pz     px    dxy    dyz    dz2    dxz  x2-y2  fy3x2   fxyz   fyz2    fz3   fxz2   fzx2    fx3    tot
    1  0.000  0.001  0.031  0.001  0.000  0.000  0.000  0.000  0.000  0.000  0.000  0.000  0.000  0.000  0.000  0.000  0.034
    2  0.000  0.001  0.031  0.001  0.000  0.000  0.000  0.000  0.000  0.000  0.000  0.000  0.000  0.000  0.000  0.000  0.034
    3  0.000  0.001  0.031  0.001  0.000  0.000  0.000  0.000  0.000  0.000  0.000  0.000  0.000  0.000  0.000  0.000  0.034
    4  0.000  0.001  0.031  0.001  0.000  0.000  0.000  0.000  0.000  0.000  0.000  0.000  0.000  0.000  0.000  0.000  0.034
    5  0.000  0.003  0.000  0.000  0.000  0.000  0.000  0.000  0.000  0.000  0.000  0.000  0.000  0.000  0.000  0.000  0.003
    6  0.000  0.003  0.000  0.000  0.000  0.000  0.000  0.000  0.000  0.000  0.000  0.000  0.000  0.000  0.000  0.000  0.003
    7  0.000  0.003  0.000  0.000  0.000  0.000  0.000  0.000  0.000  0.000  0.000  0.000  0.000  0.000  0.000  0.000  0.003
    8  0.000  0.003  0.000  0.000  0.000  0.000  0.000  0.000  0.000  0.000  0.000  0.000  0.000  0.000  0.000  0.000  0.003
    9  0.000  0.001  0.031  0.001  0.000  0.000  0.000  0.000  0.000  0.000  0.000  0.000  0.000  0.000  0.000  0.000  0.034
   10  0.000  0.001  0.031  0.001  0.000  0.000  0.000  0.000  0.000  0.000  0.000  0.000  0.000  0.000  0.000  0.000  0.034
   11  0.000  0.001  0.031  0.001  0.000  0.000  0.000  0.000  0.000  0.000  0.000  0.000  0.000  0.000  0.000  0.000  0.034
   12  0.000  0.001  0.031  0.001  0.000  0.000  0.000  0.000  0.000  0.000  0.000  0.000  0.000  0.000  0.000  0.000  0.034
   13  0.000  0.000  0.000  0.000  0.000  0.001  0.000  0.000  0.000  0.072  0.080  0.014  0.000  0.000  0.000  0.000  0.167
   14  0.000  0.000  0.000  0.000  0.000  0.001  0.000  0.000  0.000  0.072  0.080  0.014  0.000  0.000  0.000  0.000  0.167
   15  0.000  0.000  0.000  0.000  0.000  0.001  0.000  0.000  0.000  0.072  0.080  0.014  0.000  0.000  0.000  0.000  0.167
   16  0.000  0.000  0.000  0.000  0.000  0.001  0.000  0.000  0.000  0.072  0.080  0.014  0.000  0.000  0.000  0.000  0.167
tot    0.000  0.021  0.249  0.012  0.001  0.004  0.000  0.000  0.000  0.289  0.318  0.055  0.000  0.000  0.000  0.000  0.949
```

The filled states of r²SCAN, per eV and atom, summed from VASP's projections with a Gaussian of standard deviation 0.15 eV, and the two spectra in barns per eV and atom, are below. Rows with next to no filled states are left out.

| Binding energy (eV) | F s | F p | Lu s | Lu p | Lu d | Lu f | At 1.5 keV | At 6 keV |
| --- | --- | --- | --- | --- | --- | --- | --- | --- |
| -0.4 | 0.000 | 0.001 | 0.000 | 0.000 | 0.000 | 0.004 | 941 | 5.14 |
| -0.2 | 0.000 | 0.049 | 0.000 | 0.000 | 0.001 | 0.140 | 4520 | 24.7 |
| 0.0 | 0.000 | 0.388 | 0.000 | 0.002 | 0.009 | 1.340 | 13400 | 73.2 |
| 0.2 | 0.001 | 0.838 | 0.001 | 0.005 | 0.020 | 4.379 | 25000 | 136 |
| 0.4 | 0.002 | 0.739 | 0.001 | 0.005 | 0.016 | 6.194 | 29100 | 158 |
| 0.6 | 0.001 | 0.592 | 0.001 | 0.002 | 0.006 | 3.099 | 21200 | 115 |
| 0.8 | 0.001 | 0.690 | 0.001 | 0.003 | 0.005 | 0.672 | 10100 | 55.3 |
| 1.0 | 0.001 | 0.830 | 0.001 | 0.005 | 0.008 | 0.313 | 3950 | 22.3 |
| 1.2 | 0.001 | 0.816 | 0.001 | 0.007 | 0.010 | 0.234 | 2040 | 12.2 |
| 1.4 | 0.001 | 0.798 | 0.001 | 0.009 | 0.013 | 0.193 | 1580 | 10.1 |
| 1.6 | 0.002 | 0.921 | 0.002 | 0.012 | 0.022 | 0.190 | 1460 | 10.1 |
| 1.8 | 0.002 | 1.062 | 0.002 | 0.017 | 0.037 | 0.179 | 1400 | 10.5 |
| 2.0 | 0.001 | 1.103 | 0.003 | 0.020 | 0.048 | 0.160 | 1290 | 10.4 |
| 2.2 | 0.002 | 1.059 | 0.005 | 0.019 | 0.051 | 0.134 | 1110 | 9.61 |
| 2.4 | 0.002 | 0.930 | 0.006 | 0.017 | 0.047 | 0.094 | 872 | 8.17 |
| 2.6 | 0.002 | 0.707 | 0.006 | 0.014 | 0.035 | 0.058 | 652 | 6.77 |
| 2.8 | 0.003 | 0.696 | 0.006 | 0.018 | 0.032 | 0.045 | 513 | 5.98 |
| 3.0 | 0.002 | 0.681 | 0.005 | 0.019 | 0.033 | 0.038 | 433 | 5.66 |
| 3.2 | 0.002 | 0.619 | 0.006 | 0.017 | 0.037 | 0.026 | 378 | 5.55 |
| 3.4 | 0.002 | 0.685 | 0.009 | 0.017 | 0.049 | 0.021 | 341 | 5.61 |
| 3.6 | 0.002 | 0.679 | 0.013 | 0.015 | 0.055 | 0.015 | 305 | 5.56 |
| 3.8 | 0.002 | 0.579 | 0.017 | 0.012 | 0.050 | 0.011 | 253 | 5.04 |
| 4.0 | 0.002 | 0.409 | 0.020 | 0.007 | 0.033 | 0.007 | 186 | 4.02 |
| 4.2 | 0.001 | 0.263 | 0.018 | 0.003 | 0.018 | 0.004 | 118 | 2.72 |
| 4.4 | 0.000 | 0.107 | 0.008 | 0.001 | 0.007 | 0.001 | 59.6 | 1.45 |
| 20.2 | 0.010 | 0.000 | 0.000 | 0.004 | 0.000 | 0.000 | 183 | 6.7 |
| 20.4 | 0.145 | 0.000 | 0.000 | 0.059 | 0.000 | 0.000 | 575 | 20.8 |
| 20.6 | 0.537 | 0.000 | 0.000 | 0.204 | 0.002 | 0.001 | 1150 | 40.3 |
| 20.8 | 0.809 | 0.000 | 0.001 | 0.251 | 0.004 | 0.002 | 1590 | 53.4 |
| 21.0 | 0.854 | 0.000 | 0.001 | 0.195 | 0.006 | 0.003 | 1740 | 54.9 |
| 21.2 | 0.902 | 0.000 | 0.002 | 0.141 | 0.009 | 0.004 | 1690 | 49.8 |
| 21.4 | 0.902 | 0.000 | 0.002 | 0.101 | 0.010 | 0.004 | 1500 | 41.7 |
| 21.6 | 0.647 | 0.000 | 0.003 | 0.062 | 0.007 | 0.003 | 1140 | 30.7 |
| 21.8 | 0.363 | 0.000 | 0.003 | 0.038 | 0.003 | 0.001 | 709 | 19.1 |
| 22.0 | 0.126 | 0.000 | 0.002 | 0.019 | 0.001 | 0.000 | 351 | 9.67 |
| 22.2 | 0.039 | 0.000 | 0.001 | 0.007 | 0.000 | 0.000 | 140 | 3.99 |
| 23.2 | 0.000 | 0.000 | 0.000 | 0.006 | 0.000 | 0.000 | 254 | 16.2 |
| 23.4 | 0.003 | 0.001 | 0.000 | 0.174 | 0.000 | 0.000 | 920 | 58.4 |
| 23.6 | 0.029 | 0.005 | 0.000 | 1.001 | 0.000 | 0.000 | 1960 | 124 |
| 23.8 | 0.077 | 0.007 | 0.000 | 1.488 | 0.000 | 0.000 | 2600 | 163 |
| 24.0 | 0.107 | 0.004 | 0.000 | 1.005 | 0.000 | 0.000 | 2460 | 152 |
| 24.2 | 0.139 | 0.003 | 0.001 | 0.745 | 0.000 | 0.000 | 2060 | 124 |
| 24.4 | 0.174 | 0.002 | 0.001 | 0.683 | 0.000 | 0.000 | 1790 | 105 |
| 24.6 | 0.198 | 0.002 | 0.000 | 0.663 | 0.000 | 0.000 | 1460 | 83.8 |
| 24.8 | 0.098 | 0.001 | 0.000 | 0.310 | 0.000 | 0.000 | 898 | 51.3 |
| 25.0 | 0.012 | 0.000 | 0.000 | 0.038 | 0.000 | 0.000 | 359 | 20.4 |
| 25.2 | 0.000 | 0.000 | 0.000 | 0.001 | 0.000 | 0.000 | 85.8 | 4.87 |

The peaks at 1.5 keV are below. A peak's place in LAK is the energy that has the same share of the electrons above it.

| Phase | Binding energy (eV) | In LAK (eV) | Height (b/eV per atom) | Made of |
| --- | --- | --- | --- | --- |
| LuF3 | 0.4 ± <0.1 | 0.4 | 29100 | Lu f 100% |
| LuF3 | 21.0 ± 0.4 | 21.4 | 1740 | F s 74%, Lu p 24% |
| LuF3 | 23.9 ± 0.1 | 23.8 | 2610 | Lu p 95% |

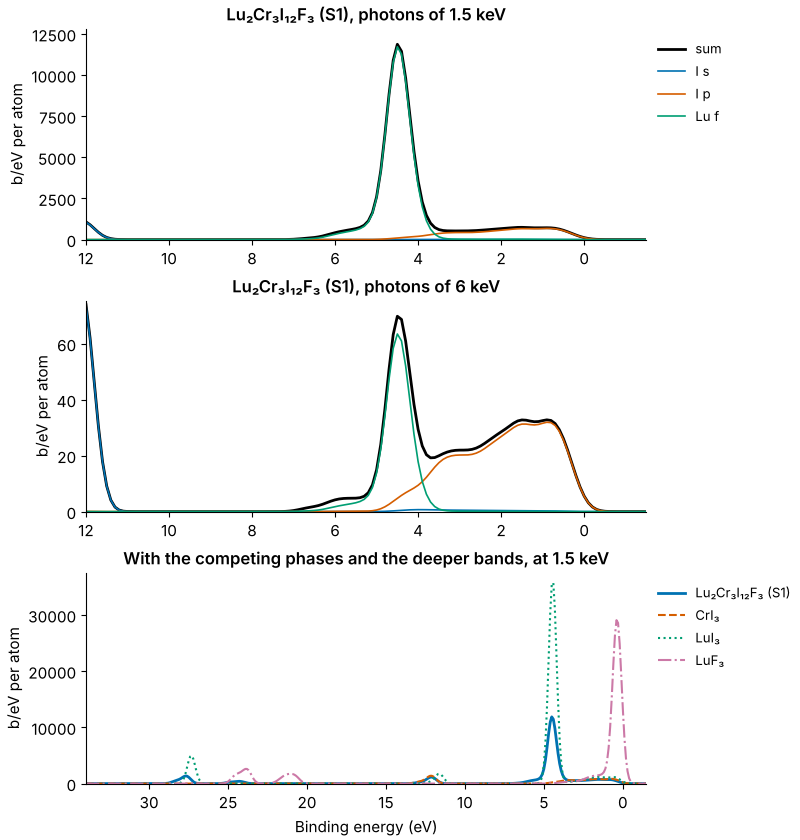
The valence photoemission of Lu2Cr3I12F3 (S1) in r²SCAN+U without spin–orbit coupling, by orbital at two photon energies, and beside its competing phases. Each crystal's energies are counted from its own valence top, or Fermi level if it has no gap, and lines are drawn 0.6 eV wide. The first two panels are scaled to the upper band, so a deeper peak may run off them.


Each is the whole time from the start to the converged result. Like runs can differ several times over from one machine to another.

```
```

## X-ray absorption at the K edges of Lu2Cr3I12F3, polymorph S1

At a K edge an X-ray lifts a 1s electron into the empty states that have p character at the same atom. The edge's place follows the atom's charge, and its shape the neighbours' arrangement, so it is a fingerprint of the site that needs no long-range order. An electron-loss spectrum at small angles has the same shape.

The hole pulls those states down, so it is put in. For each absorbing site a supercell is converged in r²SCAN+U at a cutoff of 450 eV, with the atoms held and one electron taken from that atom's 1s shell. With that density held, many more bands are found on a mesh at least as fine, and VASP sums the dipole transitions into the imaginary permittivity ε₂. It prints that multiplied by the factor CH_AMPLIFICATION, and the cross-section is σ = ωε₂V/c, with V the supercell's volume.

A transition's energy is the cost of making the hole, plus the empty level's own energy, which in a metal is counted from the Fermi level. That holds a constant of the absorber's PAW file, so only differences between crystals have meaning. The absorbing atom can have a fuller PAW file than the others, with its hole or without, so one supercell's energy and count of electrons can differ from one absorbing element to the next. The holes are made on sites that are picked to differ in the ground state's core levels and in neighbours, and each stands for the sites that are most like it in both. Quadrupole transitions, spin–orbit coupling, vibrations, multiplets and the hole's lifetime are left out.

Polymorph S1 has the space group C2/m and 40 atoms in its cell.

Spins in S1 are parallel (ferromagnetic), the lowest order found in this cell; in CrI3 are parallel (ferromagnetic), as relaxed, which need not be the lowest order. U − J is 2 eV on Cr (set by HSE06's moment), in r²SCAN and LAK alike. The orbitals' filling isn't controlled, so a shell that can be filled in several ways need not be in the lowest, or in the same one in every run.

For reference, CrI3, LuI3 and LuF3 are relaxed in the same way and put through the same calculation. They made up the lowest mixture of competing phases at 0 K in the learned potential of the structure search. DFT may favour another mixture, so a sample that split could hold other phases, with other spectra.

### Lu2Cr3I12F3, polymorph S1

Within 0.02 Å its space group is C2/m, and its cell of 40 atoms has these vectors in Å, which fix x, y and z: a₁ = (0.7113, 0.0000, -8.0559); a₂ = (0.0000, -11.7573, 0.0000); a₃ = (-14.5451, 5.8786, -0.0098). Each atom's number in VASP's tables for this cell (a supercell has its own), its site and its fractional coordinates are:

(This output is printed above, under “Field gradients and hyperfine fields at the nuclei of Lu2Cr3I12F3, polymorph S1”.)

(This table is printed above, under “Field gradients and hyperfine fields at the nuclei of Lu2Cr3I12F3, polymorph S1”.)

Its holes are made in a supercell of 80 atoms, in which a hole's images lie at least 14.3 Å away. The electron leaves the cell, whose charge a uniform background cancels.

With this electronic permittivity, from r²SCAN for independent particles, the images' energy is 0.276 eV.

(This output is printed above, under “Core-level photoemission of Lu2Cr3I12F3, polymorph S1”.)

A hole in F2's 1s shell, on a 2×2×2 mesh, with a net moment of 36 μB before it. The net moment is held, since making a hole flips no spin. The settings with the hole are below, and then the last cycles without it and with it.

(This output is printed above, under “Core-level photoemission of Lu2Cr3I12F3, polymorph S1”.)

The transitions use 1980 bands on a 2×2×2 mesh, and are amplified 20000 times. These are VASP's rows round the strongest, with the energy in eV on its own scale and ε₂ along xx, yy and zz, cut of the off-diagonal columns, which aren't used:

```
    667.756802068307      0.025739348266      0.205168914607      0.275029409191
    667.787347265752      0.060779092251      0.484148859415      0.649371012851
    667.817892463196      0.070112504349      0.559391361581      0.750218180207
    667.848437660641      0.042815386203      0.359284809812      0.475444156843
    667.878982858086      0.029242839097      0.329377960021      0.406441877911
    667.909528055531      0.045305491601      0.591330505379      0.708726296978
    667.940073252975      0.049671264476      0.657148572916      0.785914616676
    667.970618450420      0.026752118252      0.354670601278      0.424155373745
    668.001163647865      0.006890499688      0.091475891034      0.109406782947
    668.031708845310      0.000847416883      0.011264122105      0.013473177094
    668.062254042755      0.000049766045      0.000662156221      0.000792060076
    668.092799240199      0.000002122440      0.000019287515      0.000022592565
    668.123344437644      0.000024817115      0.000025977440      0.000013909056
```

In the strongest row the mean of xx, yy and zz is 0.498, so before any further broadening σ = 667.9 eV × (0.498/20000) × 2755 Å³/(ħc = 1973.3 eV Å) = 2.32 Mb, as 1 Å² is 100 Mb. The table's scale differs from the bands' by a constant, and on theirs that row is at 4.56 eV.

With the PAW file's arbitrary constant, the hole changes the energy by (-2007.432) − (-1830.258) = -177.174 eV, and the lowest empty level is at 3.270 eV. So on the scale with that constant, which isn't the photon's energy, the transitions begin at -173.904 eV. This site stands for F1, F2.

A hole in Cr2's 1s shell, on a 2×2×2 mesh, with a net moment of 36 μB before it. The atom's own moment goes from 3.14 to 4.04 μB. The net moment is held, since making a hole flips no spin. The hole pulls an empty level down to the valence top or below it, and the gap, which is negative if an empty level of one spin lies under a filled one of the other, goes from 1.33 to 0.07 eV. Electrons flow into that level, and the charge may spread. The settings with the hole are below, and then the last cycles without it and with it.

```
ENCUT = 450
LREAL = Auto
NBANDS = 424
ISMEAR = 0
SIGMA = 0.1
ISPIN = 2
LDAU = True
LDAUL = -1 2 2 -1 -1
LDAUU = 0.0 2.0 2.0 0.0 0.0
METAGGA = R2SCAN
ICORELEVEL = 2
CLNT = 2
CLN = 1
CLL = 0
CLZ = 1
NELECT = 788.0
NUPDOWN = 36

       N       E                     dE             d eps       ncg     rms          rms(c)
DAV:  20    -0.183028138878E+04   -0.86967E-04   -0.10457E-03 15750   0.159E-01    0.434E-02
DAV:  21    -0.183028132840E+04    0.60382E-04   -0.49681E-04 13665   0.112E-01
   1 F= -.18302813E+04 E0= -.18302813E+04  d E =-.116914E-10  mag=    36.0006
the core state eigenenergies are
  13-  1s  -5926.2459  2s   -678.8940  2p   -573.1900

       N       E                     dE             d eps       ncg     rms          rms(c)
DAV:  23    -0.202318130805E+04   -0.29942E-03   -0.34937E-04 14160   0.961E-02    0.313E-01
DAV:  24    -0.202318136120E+04   -0.53157E-04   -0.76163E-05  9720   0.625E-02
   1 F= -.20231814E+04 E0= -.20231598E+04  d E =-.431275E-01  mag=    36.0000
```

The transitions use 1980 bands on a 2×2×2 mesh, and are amplified 1e+06 times. These are VASP's rows round the strongest, with the energy in eV on its own scale and ε₂ along xx, yy and zz, cut of the off-diagonal columns, which aren't used:

```
   5888.130358777500      0.070680540217      0.089628409174      0.078779308821
   5888.156864423856      0.064067009824      0.083053056564      0.085510847963
   5888.183370070213      0.061848452125      0.087435499913      0.096731428855
   5888.209875716569      0.072815071725      0.094834551950      0.106197467198
   5888.236381362924      0.100391937995      0.102152488658      0.116917122170
   5888.262887009281      0.124823381593      0.110221487364      0.130735957072
   5888.289392655637      0.124309818968      0.115026672871      0.136283923691
   5888.315898301994      0.104718984243      0.112023966794      0.121311587007
   5888.342403948350      0.091287010678      0.107600196434      0.098430521334
   5888.368909594706      0.092628727939      0.112684329648      0.091279699834
   5888.395415241062      0.092028376003      0.120864524885      0.096887232361
   5888.421920887418      0.082129956589      0.118616972894      0.093314037417
   5888.448426533774      0.080128972690      0.109106063476      0.076549889704
```

In the strongest row the mean of xx, yy and zz is 0.125, so before any further broadening σ = 5888.3 eV × (0.125/1e+06) × 2755 Å³/(ħc = 1973.3 eV Å) = 0.103 Mb, as 1 Å² is 100 Mb. The table's scale differs from the bands' by a constant, and on theirs that row is at 9.51 eV.

With the PAW file's arbitrary constant, the hole changes the energy by (-2023.160) − (-1830.281) = -192.878 eV, and the lowest empty level is at 1.885 eV. So on the scale with that constant, which isn't the photon's energy, the transitions begin at -190.994 eV. This site stands for Cr1, Cr2.

A hole in I1's 1s shell, on a 2×2×2 mesh, with a net moment of 36 μB before it. The net moment is held, since making a hole flips no spin. The settings with the hole are below, and then the last cycles without it and with it.

```
ENCUT = 450
LREAL = Auto
NBANDS = 424
ISMEAR = 0
SIGMA = 0.03
ISPIN = 2
LDAU = True
LDAUL = -1 2 -1 -1 -1
LDAUU = 0.0 2.0 0.0 0.0 0.0
METAGGA = R2SCAN
ICORELEVEL = 2
CLNT = 3
CLN = 1
CLL = 0
CLZ = 1
NELECT = 788.0
NUPDOWN = 36

       N       E                     dE             d eps       ncg     rms          rms(c)
DAV:  21    -0.183028463413E+04    0.10193E-03   -0.41824E-04 13305   0.111E-01    0.364E-02
DAV:  22    -0.183028463490E+04   -0.77102E-06   -0.16179E-04 10320   0.923E-02
   1 F= -.18302846E+04 E0= -.18302846E+04  d E =-.103030E-11  mag=    36.0000
the core state eigenenergies are
  25-  1s -33095.6631  2s  -5133.9933  2p  -4613.6431  3s  -1041.5219  3p   -871.7137
       3d   -617.6299  4s   -181.4403  4p   -127.6646  4d    -48.6134

       N       E                     dE             d eps       ncg     rms          rms(c)
DAV:  20    -0.124329702987E+04    0.18655E-03   -0.50074E-04 13425   0.108E-01    0.167E-01
DAV:  21    -0.124329703978E+04   -0.99146E-05   -0.51486E-04 15225   0.798E-02
   1 F= -.12432970E+04 E0= -.12432970E+04  d E =-.326256E-12  mag=    36.0000
```

The transitions use 1980 bands on a 2×2×2 mesh, and are amplified 4e+07 times. These are VASP's rows round the strongest, with the energy in eV on its own scale and ε₂ along xx, yy and zz, cut of the off-diagonal columns, which aren't used:

```
  32982.243984999848      0.013257339420      0.385269056791      0.028150493284
  32982.269172420129      0.011695593138      0.297215125547      0.060526219865
  32982.294359840409      0.012684577614      0.343856645014      0.148730326747
  32982.319547260682      0.018518115877      0.377966837182      0.325118008801
  32982.344734680963      0.028922396547      0.337154019321      0.573989409182
  32982.369922101243      0.037148473024      0.310117347865      0.756926246467
  32982.395109521523      0.033801864171      0.390302423081      0.695591489315
  32982.420296941797      0.021174715593      0.475711189087      0.456167764324
  32982.445484362077      0.011116890020      0.404880345823      0.291646950248
  32982.470671782357      0.008674119811      0.223598256187      0.298739503807
  32982.495859202638      0.011455077624      0.083464826933      0.413747444678
  32982.521046622918      0.016068437835      0.026950579117      0.552749077646
  32982.546234043191      0.018036637074      0.013073706784      0.599376570624
```

In the strongest row the mean of xx, yy and zz is 0.373, so before any further broadening σ = 32982.4 eV × (0.373/4e+07) × 2755 Å³/(ħc = 1973.3 eV Å) = 0.043 Mb, as 1 Å² is 100 Mb. The table's scale differs from the bands' by a constant, and on theirs that row is at 5.91 eV.

With the PAW file's arbitrary constant, the hole changes the energy by (-1243.297) − (-1830.285) = 586.988 eV, and the lowest empty level is at 3.218 eV. So on the scale with that constant, which isn't the photon's energy, the transitions begin at 590.206 eV. This site stands for I1, I8.

A hole in I4's 1s shell, on a 2×2×2 mesh, with a net moment of 36 μB before it. The net moment is held, since making a hole flips no spin. The settings with the hole are below, and then the last cycles without it and with it.

```
ENCUT = 450
LREAL = Auto
NBANDS = 424
ISMEAR = 0
SIGMA = 0.03
ISPIN = 2
LDAU = True
LDAUL = -1 2 -1 -1 -1
LDAUU = 0.0 2.0 0.0 0.0 0.0
METAGGA = R2SCAN
ICORELEVEL = 2
CLNT = 3
CLN = 1
CLL = 0
CLZ = 1
NELECT = 788.0
NUPDOWN = 36

       N       E                     dE             d eps       ncg     rms          rms(c)
DAV:  20    -0.183028602973E+04   -0.11787E-03   -0.12612E-03 15345   0.125E-01    0.446E-02
DAV:  21    -0.183028603232E+04   -0.25881E-05   -0.54683E-04 14115   0.112E-01
   1 F= -.18302860E+04 E0= -.18302860E+04  d E =-.223187E-18  mag=    36.0005
the core state eigenenergies are
  25-  1s -33095.8724  2s  -5134.1964  2p  -4613.8469  3s  -1041.7205  3p   -871.9123
       3d   -617.8287  4s   -181.6325  4p   -127.8561  4d    -48.8009

       N       E                     dE             d eps       ncg     rms          rms(c)
DAV:  18    -0.124351734962E+04   -0.45582E-03   -0.19123E-03 20235   0.170E-01    0.965E-02
DAV:  19    -0.124351739262E+04   -0.43002E-04   -0.52385E-04 13170   0.815E-02
   1 F= -.12435174E+04 E0= -.12435174E+04  d E =-.699156E-13  mag=    36.0000
```

The transitions use 1980 bands on a 2×2×2 mesh, and are amplified 4e+07 times. These are VASP's rows round the strongest, with the energy in eV on its own scale and ε₂ along xx, yy and zz, cut of the off-diagonal columns, which aren't used:

```
  32978.937838013859      0.000030801374      0.000013563508      0.006433570437
  32978.963029421444      0.000206562388      0.000207274165      0.043235041269
  32978.988220829022      0.000845591135      0.002378182341      0.177413205870
  32979.013412236607      0.002114960716      0.018813712437      0.444866457759
  32979.038603644192      0.003234985125      0.096937288409      0.681964800931
  32979.063795051778      0.003030833493      0.317453601191      0.639294287795
  32979.088986459356      0.001747620308      0.655658723224      0.366736003457
  32979.114177866941      0.000630307617      0.852633434948      0.129173318376
  32979.139369274526      0.000149633713      0.697863792931      0.028311546544
  32979.164560682111      0.000026490707      0.359144130164      0.004039648404
  32979.189752089696      0.000004088449      0.115952833787      0.000421623191
  32979.214943497274      0.000000544091      0.023404189932      0.000037699634
  32979.240134904860      0.000000053268      0.002940332864      0.000002896525
```

In the strongest row the mean of xx, yy and zz is 0.341, so before any further broadening σ = 32979.1 eV × (0.341/4e+07) × 2755 Å³/(ħc = 1973.3 eV Å) = 0.0393 Mb, as 1 Å² is 100 Mb. The table's scale differs from the bands' by a constant, and on theirs that row is at 2.60 eV.

With the PAW file's arbitrary constant, the hole changes the energy by (-1243.517) − (-1830.286) = 586.769 eV, and the lowest empty level is at 2.552 eV. So on the scale with that constant, which isn't the photon's energy, the transitions begin at 589.321 eV. This site stands for I2, I3, I4, I5, I6, I7.

### CrI3, a competing phase

Within 0.02 Å its space group is R-3, and its cell of 8 atoms has these vectors in Å, which fix x, y and z: a₁ = (-6.9061, 0.0000, 0.0000); a₂ = (3.4531, -5.9809, 0.0000); a₃ = (3.4531, 1.9936, 6.6522). Each atom's number in VASP's tables for this cell (a supercell has its own), its site and its fractional coordinates are:

```
  1 Cr1   0.66754 0.83377 0.50130
  2 Cr1   0.33247 0.16623 0.49870
  3 I1    0.50781 0.93085 0.73520
  4 I1    0.15824 0.22739 0.73520
  5 I1    0.80435 0.57696 0.73520
  6 I1    0.84176 0.77261 0.26481
  7 I1    0.19566 0.42304 0.26481
  8 I1    0.49219 0.06915 0.26481
```

| Site | Atoms in the cell | Neighbours (within 1.2 times either atom's nearest, as they are or scaled by covalent radii, with no atom but hydrogen between; a cation among anions lists only those) |
| --- | --- | --- |
| Cr1 | 2 | 6 I at 2.73 Å |
| I1 | 6 | 2 Cr at 2.73 Å |

Its holes are made in a supercell of 32 atoms, in which a hole's images lie at least 10.4 Å away. The electron leaves the cell, whose charge a uniform background cancels.

With this electronic permittivity, from r²SCAN for independent particles, the images' energy is 0.287 eV.

(This output is printed above, under “Core-level photoemission of Lu2Cr3I12F3, polymorph S1”.)

A hole in Cr1's 1s shell, on a 2×2×2 mesh, with a net moment of 24 μB before it. The atom's own moment goes from 3.17 to 4.11 μB. The net moment is held, since making a hole flips no spin. The hole pulls an empty level down to the valence top or below it, and the gap, which is negative if an empty level of one spin lies under a filled one of the other, goes from 1.39 to 0.05 eV. Electrons flow into that level, and the charge may spread. The settings with the hole are below, and then the last cycles without it and with it.

```
ENCUT = 450
LREAL = Auto
NBANDS = 160
ISMEAR = 0
SIGMA = 0.1
ISPIN = 2
LDAU = True
LDAUL = 2 2 -1
LDAUU = 2.0 2.0 0.0
METAGGA = R2SCAN
ICORELEVEL = 2
CLNT = 1
CLN = 1
CLL = 0
CLZ = 1
NELECT = 280.0
NUPDOWN = 24

       N       E                     dE             d eps       ncg     rms          rms(c)
DAV:  19    -0.735570217605E+03   -0.31303E-04   -0.32178E-04  6030   0.947E-02    0.250E-02
DAV:  20    -0.735570222420E+03   -0.48143E-05   -0.10163E-04  4530   0.632E-02
   1 F= -.73557022E+03 E0= -.73557022E+03  d E =-.550691E-11  mag=    24.0000
the core state eigenenergies are
   1-  1s  -5924.9788  2s   -677.6209  2p   -571.9174

       N       E                     dE             d eps       ncg     rms          rms(c)
DAV:  20    -0.929837781171E+03    0.62923E-04   -0.95655E-04  9105   0.162E-01    0.275E-01
DAV:  21    -0.929837813037E+03   -0.31867E-04   -0.12243E-04  4440   0.503E-02
   1 F= -.92983781E+03 E0= -.92982332E+03  d E =-.289764E-01  mag=    24.0000
```

The transitions use 780 bands on a 3×3×3 mesh, and are amplified 1e+06 times. These are VASP's rows round the strongest, with the energy in eV on its own scale and ε₂ along xx, yy and zz, cut of the off-diagonal columns, which aren't used:

```
   5888.632512842359      0.235080110758      0.169947428989      0.237279023674
   5888.659011373979      0.240829940289      0.185258276032      0.220145753344
   5888.685509905599      0.246615947257      0.210753242207      0.241468313243
   5888.712008437220      0.250212973801      0.229731527836      0.306720753803
   5888.738506968841      0.248310784984      0.239255049720      0.403777237547
   5888.765005500461      0.248407074790      0.255118780493      0.500415939955
   5888.791504032081      0.253478299031      0.268839540045      0.520870582814
   5888.818002563702      0.257123272875      0.254693932870      0.445103468315
   5888.844501095322      0.251058021888      0.225218251194      0.354695142426
   5888.870999626943      0.227386145397      0.214714256359      0.323598414269
   5888.897498158563      0.192517803058      0.215906803155      0.341736993689
   5888.923996690183      0.170941162100      0.207658564723      0.364779906484
   5888.950495221804      0.186495304200      0.212323135387      0.378940209055
```

In the strongest row the mean of xx, yy and zz is 0.348, so before any further broadening σ = 5888.8 eV × (0.348/1e+06) × 1099 Å³/(ħc = 1973.3 eV Å) = 0.114 Mb, as 1 Å² is 100 Mb. The table's scale differs from the bands' by a constant, and on theirs that row is at 10.01 eV.

With the PAW file's arbitrary constant, the hole changes the energy by (-929.823) − (-735.570) = -194.253 eV, and the lowest empty level is at 3.242 eV. So on the scale with that constant, which isn't the photon's energy, the transitions begin at -191.011 eV. This site stands for Cr1.

A hole in I1's 1s shell, on a 2×2×2 mesh, with a net moment of 24 μB before it. The net moment is held, since making a hole flips no spin. The settings with the hole are below, and then the last cycles without it and with it.

```
ENCUT = 450
LREAL = Auto
NBANDS = 160
ISMEAR = 0
SIGMA = 0.03
ISPIN = 2
LDAU = True
LDAUL = 2 -1 -1
LDAUU = 2.0 0.0 0.0
METAGGA = R2SCAN
ICORELEVEL = 2
CLNT = 2
CLN = 1
CLL = 0
CLZ = 1
NELECT = 280.0
NUPDOWN = 24

       N       E                     dE             d eps       ncg     rms          rms(c)
DAV:  19    -0.735574740778E+03   -0.30083E-04   -0.32191E-04  6090   0.861E-02    0.220E-02
DAV:  20    -0.735574739783E+03    0.99533E-06   -0.10202E-04  4530   0.680E-02
   1 F= -.73557474E+03 E0= -.73557474E+03  d E =-.462886E-16  mag=    24.0000
the core state eigenenergies are
   9-  1s -33094.6113  2s  -5132.9350  2p  -4612.5855  3s  -1040.4587  3p   -870.6506
       3d   -616.5669  4s   -180.3704  4p   -126.5940  4d    -47.5387

       N       E                     dE             d eps       ncg     rms          rms(c)
DAV:  13    -0.150209267421E+03   -0.10035E-03   -0.48977E-04  7815   0.120E-01    0.193E-01
DAV:  14    -0.150209237818E+03    0.29603E-04   -0.52543E-05  4590   0.617E-02
   1 F= -.15020924E+03 E0= -.15020924E+03  d E =-.192537E-14  mag=    24.0000
```

The transitions use 780 bands on a 3×3×3 mesh, and are amplified 4e+07 times. These are VASP's rows round the strongest, with the energy in eV on its own scale and ε₂ along xx, yy and zz, cut of the off-diagonal columns, which aren't used:

```
  32980.506066195630      0.028683832543      0.108084098351      0.259760810346
  32980.531253039582      0.074165521405      0.237775595107      0.563913717437
  32980.556439883534      0.159344161617      0.362531901177      0.833954748400
  32980.581626727486      0.309801502840      0.415253362812      0.895941818289
  32980.606813571438      0.553065049375      0.405784964450      0.760764631696
  32980.632000415389      0.882543248826      0.398893612824      0.546310306046
  32980.657187259341      1.189539597952      0.413612976351      0.336005264258
  32980.682374103286      1.252844462183      0.386133782585      0.174289042527
  32980.707560947238      0.964312041566      0.276471478340      0.076199158794
  32980.732747791189      0.520111377302      0.141131177205      0.027909151855
  32980.757934635141      0.191262985721      0.049783923189      0.008153215762
  32980.783121479093      0.046780085273      0.011834007151      0.001759654540
  32980.808308323045      0.007421657391      0.001844520608      0.000261864046
```

In the strongest row the mean of xx, yy and zz is 0.646, so before any further broadening σ = 32980.7 eV × (0.646/4e+07) × 1099 Å³/(ħc = 1973.3 eV Å) = 0.0297 Mb, as 1 Å² is 100 Mb. The table's scale differs from the bands' by a constant, and on theirs that row is at 4.17 eV.

With the PAW file's arbitrary constant, the hole changes the energy by (-150.209) − (-735.575) = 585.366 eV, and the lowest empty level is at 4.053 eV. So on the scale with that constant, which isn't the photon's energy, the transitions begin at 589.418 eV. This site stands for I1.

### LuI3, a competing phase

Within 0.02 Å its space group is R-3, and its cell of 8 atoms has these vectors in Å, which fix x, y and z: a₁ = (-3.6902, 6.3916, 0.0000); a₂ = (3.6902, 6.3916, 0.0000); a₃ = (0.0000, 4.2611, -6.9300). Each atom's number in VASP's tables for this cell (a supercell has its own), its site and its fractional coordinates are:

```
  1 I1    0.41781 0.07346 0.74898
  2 I1    0.24025 0.58219 0.25102
  3 I1    0.92654 0.24025 0.25102
  4 I1    0.58219 0.92654 0.25102
  5 I1    0.07346 0.75975 0.74898
  6 I1    0.75975 0.41781 0.74898
  7 Lu1   0.83365 0.83365 0.49904
  8 Lu1   0.16635 0.16635 0.50096
```

| Site | Atoms in the cell | Neighbours (within 1.2 times either atom's nearest, as they are or scaled by covalent radii, with no atom but hydrogen between; a cation among anions lists only those) |
| --- | --- | --- |
| I1 | 6 | 2 Lu at 2.98 Å |
| Lu1 | 2 | 6 I at 2.98 Å |

Its holes are made in a supercell of 32 atoms, in which a hole's images lie at least 11.0 Å away. The electron leaves the cell, whose charge a uniform background cancels.

With this electronic permittivity, from r²SCAN for independent particles, the images' energy is 0.409 eV.

(This output is printed above, under “Core-level photoemission of Lu2Cr3I12F3, polymorph S1”.)

A hole in I1's 1s shell, on a 2×2×2 mesh. The settings with the hole are below, and then the last cycles without it and with it.

```
ENCUT = 450
LREAL = Auto
NBANDS = 192
ISMEAR = 0
SIGMA = 0.03
METAGGA = R2SCAN
ICORELEVEL = 2
CLNT = 1
CLN = 1
CLL = 0
CLZ = 1
NELECT = 368.0

       N       E                     dE             d eps       ncg     rms          rms(c)
DAV:  11    -0.943780894548E+03   -0.34670E-04   -0.32534E-04  2520   0.156E-01    0.171E-02
DAV:  12    -0.943780926314E+03   -0.31766E-04   -0.31515E-04  2940   0.570E-02
   1 F= -.94378093E+03 E0= -.94378093E+03  d E =-.380148E-20
the core state eigenenergies are
   1-  1s -33095.8845  2s  -5134.2131  2p  -4613.8631  3s  -1041.7403  3p   -871.9321
       3d   -617.8484  4s   -181.6563  4p   -127.8803  4d    -48.8280

       N       E                     dE             d eps       ncg     rms          rms(c)
DAV:  16    -0.356775540772E+03   -0.38905E-04   -0.16495E-04  3120   0.401E-02    0.102E-01
DAV:  17    -0.356775544341E+03   -0.35691E-05   -0.15953E-05  1920   0.136E-02
   1 F= -.35677554E+03 E0= -.35677554E+03  d E =-.574187E-51
```

The transitions use 960 bands on a 3×3×3 mesh, and are amplified 4e+07 times. These are VASP's rows round the strongest, with the energy in eV on its own scale and ε₂ along xx, yy and zz, cut of the off-diagonal columns, which aren't used:

```
  32982.632347973013      0.425446012775      0.256751322485      0.236422871946
  32982.657377664247      0.377487868990      0.217099849759      0.263481269562
  32982.682407355482      0.519929824404      0.210374238086      0.281005152276
  32982.707437046723      0.786088994322      0.234216204575      0.308595263122
  32982.732466737958      0.974512200067      0.294121163157      0.382402761623
  32982.757496429193      0.937435529865      0.402450718056      0.501576531806
  32982.782526120434      0.731471557142      0.532853996111      0.612704228756
  32982.807555811669      0.485502299555      0.598866284686      0.637593863876
  32982.832585502903      0.273635744997      0.530620199103      0.534146425545
  32982.857615194138      0.125227268048      0.351050575182      0.339400547016
  32982.882644885380      0.043765744563      0.163360084575      0.152879438754
  32982.907674576614      0.010987333055      0.050657043733      0.046091378953
  32982.932704267849      0.001883167599      0.010080079359      0.008951926707
```

In the strongest row the mean of xx, yy and zz is 0.626, so before any further broadening σ = 32982.8 eV × (0.626/4e+07) × 1308 Å³/(ħc = 1973.3 eV Å) = 0.0342 Mb, as 1 Å² is 100 Mb. The table's scale differs from the bands' by a constant, and on theirs that row is at 6.30 eV.

With the PAW file's arbitrary constant, the hole changes the energy by (-356.776) − (-943.781) = 587.005 eV, and the lowest empty level is at 4.283 eV. So on the scale with that constant, which isn't the photon's energy, the transitions begin at 591.288 eV. This site stands for I1.

### LuF3, a competing phase

Within 0.02 Å its space group is Pnma, and its cell of 16 atoms has these vectors in Å, which fix x, y and z: a₁ = (0.0000, 0.0000, 4.3387); a₂ = (6.2077, 0.0000, 0.0000); a₃ = (0.0000, 6.7435, 0.0000). Each atom's number in VASP's tables for this cell (a supercell has its own), its site and its fractional coordinates are:

(This output is printed above, under “Field gradients and hyperfine fields at the nuclei of Lu2Cr3I12F3, polymorph S1”.)

(This table is printed above, under “Field gradients and hyperfine fields at the nuclei of Lu2Cr3I12F3, polymorph S1”.)

Its holes are made in a supercell of 64 atoms, in which a hole's images lie at least 9.2 Å away. The electron leaves the cell, whose charge a uniform background cancels.

With this electronic permittivity, from r²SCAN for independent particles, the images' energy is 0.860 eV.

(This output is printed above, under “Core-level photoemission of Lu2Cr3I12F3, polymorph S1”.)

A hole in F1's 1s shell, on a 2×2×2 mesh. The settings with the hole are below, and then the last cycles without it and with it.

(This output is printed above, under “Core-level photoemission of Lu2Cr3I12F3, polymorph S1”.)

The transitions use 784 bands on a 3×3×3 mesh, and are amplified 20000 times. These are VASP's rows round the strongest, with the energy in eV on its own scale and ε₂ along xx, yy and zz, cut of the off-diagonal columns, which aren't used:

```
    671.151909939499      0.295744781212      0.676571492585      0.197269240038
    671.179055448640      0.617789910315      0.414311024544      0.094968011701
    671.206200957781      1.652971130484      0.522738122029      0.094232819407
    671.233346466923      3.092825830229      0.806250300223      0.177595608121
    671.260491976064      4.260024500767      0.976990403044      0.364046444365
    671.287637485205      5.192644979832      1.129678271774      0.698051945139
    671.314782994347      5.792592892178      1.381009859672      1.057645083920
    671.341928503488      5.209795687450      1.605751841616      1.215164106303
    671.369074012629      3.602414072326      1.863862510371      1.103435681537
    671.396219521771      2.123103529952      2.449461430175      0.817984586541
    671.423365030912      1.323071295954      3.418309960843      0.524255560524
    671.450510540053      0.961771581506      4.086144172411      0.336523094990
    671.477656049195      0.727018894564      3.694095744941      0.255537085523
```

In the strongest row the mean of xx, yy and zz is 2.74, so before any further broadening σ = 671.3 eV × (2.74/20000) × 726 Å³/(ħc = 1973.3 eV Å) = 3.39 Mb, as 1 Å² is 100 Mb. The table's scale differs from the bands' by a constant, and on theirs that row is at 7.93 eV.

With the PAW file's arbitrary constant, the hole changes the energy by (-1216.358) − (-1038.784) = -177.574 eV, and the lowest empty level is at 6.788 eV. So on the scale with that constant, which isn't the photon's energy, the transitions begin at -170.786 eV. This site stands for F1.

A hole in F2's 1s shell, on a 2×2×2 mesh. The settings with the hole are below, and then the last cycles without it and with it.

(This output is printed above, under “Core-level photoemission of Lu2Cr3I12F3, polymorph S1”.)

The transitions use 784 bands on a 3×3×3 mesh, and are amplified 20000 times. These are VASP's rows round the strongest, with the energy in eV on its own scale and ε₂ along xx, yy and zz, cut of the off-diagonal columns, which aren't used:

```
    670.246216753025      0.000058308566      0.000000024154      0.000039522167
    670.273348534629      0.001730839136      0.000000452153      0.001067448828
    670.300480316234      0.028993889600      0.000007193311      0.017917134899
    670.327612097838      0.271995130790      0.000063977073      0.168426771922
    670.354743879443      1.428948136974      0.000318145598      0.886592374840
    670.381875661048      4.203522891415      0.000884956418      2.612965698246
    670.409007442653      6.922152019864      0.001377384321      4.310396571001
    670.436139224257      6.378894990196      0.001199814896      3.978422692125
    670.463271005862      3.288057552230      0.000584966904      2.053637106804
    670.490402787466      0.947606291079      0.000159773715      0.592966113337
    670.517534569071      0.153185954185      0.000027520325      0.103057321692
    670.544666350676      0.020142530734      0.000036964734      0.089507142801
    670.571798132280      0.040935022991      0.000221597158      0.500425392977
```

In the strongest row the mean of xx, yy and zz is 3.74, so before any further broadening σ = 670.4 eV × (3.74/20000) × 726 Å³/(ħc = 1973.3 eV Å) = 4.62 Mb, as 1 Å² is 100 Mb. The table's scale differs from the bands' by a constant, and on theirs that row is at 7.03 eV.

With the PAW file's arbitrary constant, the hole changes the energy by (-1216.630) − (-1038.789) = -177.842 eV, and the lowest empty level is at 6.544 eV. So on the scale with that constant, which isn't the photon's energy, the transitions begin at -171.297 eV. This site stands for F2.

### The spectra

Each is the mean over directions and sites, broadened by a Gaussian of 0.7 eV and a Lorentzian of 0.4 eV. Energies are counted from where the reference's curve first reaches half its greatest height. Two crystals' maxima need not be the same features. So the reference's whole curve is moved, in steps of 0.01 eV up to 4 either way, and scaled, until it fits the other best by least squares, leaving out the last 4 eV. The misfit is the root mean square of what is left, as a share of the curve's own, and the shift is given only where that is under 15%. Transitions are kept up to 20 eV above the lowest empty level, or until bands run out, so an edge with weak low states ends soon after its main peak. A charged cell's images would raise a tightly bound final state by their energy and lower a free one by as much, so they aren't corrected for. The error bar is the largest of the difference between two crystals' image energies, the fit's own uncertainty, taken as half the range of shifts whose misfit is within a tenth of the best, and the spectra's step of 0.05 eV. Lu's edge in Lu2Cr3I12F3 wasn't calculated. In S1 these sites' edges stand in for their element's other sites: F2 (of 2 sites); Cr2 (of 2 sites); I1 and I4 (of 8 sites). A hole on Cr closes or all but closes the gap in Lu2Cr3I12F3, CrI3, so its charge may spread there.

#### F

The curves' zero, the half height of LuF3's, lies at -170.45 eV on the scale with the file's constant. The cross-sections are in Mb per atom.

| Energy (eV) | Lu2Cr3I12F3 (S1) | LuF3 |
| --- | --- | --- |
| -6.45 | 0.00315 | 0 |
| -6.20 | 0.0036 | 0 |
| -5.95 | 0.00418 | 0 |
| -5.70 | 0.00489 | 0 |
| -5.45 | 0.00586 | 0.00129 |
| -5.20 | 0.00717 | 0.00196 |
| -4.95 | 0.00884 | 0.00307 |
| -4.70 | 0.0108 | 0.00393 |
| -4.45 | 0.0133 | 0.00486 |
| -4.20 | 0.0169 | 0.0059 |
| -3.95 | 0.0228 | 0.00695 |
| -3.70 | 0.0322 | 0.00802 |
| -3.45 | 0.047 | 0.00924 |
| -3.20 | 0.0717 | 0.0107 |
| -2.95 | 0.123 | 0.0124 |
| -2.70 | 0.228 | 0.0145 |
| -2.45 | 0.377 | 0.0172 |
| -2.20 | 0.487 | 0.0207 |
| -1.95 | 0.514 | 0.0255 |
| -1.70 | 0.501 | 0.0326 |
| -1.45 | 0.474 | 0.0443 |
| -1.20 | 0.426 | 0.0666 |
| -0.95 | 0.359 | 0.112 |
| -0.70 | 0.297 | 0.194 |
| -0.45 | 0.269 | 0.31 |
| -0.20 | 0.293 | 0.451 |
| +0.05 | 0.367 | 0.628 |
| +0.30 | 0.475 | 0.842 |
| +0.55 | 0.58 | 1.04 |
| +0.80 | 0.625 | 1.13 |
| +1.05 | 0.593 | 1.1 |
| +1.30 | 0.536 | 0.998 |
| +1.55 | 0.506 | 0.869 |
| +1.80 | 0.502 | 0.722 |
| +2.05 | 0.489 | 0.572 |
| +2.30 | 0.451 | 0.451 |
| +2.55 | 0.398 | 0.367 |
| +2.80 | 0.35 | 0.309 |
| +3.05 | 0.317 | 0.264 |
| +3.30 | 0.298 | 0.228 |
| +3.55 | 0.289 | 0.201 |
| +3.80 | 0.282 | 0.189 |
| +4.05 | 0.277 | 0.202 |
| +4.30 | 0.272 | 0.234 |
| +4.55 | 0.267 | 0.264 |
| +4.80 | 0.263 | 0.284 |
| +5.05 | 0.26 | 0.313 |
| +5.30 | 0.259 | 0.372 |
| +5.55 | 0.258 | 0.438 |
| +5.80 | 0.26 | 0.465 |
| +6.05 | 0.264 | 0.447 |
| +6.30 | 0.266 | 0.429 |
| +6.55 | 0.268 | 0.436 |
| +6.80 | 0.271 | 0.457 |
| +7.05 | 0.276 | 0.468 |
| +7.30 | 0.281 | 0.457 |
| +7.55 | 0.288 | 0.427 |
| +7.80 | 0.295 | 0.39 |
| +8.05 | 0.3 | 0.363 |
| +8.30 | 0.302 | 0.35 |
| +8.55 | 0.302 | 0.345 |
| +8.80 | 0.304 | 0.338 |
| +9.05 | 0.312 | 0.329 |
| +9.30 | 0.323 | 0.321 |
| +9.55 | 0.331 | 0.315 |
| +9.80 | 0.334 | 0.306 |
| +10.05 | 0.333 | 0.298 |
| +10.30 | 0.326 | 0.295 |
| +10.55 | 0.317 | 0.302 |
| +10.80 | 0.315 | 0.328 |
| +11.05 | 0.321 | 0.383 |
| +11.30 | 0.331 | 0.458 |
| +11.55 | 0.339 | 0.52 |
| +11.80 | 0.343 | 0.541 |
| +12.05 | 0.347 | 0.521 |
| +12.30 | 0.352 | 0.478 |
| +12.55 | 0.355 | 0.425 |
| +12.80 | 0.357 | 0.379 |
| +13.05 | 0.361 | 0.359 |
| +13.30 | 0.362 | 0.364 |
| +13.55 | 0.356 | 0.371 |
| +13.80 | 0.347 | 0.361 |
| +14.05 | 0.338 | 0.335 |
| +14.30 | 0.327 | 0.306 |
| +14.55 | 0.321 | 0.281 |
| +14.80 | 0.325 | 0.26 |
| +15.05 | 0.332 | 0.242 |
| +15.30 | 0.333 | 0.227 |
| +15.55 |  | 0.218 |
| +15.80 |  | 0.216 |
| +16.05 |  | 0.216 |
| +16.30 |  | 0.216 |
| +16.55 |  | 0.215 |
| +16.80 |  | 0.212 |
| +17.05 |  | 0.208 |
| +17.30 |  | 0.207 |
| +17.55 |  | 0.212 |
| +17.80 |  | 0.217 |

#### Cr

The curves' zero, the half height of CrI3's, lies at -184.88 eV on the scale with the file's constant. The cross-sections are in Mb per atom.

| Energy (eV) | Lu2Cr3I12F3 (S1) | CrI3 |
| --- | --- | --- |
| -9.15 | 0 | 0 |
| -8.90 | 0 | 0 |
| -8.65 | 0 | 0 |
| -8.40 | 0 | 0 |
| -8.15 | 0 | 0 |
| -7.90 | 0 | 0 |
| -7.65 | 0 | 0 |
| -7.40 | 0 | 0 |
| -7.15 | 0 | 0 |
| -6.90 | 0 | 0.000129 |
| -6.65 | 0.0000955 | 0.000225 |
| -6.40 | 0.000137 | 0.000299 |
| -6.15 | 0.00015 | 0.000292 |
| -5.90 | 0.000137 | 0.000229 |
| -5.65 | 0.00014 | 0.000194 |
| -5.40 | 0.000178 | 0.000223 |
| -5.15 | 0.000269 | 0.000331 |
| -4.90 | 0.000401 | 0.000486 |
| -4.65 | 0.000543 | 0.000633 |
| -4.40 | 0.000632 | 0.000692 |
| -4.15 | 0.000674 | 0.000703 |
| -3.90 | 0.000747 | 0.000763 |
| -3.65 | 0.000906 | 0.000921 |
| -3.40 | 0.00117 | 0.00119 |
| -3.15 | 0.00155 | 0.00158 |
| -2.90 | 0.00199 | 0.00204 |
| -2.65 | 0.00234 | 0.00242 |
| -2.40 | 0.00251 | 0.00256 |
| -2.15 | 0.00269 | 0.00256 |
| -1.90 | 0.00316 | 0.00276 |
| -1.65 | 0.00415 | 0.00351 |
| -1.40 | 0.00577 | 0.00499 |
| -1.15 | 0.00805 | 0.00729 |
| -0.90 | 0.0112 | 0.0105 |
| -0.65 | 0.0158 | 0.0153 |
| -0.40 | 0.0227 | 0.0226 |
| -0.15 | 0.0325 | 0.0331 |
| +0.10 | 0.0443 | 0.0465 |
| +0.35 | 0.0563 | 0.0602 |
| +0.60 | 0.066 | 0.0708 |
| +0.85 | 0.0721 | 0.0762 |
| +1.10 | 0.0747 | 0.0771 |
| +1.35 | 0.075 | 0.0757 |
| +1.60 | 0.0739 | 0.0733 |
| +1.85 | 0.072 | 0.07 |
| +2.10 | 0.0692 | 0.0656 |
| +2.35 | 0.0644 | 0.0607 |
| +2.60 | 0.0583 | 0.0559 |
| +2.85 | 0.0526 | 0.0514 |
| +3.10 | 0.0482 | 0.047 |
| +3.35 | 0.0445 | 0.0428 |
| +3.60 | 0.0408 | 0.0389 |
| +3.85 | 0.0375 | 0.0356 |
| +4.10 | 0.0345 | 0.0329 |
| +4.35 | 0.0319 | 0.0304 |
| +4.60 | 0.0299 | 0.0282 |
| +4.85 | 0.0289 | 0.027 |
| +5.10 | 0.0289 | 0.0273 |
| +5.35 | 0.0298 | 0.0287 |
| +5.60 | 0.0315 | 0.0311 |
| +5.85 | 0.0334 | 0.0344 |
| +6.10 | 0.035 | 0.0383 |
| +6.35 | 0.0363 | 0.0415 |
| +6.60 | 0.0374 | 0.0434 |
| +6.85 | 0.0384 | 0.0439 |
| +7.10 | 0.0389 | 0.0431 |
| +7.35 | 0.0389 | 0.0414 |
| +7.60 | 0.0385 | 0.0395 |
| +7.85 | 0.0379 | 0.0382 |
| +8.10 | 0.0374 | 0.0377 |
| +8.35 | 0.0372 | 0.0372 |
| +8.60 | 0.0373 | 0.0363 |
| +8.85 | 0.0375 | 0.0355 |
| +9.10 | 0.0376 | 0.0356 |
| +9.35 | 0.0375 | 0.0368 |
| +9.60 | 0.0372 | 0.0382 |
| +9.85 | 0.0372 | 0.0389 |
| +10.10 | 0.0374 | 0.0388 |
| +10.35 | 0.0375 | 0.0386 |
| +10.60 | 0.0371 | 0.0385 |
| +10.85 | 0.0369 | 0.0383 |
| +11.10 | 0.0378 | 0.0378 |
| +11.35 | 0.0394 | 0.0372 |
| +11.60 | 0.0405 | 0.0366 |
| +11.85 | 0.0408 | 0.0361 |
| +12.10 | 0.0404 | 0.036 |
| +12.35 | 0.0392 | 0.0358 |
| +12.60 | 0.0373 | 0.0352 |

#### I

The curves' zero, the half height of CrI3's, lies at 595.14 eV on the scale with the file's constant. The cross-sections are in Mb per atom.

| Energy (eV) | Lu2Cr3I12F3 (S1) | CrI3 | LuI3 |
| --- | --- | --- | --- |
| -8.80 | 0.000045 | 0.0000537 | 0.0000108 |
| -8.55 | 0.0000536 | 0.0000635 | 0.0000135 |
| -8.30 | 0.0000657 | 0.0000752 | 0.0000198 |
| -8.05 | 0.0000826 | 0.0000907 | 0.0000275 |
| -7.80 | 0.000103 | 0.000113 | 0.0000407 |
| -7.55 | 0.000133 | 0.000147 | 0.0000496 |
| -7.30 | 0.00018 | 0.000201 | 0.0000574 |
| -7.05 | 0.000262 | 0.000292 | 0.0000666 |
| -6.80 | 0.000422 | 0.00045 | 0.0000779 |
| -6.55 | 0.000789 | 0.000765 | 0.0000915 |
| -6.30 | 0.0016 | 0.00149 | 0.000108 |
| -6.05 | 0.00285 | 0.0029 | 0.000128 |
| -5.80 | 0.00369 | 0.00446 | 0.000154 |
| -5.55 | 0.00329 | 0.00483 | 0.000189 |
| -5.30 | 0.00218 | 0.00374 | 0.000239 |
| -5.05 | 0.00138 | 0.00239 | 0.000315 |
| -4.80 | 0.00107 | 0.00157 | 0.000447 |
| -4.55 | 0.0011 | 0.00126 | 0.000723 |
| -4.30 | 0.00155 | 0.00145 | 0.00133 |
| -4.05 | 0.0026 | 0.00235 | 0.00238 |
| -3.80 | 0.00388 | 0.00378 | 0.00355 |
| -3.55 | 0.00451 | 0.00475 | 0.00412 |
| -3.30 | 0.00428 | 0.00451 | 0.00408 |
| -3.05 | 0.00387 | 0.00349 | 0.00429 |
| -2.80 | 0.00384 | 0.00249 | 0.0055 |
| -2.55 | 0.00419 | 0.00183 | 0.00762 |
| -2.30 | 0.00445 | 0.00162 | 0.00979 |
| -2.05 | 0.0042 | 0.00185 | 0.0108 |
| -1.80 | 0.00369 | 0.00221 | 0.00982 |
| -1.55 | 0.00339 | 0.00246 | 0.0076 |
| -1.30 | 0.00341 | 0.00269 | 0.00597 |
| -1.05 | 0.00362 | 0.00306 | 0.00547 |
| -0.80 | 0.0039 | 0.00347 | 0.00545 |
| -0.55 | 0.00428 | 0.00382 | 0.00546 |
| -0.30 | 0.00484 | 0.00432 | 0.0055 |
| -0.05 | 0.00559 | 0.00515 | 0.0058 |
| +0.20 | 0.00641 | 0.00625 | 0.00643 |
| +0.45 | 0.00719 | 0.00745 | 0.0071 |
| +0.70 | 0.00797 | 0.00862 | 0.00756 |
| +0.95 | 0.00884 | 0.00965 | 0.00804 |
| +1.20 | 0.00976 | 0.0104 | 0.0087 |
| +1.45 | 0.0105 | 0.0106 | 0.00928 |
| +1.70 | 0.0108 | 0.0106 | 0.00957 |
| +1.95 | 0.0107 | 0.0103 | 0.00977 |
| +2.20 | 0.0104 | 0.0101 | 0.01 |
| +2.45 | 0.0101 | 0.0101 | 0.0102 |
| +2.70 | 0.00983 | 0.0101 | 0.0102 |
| +2.95 | 0.00935 | 0.0102 | 0.01 |
| +3.20 | 0.00877 | 0.0103 | 0.00945 |
| +3.45 | 0.00826 | 0.0104 | 0.00858 |
| +3.70 | 0.00785 | 0.0102 | 0.00763 |
| +3.95 | 0.00759 | 0.00944 | 0.00685 |
| +4.20 | 0.00753 | 0.00846 | 0.00633 |
| +4.45 | 0.00758 | 0.00768 | 0.00597 |
| +4.70 | 0.0076 | 0.00722 | 0.00563 |
| +4.95 | 0.00751 | 0.00689 | 0.0053 |
| +5.20 | 0.00737 | 0.00661 | 0.00507 |
| +5.45 | 0.00718 | 0.00647 | 0.00498 |
| +5.70 | 0.00693 | 0.00654 | 0.00502 |
| +5.95 | 0.00665 | 0.0067 | 0.0052 |
| +6.20 | 0.0064 | 0.00678 | 0.00544 |
| +6.45 | 0.00621 | 0.00673 | 0.00558 |
| +6.70 | 0.00614 | 0.00661 | 0.0056 |
| +6.95 | 0.00619 | 0.00648 | 0.00559 |
| +7.20 | 0.00629 | 0.00637 | 0.00563 |
| +7.45 | 0.00644 | 0.00633 | 0.00574 |
| +7.70 | 0.00669 | 0.00634 | 0.00584 |
| +7.95 | 0.007 | 0.00633 | 0.0059 |
| +8.20 | 0.00722 | 0.00621 | 0.00598 |
| +8.45 | 0.00726 | 0.00608 | 0.00612 |
| +8.70 | 0.00713 | 0.00612 | 0.00625 |
| +8.95 | 0.00692 | 0.00632 | 0.0063 |
| +9.20 | 0.00673 | 0.00645 | 0.00628 |
| +9.45 | 0.00665 | 0.00646 | 0.00627 |
| +9.70 | 0.00667 | 0.0065 | 0.00632 |
| +9.95 | 0.00669 | 0.00663 | 0.00644 |
| +10.20 | 0.00663 | 0.00672 | 0.00662 |
| +10.45 | 0.00658 | 0.00665 | 0.00679 |
| +10.70 | 0.00661 | 0.00648 | 0.00692 |
| +10.95 | 0.00667 | 0.00629 | 0.00702 |
| +11.20 | 0.0067 | 0.00617 | 0.00711 |
| +11.45 | 0.00672 | 0.00612 | 0.00715 |
| +11.70 | 0.00678 | 0.00608 | 0.00713 |
| +11.95 | 0.00676 | 0.00603 | 0.00702 |
| +12.20 | 0.00658 | 0.00598 | 0.0069 |
| +12.45 | 0.00629 | 0.00594 | 0.00679 |
| +12.70 | 0.00601 | 0.00595 | 0.00671 |
| +12.95 | 0.00576 | 0.00598 | 0.00666 |
| +13.20 |  |  | 0.00668 |
| +13.45 |  |  | 0.00677 |
| +13.70 |  |  | 0.00695 |
| +13.95 |  |  | 0.00722 |
| +14.20 |  |  | 0.00753 |
| +14.45 |  |  | 0.00776 |
| +14.70 |  |  | 0.00783 |
| +14.95 |  |  | 0.00769 |

| Element | Phase | Fitted shift (eV) | The fit's uncertainty (eV) | Difference of image energies (eV) |
| --- | --- | --- | --- | --- |
| Cr | Lu2Cr3I12F3 (S1) | +0.07 | 0.05 | 0.01 |
| I | Lu2Cr3I12F3 (S1) | -0.09 | 0.21 | 0.01 |

| Element | Phase | Reference | Up to five most prominent maxima, in eV (height in Mb) | Misfit to the reference (%) | Shift that aligns them (eV) |
| --- | --- | --- | --- | --- | --- |
| F | Lu2Cr3I12F3 (S1) | LuF3 | -2.0 (0.514), +0.8 (0.625), +9.9 (0.334), +13.2 (0.362) | 45.6 | shapes differ |
| F | LuF3 | LuF3 | +0.8 (1.14), +5.8 (0.465), +7.0 (0.468), +11.8 (0.541) | the reference |  |
| Cr | Lu2Cr3I12F3 (S1) | CrI3 | +1.2 (0.0751), +11.8 (0.0408) | 4.8 | +0.07 ± 0.05 |
| Cr | CrI3 | CrI3 | +1.0 (0.0772), +6.8 (0.0439), +9.9 (0.0389) | the reference |  |
| I | Lu2Cr3I12F3 (S1) | CrI3 | -5.8 (0.00371), -3.5 (0.00452), -2.3 (0.00445), +1.8 (0.0108), +8.4 (0.00727) | 14.4 | -0.09 ± 0.21 |
| I | CrI3 | CrI3 | -5.6 (0.0049), -3.5 (0.00481), +1.5 (0.0107), +10.2 (0.00672) | the reference |  |
| I | LuI3 | CrI3 | -2.0 (0.0108), +2.6 (0.0102), +11.5 (0.00715) | 35.8 | shapes differ |

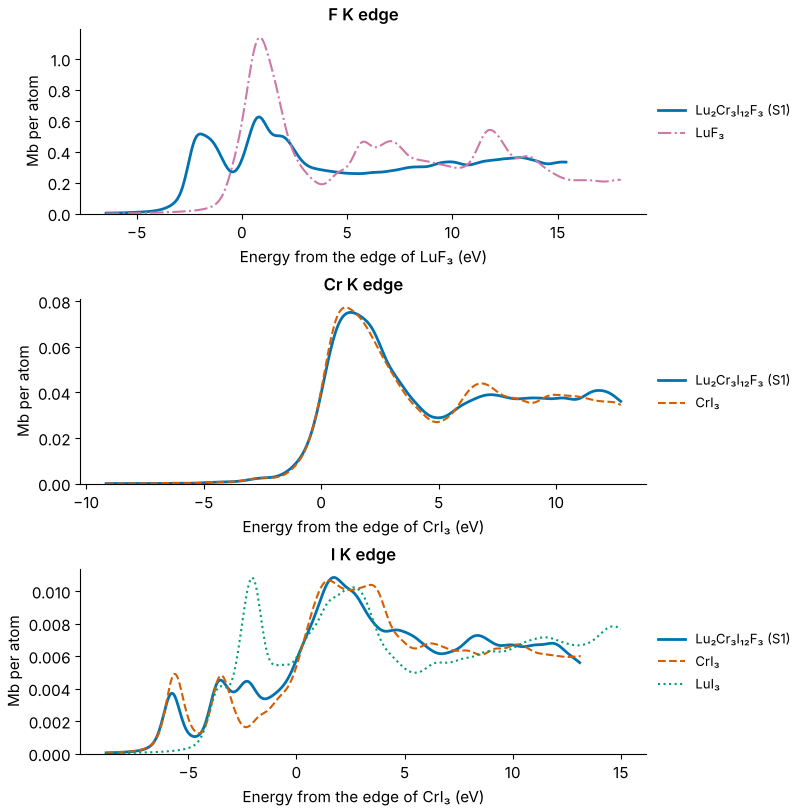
The K edges of a powder of Lu2Cr3I12F3 (S1) and of its competing phases, with a whole core hole, in r²SCAN+U. Lines are broadened by a Gaussian of 0.7 eV and a Lorentzian of 0.4 eV. The hole's lifetime isn't included, and would blur a heavy element's edge much more.

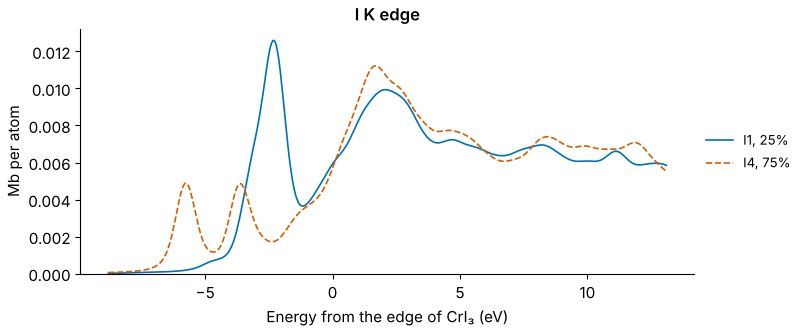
The K edges of single sites of Lu2Cr3I12F3 (S1), each with the share of the element's atoms that it stands for.


Each is the whole time from the start to the converged result. Like runs can differ several times over from one machine to another.

```
```

